# Simulated properties of LiLaYGe3Se9Cl, polymorph F2

The nominal charges in LiLaYGe3Se9Cl are Li +1, La +3, Y +3, Ge +4, Se -2 and Cl -1. A structure search gave the polymorphs and their orderings their names. “The learned potential” is the interatomic potential of that search. Our DFT code, like VASP, is a plane-wave DFT code. These logs supplement a report on the compound, whose other calculations supply the inputs that aren't derived here.

F2-4, an ordering of polymorph F2, as relaxed in r²SCAN+rVV10 with no U, in fractional coordinates:
P1; a 12.154, b 12.176, c 15.357, α 89.6, β 89.9, γ 61.6
Li 0.090 0.967 0.287
Li 0.814 0.130 0.351
Li 0.422 0.243 0.435
Li 0.044 0.065 0.467
La 0.325 0.359 0.674
La 0.655 0.675 0.935
La 0.974 0.796 0.428
La 0.332 0.350 0.196
Y 0.651 0.684 0.683
Y 0.321 0.346 0.935
Y 0.648 0.673 0.435
Y 0.654 0.684 0.186
Ge 0.010 0.523 0.811
Ge 0.007 0.522 0.560
Ge 0.482 0.993 0.308
Ge 0.481 0.994 0.060
Ge 0.534 0.468 0.810
Ge 0.543 0.461 0.560
Ge 0.012 0.508 0.315
Ge 0.012 0.519 0.063
Ge 0.480 0.996 0.809
Ge 0.480 0.993 0.561
Ge 0.546 0.462 0.312
Ge 0.534 0.467 0.061
Se 0.619 0.968 0.183
Se 0.039 0.387 0.685
Se 0.421 0.598 0.936
Se 0.410 0.585 0.683
Se 0.009 0.391 0.442
Se 0.617 0.969 0.433
Se 0.817 0.714 0.556
Se 0.826 0.711 0.802
Se 0.158 0.588 0.558
Se 0.185 0.552 0.816
Se 0.570 0.262 0.310
Se 0.555 0.269 0.562
Se 0.728 0.475 0.563
Se 0.724 0.469 0.802
Se 0.456 0.815 0.308
Se 0.454 0.816 0.559
Se 0.294 0.180 0.061
Se 0.298 0.174 0.318
Se 0.618 0.967 0.685
Se 0.040 0.379 0.187
Se 0.434 0.591 0.435
Se 0.408 0.578 0.189
Se 0.030 0.389 0.936
Se 0.616 0.967 0.935
Se 0.828 0.709 0.067
Se 0.823 0.701 0.314
Se 0.187 0.548 0.058
Se 0.169 0.564 0.319
Se 0.528 0.281 0.815
Se 0.532 0.278 0.055
Se 0.724 0.469 0.070
Se 0.728 0.478 0.307
Se 0.448 0.822 0.804
Se 0.449 0.821 0.066
Se 0.296 0.175 0.553
Se 0.293 0.182 0.810
Cl 0.985 0.167 0.335
Cl 0.168 0.858 0.420
Cl 0.870 0.034 0.500
Cl 0.915 0.934 0.273
Li has 3 to 5 Se/Cl at 2.28–3.04 Å; La has 7 or 8 Se/Cl at 2.79–3.39 Å; Y has 7 or 8 Se at 2.88–3.44 Å; Ge has 4 Se at 2.28–2.50 Å.
By those neighbours, the Li polyhedra share corners and edges with one another and form isolated groups; the La polyhedra share corners with one another and form isolated groups; the Y polyhedra share faces with one another and form isolated groups; the Ge polyhedra share corners with one another and form chains. All the bonds between cations and anions together form a three-dimensional network.

F2-1, one ordering of polymorph F2, as relaxed in r²SCAN+rVV10 with no U, in fractional coordinates:
P1; a 12.151, b 12.163, c 15.342, α 89.9, β 89.6, γ 61.6
Li 0.033 0.912 0.716
Li 0.869 0.187 0.650
Li 0.752 0.585 0.565
Li 0.936 0.955 0.535
La 0.641 0.674 0.328
La 0.204 0.027 0.572
La 0.652 0.666 0.801
La 0.652 0.670 0.064
Y 0.315 0.344 0.065
Y 0.315 0.350 0.314
Y 0.328 0.352 0.565
Y 0.315 0.346 0.817
Ge 0.477 0.990 0.189
Ge 0.478 0.992 0.440
Ge 0.008 0.518 0.692
Ge 0.007 0.519 0.940
Ge 0.533 0.464 0.190
Ge 0.539 0.456 0.439
Ge 0.493 0.988 0.686
Ge 0.481 0.989 0.937
Ge 0.005 0.520 0.191
Ge 0.006 0.520 0.439
Ge 0.539 0.454 0.688
Ge 0.534 0.464 0.939
Se 0.034 0.381 0.817
Se 0.613 0.962 0.315
Se 0.418 0.593 0.064
Se 0.415 0.588 0.316
Se 0.610 0.991 0.558
Se 0.033 0.383 0.567
Se 0.287 0.182 0.443
Se 0.289 0.178 0.192
Se 0.413 0.842 0.444
Se 0.439 0.821 0.191
Se 0.739 0.431 0.687
Se 0.732 0.446 0.441
Se 0.526 0.272 0.434
Se 0.518 0.280 0.188
Se 0.186 0.544 0.693
Se 0.184 0.547 0.440
Se 0.824 0.707 0.934
Se 0.827 0.702 0.681
Se 0.035 0.381 0.315
Se 0.621 0.962 0.813
Se 0.409 0.564 0.565
Se 0.422 0.590 0.811
Se 0.613 0.965 0.063
Se 0.030 0.385 0.065
Se 0.291 0.175 0.939
Se 0.300 0.177 0.687
Se 0.444 0.818 0.935
Se 0.437 0.831 0.680
Se 0.726 0.457 0.194
Se 0.730 0.453 0.936
Se 0.519 0.281 0.940
Se 0.522 0.272 0.695
Se 0.183 0.546 0.189
Se 0.185 0.545 0.941
Se 0.824 0.705 0.448
Se 0.821 0.707 0.195
Cl 0.833 0.015 0.666
Cl 0.143 0.833 0.583
Cl 0.966 0.129 0.500
Cl 0.065 0.088 0.728
Li has 3 to 5 Se/Cl at 2.27–3.13 Å; La has 7 or 8 Se/Cl at 2.79–3.44 Å; Y has 7 or 8 Se at 2.88–3.41 Å; Ge has 4 Se at 2.28–2.50 Å.
By those neighbours, the Li polyhedra share corners and edges with one another and form isolated groups; the La polyhedra share corners and faces with one another and form chains; the Y polyhedra share faces with one another and form chains; the Ge polyhedra share corners with one another and form chains. All the bonds between cations and anions together form a three-dimensional network.

A calculation below may use another cell or other axes, or relax the structure again.

## Charges and bonding of LiLaYGe3Se9Cl in polymorph F2

Values are weighted means over 2 orderings of this polymorph, ordering F2-4 (P1) (63%) and ordering F2-1 (P1) (36%), which together stand for 99% of its weight at 300 K. Each one's share includes the orderings that it stands for, which have no DFT of their own.

Bader's analysis divides space at the surfaces across which the electron density has no gradient, so that each nucleus has a basin. The basins were found in the density of all electrons, rebuilt from the projector-augmented waves, with the weights of Yu and Trinkle in critic2. The smooth valence density was then added up in them, since a grid can't resolve the cusps at the nuclei.

### Ordering F2-4 (P1)

The cell has 64 atoms, and these vectors in Å, which fix the axes x, y and z and all fractional coordinates: a₁ = (12.1536, 0.0352, 0.0044); a₂ = (5.7575, 10.7282, -0.0004); a₃ = (0.0276, 0.0927, 15.3565). The density is that of r²SCAN+rVV10 in VASP at 600 eV, on a 2×2×1 mesh of k-points, and is tabulated on a grid of 216×216×256 points.

```
       N       E                     dE             d eps       ncg     rms          rms(c)
DAV:   1    -0.976799139879E+03   -0.97680E+03   -0.15804E+01  4392   0.189E+01    0.446E+00
DAV:   2    -0.976576505482E+03    0.22263E+00   -0.21220E+00  4824   0.945E+00    0.365E+00
DAV:   3    -0.976559721101E+03    0.16784E-01   -0.59970E-01  5048   0.311E+00    0.247E+00
DAV:   4    -0.976554240784E+03    0.54803E-02   -0.12794E-01  5000   0.143E+00    0.159E+00
DAV:   5    -0.976554678962E+03   -0.43818E-03   -0.34742E-02  5024   0.774E-01    0.114E+00
DAV:   6    -0.976554968202E+03   -0.28924E-03   -0.16659E-02  5024   0.453E-01    0.295E-01
DAV:   7    -0.976556181525E+03   -0.12133E-02   -0.77321E-03  5056   0.277E-01    0.194E-01
DAV:   8    -0.976556648520E+03   -0.46700E-03   -0.16167E-03  4736   0.135E-01    0.159E-01
DAV:   9    -0.976557036482E+03   -0.38796E-03   -0.48217E-04  4640   0.780E-02    0.129E-01
DAV:  10    -0.976558152356E+03   -0.11159E-02   -0.55471E-04  3504   0.655E-02    0.254E-02
DAV:  11    -0.976558731867E+03   -0.57951E-03   -0.24827E-04  3064   0.625E-02    0.303E-02
DAV:  12    -0.976559064491E+03   -0.33262E-03   -0.80162E-05  2752   0.474E-02    0.196E-02
DAV:  13    -0.976559643663E+03   -0.57917E-03   -0.35548E-04  2960   0.489E-02    0.159E-02
DAV:  14    -0.976559691249E+03   -0.47587E-04   -0.35152E-05  2168   0.487E-02    0.871E-03
DAV:  15    -0.976559812376E+03   -0.12113E-03   -0.15560E-04  2784   0.358E-02    0.154E-02
DAV:  16    -0.976559821359E+03   -0.89831E-05   -0.93799E-06  1984   0.407E-02
   1 F= -.97655982E+03 E0= -.97655982E+03  d E =-.323025E-15
```

This is critic2's table, with the atoms in order of atomic number. Volumes are in bohr³, each of 0.14818 Å³. The last column has the valence electrons in each basin, and the columns cp, ncp and mult, which label the sites, aren't used. Nor are Pop and Lap, the sums of the whole density and its Laplacian, which the cusps spoil.

```
* Integrated atomic properties
# Integrable properties 1 to 4
# Id   cp   ncp   Name  Z   mult     Volume            Pop             Lap          electrons
  1    1    1      Li   3   --   3.98889080E+01  2.08689352E+00 -2.00163913E-01  2.08733002E+00
  2    2    2      Li   3   --   2.82202555E+01  2.09706421E+00 -2.29392300E+00  2.09639948E+00
  3    3    3      Li   3   --   2.91673019E+01  2.10035313E+00 -2.78191935E-02  2.10067275E+00
  4    4    4      Li   3   --   3.70831198E+01  2.08612648E+00  1.07566784E+00  2.08655004E+00
  5    5    5      Cl   17  --   2.93594403E+02  1.86699361E+01  5.38756259E+00  7.88569438E+00
  6    6    6      Cl   17  --   2.60145631E+02  1.74802065E+01  3.13343397E+00  7.80853919E+00
  7    7    7      Cl   17  --   3.63694219E+02  1.82211900E+01 -2.86619132E+00  7.79893609E+00
  8    8    8      Cl   17  --   3.48082504E+02  1.77597936E+01 -1.03330192E+00  7.80186618E+00
  9    9    9      Ge   32  --   1.07818856E+02  3.01834933E+01  1.25671078E+00  1.30222311E+01
  10   10   10     Ge   32  --   1.05051550E+02  3.00204704E+01  2.16991152E+00  1.30622392E+01
  11   11   11     Ge   32  --   1.06197023E+02  3.02316696E+01  1.60855571E+00  1.30226033E+01
  12   12   12     Ge   32  --   1.07126303E+02  3.03287026E+01  9.20438286E+00  1.30202910E+01
  13   13   13     Ge   32  --   1.09009053E+02  2.99666947E+01  8.16744843E-01  1.30181800E+01
  14   14   14     Ge   32  --   1.08367997E+02  2.98522656E+01 -3.30163683E+00  1.30182614E+01
  15   15   15     Ge   32  --   1.04593291E+02  2.97060764E+01  6.27100264E-02  1.30407272E+01
  16   16   16     Ge   32  --   1.08139256E+02  3.05716681E+01  9.69391405E-01  1.30249404E+01
  17   17   17     Ge   32  --   1.07770158E+02  3.40158778E+01 -1.47780219E+00  1.30196852E+01
  18   18   18     Ge   32  --   1.07261839E+02  2.99810124E+01 -9.54191593E+00  1.30262594E+01
  19   19   19     Ge   32  --   1.07319790E+02  3.05879582E+01  4.22639637E+00  1.30189891E+01
  20   20   20     Ge   32  --   1.08752865E+02  3.01275724E+01  6.56885648E+01  1.30186702E+01
  21   21   21     Se   34  --   2.30395893E+02  3.61890737E+01 -7.35728830E-01  6.59337087E+00
  22   22   22     Se   34  --   2.82215855E+02  3.35654533E+01  6.13484251E-02  6.57569088E+00
  23   23   23     Se   34  --   2.58550661E+02  3.37466104E+01  7.81168180E-01  6.60448773E+00
  24   24   24     Se   34  --   2.46850193E+02  3.40967913E+01  1.93931216E+00  6.63516132E+00
  25   25   25     Se   34  --   2.23958669E+02  3.36314342E+01  1.02161696E-01  6.49236494E+00
  26   26   26     Se   34  --   2.12019589E+02  3.38776804E+01  3.82848395E-02  6.70820546E+00
  27   27   27     Se   34  --   2.18129549E+02  3.36121390E+01  6.74871550E-01  6.93597997E+00
  28   28   28     Se   34  --   3.09853413E+02  3.39191268E+01  1.12884238E+00  6.81377802E+00
  29   29   29     Se   34  --   2.84787313E+02  3.87126598E+01 -1.01013442E+00  6.81573436E+00
  30   30   30     Se   34  --   3.25142836E+02  3.53708447E+01  8.30951171E-01  6.81786753E+00
  31   31   31     Se   34  --   2.71697226E+02  3.36533325E+01 -9.35804659E-01  6.92312057E+00
  32   32   32     Se   34  --   2.67748508E+02  3.90660694E+01  1.97082869E+01  6.81578780E+00
  33   33   33     Se   34  --   2.57258424E+02  3.40563827E+01 -3.17912842E+00  6.86070908E+00
  34   34   34     Se   34  --   3.25972720E+02  3.37068991E+01 -1.73110646E+00  6.82081116E+00
  35   35   35     Se   34  --   2.41407211E+02  3.45128847E+01  5.42749039E-02  6.87363353E+00
  36   36   36     Se   34  --   2.56091782E+02  3.66687052E+01  5.73082831E+00  6.85380481E+00
  37   37   37     Se   34  --   3.01553524E+02  3.35555519E+01 -2.09151874E+01  6.81236479E+00
  38   38   38     Se   34  --   2.53002495E+02  3.35377766E+01 -1.50788873E+00  6.80376671E+00
  39   39   39     Se   34  --   2.64009695E+02  3.33763008E+01  1.60426802E+00  6.58835307E+00
  40   40   40     Se   34  --   2.40564851E+02  3.51994654E+01 -1.30939131E+00  6.53500755E+00
  41   41   41     Se   34  --   2.03278964E+02  3.32661833E+01 -6.95689282E-01  6.58041782E+00
  42   42   42     Se   34  --   2.40461513E+02  3.38074513E+01 -1.10851386E-01  6.63863106E+00
  43   43   43     Se   34  --   3.13192402E+02  3.37550139E+01  3.71646777E-01  6.59882103E+00
  44   44   44     Se   34  --   3.04117736E+02  3.59246749E+01 -2.24023572E-01  6.58196024E+00
  45   45   45     Se   34  --   2.90157564E+02  4.04583963E+01 -1.74687184E+00  6.81575845E+00
  46   46   46     Se   34  --   2.00187615E+02  3.39409096E+01  4.45331594E-01  6.92615418E+00
  47   47   47     Se   34  --   3.06944170E+02  3.40194383E+01 -1.71025745E-01  6.82489808E+00
  48   48   48     Se   34  --   2.49548726E+02  3.40701988E+01  1.27658669E+00  6.81626737E+00
  49   49   49     Se   34  --   3.12668861E+02  3.38017322E+01  9.78747437E-01  6.80250032E+00
  50   50   50     Se   34  --   3.04077151E+02  5.17619777E+01 -6.04302047E+01  6.80679623E+00
  51   51   51     Se   34  --   3.10625331E+02  3.39016712E+01 -7.34165169E-01  6.81946560E+00
  52   52   52     Se   34  --   2.20065840E+02  3.34868575E+01 -4.32711906E+00  6.84294845E+00
  53   53   53     Se   34  --   3.38390203E+02  3.38671466E+01  2.02995388E+00  6.82815531E+00
  54   54   54     Se   34  --   3.28419558E+02  3.53434703E+01  8.72398681E+00  6.84066245E+00
  55   55   55     Se   34  --   2.95773028E+02  3.45392164E+01 -9.75075427E+00  6.81158700E+00
  56   56   56     Se   34  --   3.10751609E+02  3.36623715E+01 -9.47046326E-01  6.80687964E+00
  57   57   57     Y    39  --   1.04429149E+02  3.60687557E+01 -2.94821225E+00  9.06829737E+00
  58   58   58     Y    39  --   1.04940465E+02  3.57298020E+01 -1.49453144E+00  9.06422678E+00
  59   59   59     Y    39  --   1.02186204E+02  3.56132302E+01  7.38105597E-01  9.07716782E+00
  60   60   60     Y    39  --   1.04115849E+02  3.57246970E+01 -1.01935663E+00  9.07049819E+00
  61   61   61     La   57  --   1.46758077E+02  5.32131182E+01 -2.99420902E+00  9.16635420E+00
  62   62   62     La   57  --   1.43678684E+02  5.35294473E+01 -1.45973577E+00  9.19105390E+00
  63   63   63     La   57  --   1.47271361E+02  5.35330449E+01 -3.17513369E+00  8.99673434E+00
  64   64   64     La   57  --   1.46217448E+02  5.35424935E+01  1.93443463E+00  9.16468939E+00
  65    --   --    ??   --  --   3.24064743E-01  6.90471397E-06  3.51416202E-03  6.85271727E-06
  66    --   --    ??   --  --   2.18261229E+00  3.25879737E-06 -7.39793385E-01  1.94550800E-06
  67    --   --    ??   --  --   7.02753627E-01  9.84712109E-07 -2.91076320E-04  5.67741807E-07
  68    --   --    ??   --  --   4.94932608E-01  7.56923500E-07  2.84265783E-01  4.62242805E-07
  69    --   --    ??   --  --   1.14342960E-01  1.40800561E-07  5.47509109E-05  6.91630625E-08
  70    --   --    ??   --  --   4.72757677E-01  5.85447940E-07 -5.94403892E-03  2.99467868E-07
  71    --   --    ??   --  --   1.97996146E-02  1.58258229E-08  8.23747360E-04  3.33318571E-09
------------------------------------------------------------------------------------------------
  Sum                            1.34910635E+04  2.06669152E+03 -8.78065806E-12  5.12000001E+02
```

critic2 took 92.6 s, reading the grids included, with 16 threads (AMD EPYC).

The basins hold 512.000 of the cell's 512 valence electrons, and fill 1999.17 of its 1999.17 Å³. An atom's charge is the valence count that the calculation gives it, less the electrons N in its basin. Its radius is that of a sphere of the basin's volume.

| Site | Atoms | Fractional position | Valence | N | Charge (e) | Volume (Å³) | Radius (Å) |
| --- | --- | --- | --- | --- | --- | --- | --- |
| Li1 | 1 | 0.090 0.967 0.287 | 3 | 2.087 | +0.913 | 5.91 | 1.12 |
| Li2 | 1 | 0.814 0.130 0.351 | 3 | 2.096 | +0.904 | 4.18 | 1.00 |
| Li3 | 1 | 0.422 0.243 0.435 | 3 | 2.101 | +0.899 | 4.32 | 1.01 |
| Li4 | 1 | 0.044 0.065 0.467 | 3 | 2.087 | +0.913 | 5.50 | 1.09 |
| La1 | 1 | 0.325 0.359 0.674 | 11 | 9.166 | +1.834 | 21.75 | 1.73 |
| La2 | 1 | 0.655 0.675 0.935 | 11 | 9.191 | +1.809 | 21.29 | 1.72 |
| La3 | 1 | 0.974 0.796 0.428 | 11 | 8.997 | +2.003 | 21.82 | 1.73 |
| La4 | 1 | 0.332 0.350 0.196 | 11 | 9.165 | +1.835 | 21.67 | 1.73 |
| Y1 | 1 | 0.651 0.684 0.683 | 11 | 9.068 | +1.932 | 15.47 | 1.55 |
| Y2 | 1 | 0.321 0.346 0.935 | 11 | 9.064 | +1.936 | 15.55 | 1.55 |
| Y3 | 1 | 0.648 0.673 0.435 | 11 | 9.077 | +1.923 | 15.14 | 1.53 |
| Y4 | 1 | 0.654 0.684 0.186 | 11 | 9.070 | +1.930 | 15.43 | 1.54 |
| Ge1 | 1 | 0.010 0.523 0.811 | 14 | 13.022 | +0.978 | 15.98 | 1.56 |
| Ge2 | 1 | 0.007 0.522 0.560 | 14 | 13.062 | +0.938 | 15.57 | 1.55 |
| Ge3 | 1 | 0.482 0.993 0.308 | 14 | 13.023 | +0.977 | 15.74 | 1.55 |
| Ge4 | 1 | 0.481 0.995 0.060 | 14 | 13.020 | +0.980 | 15.87 | 1.56 |
| Ge5 | 1 | 0.534 0.468 0.810 | 14 | 13.018 | +0.982 | 16.15 | 1.57 |
| Ge6 | 1 | 0.543 0.461 0.560 | 14 | 13.018 | +0.982 | 16.06 | 1.57 |
| Ge7 | 1 | 0.012 0.508 0.315 | 14 | 13.041 | +0.959 | 15.50 | 1.55 |
| Ge8 | 1 | 0.012 0.519 0.063 | 14 | 13.025 | +0.975 | 16.02 | 1.56 |
| Ge9 | 1 | 0.480 0.996 0.809 | 14 | 13.020 | +0.980 | 15.97 | 1.56 |
| Ge10 | 1 | 0.480 0.993 0.561 | 14 | 13.026 | +0.974 | 15.89 | 1.56 |
| Ge11 | 1 | 0.546 0.462 0.312 | 14 | 13.019 | +0.981 | 15.90 | 1.56 |
| Ge12 | 1 | 0.534 0.467 0.061 | 14 | 13.019 | +0.981 | 16.12 | 1.57 |
| Se1 | 1 | 0.619 0.968 0.183 | 6 | 6.593 | -0.593 | 34.14 | 2.01 |
| Se2 | 1 | 0.039 0.387 0.685 | 6 | 6.576 | -0.576 | 41.82 | 2.15 |
| Se3 | 1 | 0.421 0.598 0.936 | 6 | 6.604 | -0.604 | 38.31 | 2.09 |
| Se4 | 1 | 0.410 0.585 0.683 | 6 | 6.635 | -0.635 | 36.58 | 2.06 |
| Se5 | 1 | 0.009 0.391 0.442 | 6 | 6.492 | -0.492 | 33.19 | 1.99 |
| Se6 | 1 | 0.617 0.969 0.433 | 6 | 6.708 | -0.708 | 31.42 | 1.96 |
| Se7 | 1 | 0.817 0.714 0.556 | 6 | 6.936 | -0.936 | 32.32 | 1.98 |
| Se8 | 1 | 0.826 0.711 0.802 | 6 | 6.814 | -0.814 | 45.92 | 2.22 |
| Se9 | 1 | 0.158 0.588 0.558 | 6 | 6.816 | -0.816 | 42.20 | 2.16 |
| Se10 | 1 | 0.185 0.552 0.816 | 6 | 6.818 | -0.818 | 48.18 | 2.26 |
| Se11 | 1 | 0.570 0.262 0.310 | 6 | 6.923 | -0.923 | 40.26 | 2.13 |
| Se12 | 1 | 0.555 0.269 0.562 | 6 | 6.816 | -0.816 | 39.68 | 2.12 |
| Se13 | 1 | 0.728 0.475 0.563 | 6 | 6.861 | -0.861 | 38.12 | 2.09 |
| Se14 | 1 | 0.724 0.469 0.802 | 6 | 6.821 | -0.821 | 48.30 | 2.26 |
| Se15 | 1 | 0.456 0.815 0.308 | 6 | 6.874 | -0.874 | 35.77 | 2.04 |
| Se16 | 1 | 0.454 0.816 0.559 | 6 | 6.854 | -0.854 | 37.95 | 2.08 |
| Se17 | 1 | 0.294 0.180 0.061 | 6 | 6.812 | -0.812 | 44.69 | 2.20 |
| Se18 | 1 | 0.298 0.174 0.318 | 6 | 6.804 | -0.804 | 37.49 | 2.08 |
| Se19 | 1 | 0.618 0.967 0.685 | 6 | 6.588 | -0.588 | 39.12 | 2.11 |
| Se20 | 1 | 0.040 0.379 0.187 | 6 | 6.535 | -0.535 | 35.65 | 2.04 |
| Se21 | 1 | 0.434 0.591 0.435 | 6 | 6.580 | -0.580 | 30.12 | 1.93 |
| Se22 | 1 | 0.408 0.578 0.189 | 6 | 6.639 | -0.639 | 35.63 | 2.04 |
| Se23 | 1 | 0.030 0.389 0.936 | 6 | 6.599 | -0.599 | 46.41 | 2.23 |
| Se24 | 1 | 0.616 0.967 0.935 | 6 | 6.582 | -0.582 | 45.07 | 2.21 |
| Se25 | 1 | 0.828 0.709 0.067 | 6 | 6.816 | -0.816 | 43.00 | 2.17 |
| Se26 | 1 | 0.823 0.701 0.314 | 6 | 6.926 | -0.926 | 29.66 | 1.92 |
| Se27 | 1 | 0.187 0.548 0.058 | 6 | 6.825 | -0.825 | 45.48 | 2.21 |
| Se28 | 1 | 0.169 0.564 0.320 | 6 | 6.816 | -0.816 | 36.98 | 2.07 |
| Se29 | 1 | 0.528 0.281 0.815 | 6 | 6.803 | -0.803 | 46.33 | 2.23 |
| Se30 | 1 | 0.532 0.278 0.055 | 6 | 6.807 | -0.807 | 45.06 | 2.21 |
| Se31 | 1 | 0.724 0.469 0.070 | 6 | 6.819 | -0.819 | 46.03 | 2.22 |
| Se32 | 1 | 0.728 0.478 0.307 | 6 | 6.843 | -0.843 | 32.61 | 1.98 |
| Se33 | 1 | 0.448 0.822 0.804 | 6 | 6.828 | -0.828 | 50.14 | 2.29 |
| Se34 | 1 | 0.449 0.821 0.066 | 6 | 6.841 | -0.841 | 48.67 | 2.26 |
| Se35 | 1 | 0.296 0.175 0.553 | 6 | 6.812 | -0.812 | 43.83 | 2.19 |
| Se36 | 1 | 0.293 0.182 0.810 | 6 | 6.807 | -0.807 | 46.05 | 2.22 |
| Cl1 | 1 | 0.985 0.167 0.335 | 7 | 7.886 | -0.886 | 43.51 | 2.18 |
| Cl2 | 1 | 0.168 0.858 0.420 | 7 | 7.809 | -0.809 | 38.55 | 2.10 |
| Cl3 | 1 | 0.870 0.034 0.500 | 7 | 7.799 | -0.799 | 53.89 | 2.34 |
| Cl4 | 1 | 0.915 0.934 0.273 | 7 | 7.802 | -0.802 | 51.58 | 2.31 |

For an error bar the charges were found again in r²SCAN with lighter settings: 500 eV, a 1×1×1 mesh, a grid of 180×180×216 points and no rVV10.

```
* Integrated atomic properties
# Integrable properties 1 to 4
# Id   cp   ncp   Name  Z   mult     Volume            Pop             Lap          electrons
  1    1    1      Li   3   --   3.85550924E+01  2.08831292E+00  2.08116534E+00  2.08673317E+00
  2    2    2      Li   3   --   2.83441016E+01  2.09592669E+00  3.73393844E-01  2.09603253E+00
  3    3    3      Li   3   --   2.94786850E+01  2.10273964E+00  1.22886549E-01  2.10161132E+00
  4    4    4      Li   3   --   3.70370284E+01  2.08617614E+00 -8.70977283E-01  2.08581370E+00
  5    5    5      Cl   17  --   2.90173161E+02  1.74021666E+01 -2.10339074E-01  7.88444219E+00
  6    6    6      Cl   17  --   2.58135298E+02  1.73170957E+01  1.32221938E+00  7.80789133E+00
  7    7    7      Cl   17  --   3.55137668E+02  1.80360058E+01  2.08835258E+00  7.79886116E+00
  8    8    8      Cl   17  --   3.43454504E+02  1.83605218E+01 -5.09380661E-01  7.80178752E+00
  9    9    9      Ge   32  --   1.07799650E+02  3.84459488E+01 -1.62491174E+01  1.30248675E+01
  10   10   10     Ge   32  --   1.05012361E+02  3.14796195E+01  1.67989277E+00  1.30641064E+01
  11   11   11     Ge   32  --   1.06157130E+02  2.94940705E+01  6.44702788E-01  1.30242102E+01
  12   12   12     Ge   32  --   1.07099387E+02  3.15531547E+01 -5.38888974E+00  1.30226934E+01
  13   13   13     Ge   32  --   1.08897937E+02  3.10156535E+01 -4.35481875E-01  1.30184372E+01
  14   14   14     Ge   32  --   1.08278215E+02  3.43866572E+01 -2.27899053E+01  1.30185402E+01
  15   15   15     Ge   32  --   1.04572896E+02  3.01797322E+01  2.74164817E+00  1.30427637E+01
  16   16   16     Ge   32  --   1.08113777E+02  2.95679414E+01 -2.26477864E+00  1.30275926E+01
  17   17   17     Ge   32  --   1.07754053E+02  2.97592836E+01 -3.68571230E+00  1.30225119E+01
  18   18   18     Ge   32  --   1.07187007E+02  3.00671790E+01 -5.50543811E+00  1.30278306E+01
  19   19   19     Ge   32  --   1.07272503E+02  3.02862340E+01  1.18746185E+00  1.30201100E+01
  20   20   20     Ge   32  --   1.08637661E+02  3.24254439E+01 -5.80923672E+00  1.30186457E+01
  21   21   21     Se   34  --   2.30337137E+02  3.30855057E+01  6.95314221E+00  6.59350367E+00
  22   22   22     Se   34  --   2.76943826E+02  3.59657617E+01  1.97069011E-01  6.57334009E+00
  23   23   23     Se   34  --   2.56225176E+02  3.34370496E+01 -1.30688049E+00  6.60398217E+00
  24   24   24     Se   34  --   2.46645263E+02  3.32090774E+01 -4.93770029E+00  6.63518450E+00
  25   25   25     Se   34  --   2.23874811E+02  3.29551910E+01  3.34305951E-01  6.49340970E+00
  26   26   26     Se   34  --   2.11987032E+02  3.31653763E+01 -3.03102660E+00  6.70632891E+00
  27   27   27     Se   34  --   2.18083942E+02  3.38864290E+01 -2.36616300E+00  6.93972399E+00
  28   28   28     Se   34  --   3.07475691E+02  3.38662918E+01  3.19344166E+00  6.81526964E+00
  29   29   29     Se   34  --   2.84276500E+02  3.33584387E+01  1.15880220E+00  6.81652471E+00
  30   30   30     Se   34  --   3.23079677E+02  3.35446461E+01  1.84581112E+01  6.81879681E+00
  31   31   31     Se   34  --   2.71144569E+02  3.69290675E+01 -1.05410589E+01  6.92188098E+00
  32   32   32     Se   34  --   2.67711945E+02  3.37321398E+01  1.31443004E+01  6.81646562E+00
  33   33   33     Se   34  --   2.57001574E+02  3.34320049E+01  1.14887841E+01  6.86020606E+00
  34   34   34     Se   34  --   3.24503206E+02  3.35094720E+01 -1.56451404E+00  6.82002404E+00
  35   35   35     Se   34  --   2.40955504E+02  3.35940700E+01  2.11899553E+00  6.87254369E+00
  36   36   36     Se   34  --   2.55324251E+02  3.36282617E+01  4.47883680E+00  6.85393905E+00
  37   37   37     Se   34  --   2.90844694E+02  3.45705381E+01  7.20303803E+00  6.81320587E+00
  38   38   38     Se   34  --   2.52928114E+02  3.36305220E+01  6.78497624E+00  6.80537196E+00
  39   39   39     Se   34  --   2.65748910E+02  3.53146997E+01  3.11573523E+00  6.58843170E+00
  40   40   40     Se   34  --   2.40217643E+02  3.29759698E+01  1.81625324E+00  6.53246287E+00
  41   41   41     Se   34  --   2.03265154E+02  3.42119612E+01  3.52701191E+00  6.57916372E+00
  42   42   42     Se   34  --   2.40341012E+02  3.36401847E+01  5.67347249E+00  6.63851437E+00
  43   43   43     Se   34  --   3.01127306E+02  3.38729295E+01  3.99766466E+00  6.59903559E+00
  44   44   44     Se   34  --   3.06373736E+02  4.65540494E+01 -8.75634767E+00  6.57966105E+00
  45   45   45     Se   34  --   2.89928038E+02  3.36514698E+01  1.05535430E+00  6.81749133E+00
  46   46   46     Se   34  --   2.00210663E+02  3.42339464E+01 -1.34672038E+00  6.92890043E+00
  47   47   47     Se   34  --   3.05711276E+02  3.32605170E+01  7.92649892E-01  6.82620919E+00
  48   48   48     Se   34  --   2.49464348E+02  3.40763503E+01 -7.98503084E-01  6.81703965E+00
  49   49   49     Se   34  --   3.10194057E+02  3.48353123E+01 -1.18459068E+00  6.80110993E+00
  50   50   50     Se   34  --   3.05335620E+02  3.72854047E+01 -2.15803196E+00  6.80566496E+00
  51   51   51     Se   34  --   3.09940798E+02  3.36281413E+01  5.49560201E+00  6.81863680E+00
  52   52   52     Se   34  --   2.19978002E+02  3.55193648E+01 -1.66327352E+00  6.84214488E+00
  53   53   53     Se   34  --   3.17690752E+02  3.35713125E+01  2.43427370E+00  6.82864102E+00
  54   54   54     Se   34  --   3.13972141E+02  3.38453173E+01  1.94612941E+00  6.84112984E+00
  55   55   55     Se   34  --   2.94792966E+02  3.33277240E+01 -1.88485435E+00  6.81315868E+00
  56   56   56     Se   34  --   2.95400742E+02  3.49159498E+01  2.30153280E+00  6.80786308E+00
  57   57   57     Y    39  --   1.04459236E+02  3.57599970E+01 -1.43257455E-02  9.06710461E+00
  58   58   58     Y    39  --   1.04987211E+02  3.91121996E+01 -7.07274023E+00  9.06313625E+00
  59   59   59     Y    39  --   1.02175869E+02  4.02588376E+01 -3.02901407E+00  9.07466608E+00
  60   60   60     Y    39  --   1.04161658E+02  4.13540937E+01 -8.67359096E+00  9.06948571E+00
  61   61   61     La   57  --   1.46666130E+02  5.22802159E+01  1.43138374E+00  9.16211408E+00
  62   62   62     La   57  --   1.43623834E+02  5.40596011E+01  1.20753830E+01  9.18708933E+00
  63   63   63     La   57  --   1.47184155E+02  5.23354140E+01 -9.18394875E-01  8.99433943E+00
  64   64   64     La   57  --   1.46135486E+02  5.31103912E+01 -5.30175534E+00  9.16072407E+00
  65    --   --    ??   --  --   4.02483481E+00  1.32392511E-04  2.64606482E-04  1.30611999E-04
  66    --   --    ??   --  --   2.70199467E+00  1.12307217E-04 -9.48385319E-04  1.11377195E-04
  67    --   --    ??   --  --   2.97786624E+00  9.18247864E-05  1.14687250E-04  9.08237062E-05
  68    --   --    ??   --  --   5.00223572E+00  5.68317589E-05 -5.64715072E-01  5.33450907E-05
  69    --   --    ??   --  --   2.99489439E+00  8.13723724E-05  3.91859130E-03  8.02081944E-05
  70    --   --    ??   --  --   5.54302367E+00  3.48618400E-05  2.87632438E-05  2.98974990E-05
  71    --   --    ??   --  --   6.34252213E+00  2.48741404E-05  3.61622143E-04  1.82747590E-05
  72    --   --    ??   --  --   4.70216129E+00  4.22722334E-05 -9.65061965E-02  3.94503514E-05
  73    --   --    ??   --  --   4.04456222E+00  4.91437435E-05 -4.21526500E-04  4.66718884E-05
  74    --   --    ??   --  --   8.72137083E+00  3.72687244E-05  6.50173725E-04  2.73400019E-05
  75    --   --    ??   --  --   7.88278933E+00  4.26725464E-05 -2.88907682E-04  3.57304930E-05
  76    --   --    ??   --  --   6.45660761E+00  2.03448537E-05 -6.99036987E-02  1.31373854E-05
  77    --   --    ??   --  --   5.36344633E+00  2.88008266E-05  9.65615155E-02  2.30587694E-05
  78    --   --    ??   --  --   4.28695868E+00  4.01872485E-05 -8.77921209E-01  3.74412106E-05
  79    --   --    ??   --  --   4.86268372E+00  2.94064859E-05 -1.50011681E-03  2.52357332E-05
  80    --   --    ??   --  --   4.49146386E+00  3.11198311E-05  1.24939174E-01  2.73725918E-05
  81    --   --    ??   --  --   7.03547578E+00  4.09461841E-05 -2.79467718E-01  3.34090789E-05
  82    --   --    ??   --  --   7.89910648E+00  3.90448693E-05 -6.80479163E-02  3.08925096E-05
  83    --   --    ??   --  --   5.30699149E+00  2.44331742E-05 -3.15133933E-04  1.83992247E-05
  84    --   --    ??   --  --   2.25579432E+00  1.37158841E-05  9.70550373E-05  1.15285179E-05
  85    --   --    ??   --  --   2.65540604E+00  1.17398797E-05 -3.91164863E-01  8.77952075E-06
  86    --   --    ??   --  --   3.07933157E+00  4.82527286E-06 -9.53004844E-01  1.16796694E-06
  87    --   --    ??   --  --   2.45842212E+00  2.48838254E-06  5.98049780E-01 -5.10695054E-07
  88    --   --    ??   --  --   2.59870425E+00  2.52143458E-06 -1.95054126E-01 -6.31361265E-07
  89    --   --    ??   --  --   1.75339293E+00  1.81529730E-06 -1.68679496E-03 -2.88823608E-07
  90    --   --    ??   --  --   9.36860252E-02  4.26414469E-08 -4.73269157E-01 -8.07253132E-08
------------------------------------------------------------------------------------------------
  Sum                            1.34910635E+04  2.06464206E+03 -1.43878243E-11  5.11999995E+02
```

critic2 took 33.3 s, reading the grids included, with 16 threads (AMD EPYC).

Then they were found with those settings in the hybrid HSE06.

```
       N       E                     dE             d eps       ncg     rms          rms(c)
DAV:   1    -0.367558707675E+03   -0.36756E+03   -0.11636E+01   976   0.209E+01    0.378E+00
DAV:   2    -0.367749218429E+03   -0.19051E+00   -0.15438E+00  1152   0.768E+00    0.295E+00
DAV:   3    -0.367741629771E+03    0.75887E-02   -0.10502E-01   928   0.105E+00    0.239E+00
DAV:   4    -0.367733478147E+03    0.81516E-02   -0.29291E-02   960   0.891E-01    0.187E+00
DAV:   5    -0.367728874866E+03    0.46033E-02   -0.40250E-03   496   0.531E-01    0.139E+00
DAV:   6    -0.367726922206E+03    0.19527E-02   -0.82961E-03   624   0.675E-01    0.112E+00
DAV:   7    -0.367725890077E+03    0.10321E-02   -0.14366E-03   384   0.585E-01    0.846E-01
DAV:   8    -0.367725321762E+03    0.56832E-03   -0.16231E-03   384   0.671E-01    0.640E-01
DAV:   9    -0.367725078450E+03    0.24331E-03   -0.17311E-03   384   0.682E-01    0.487E-01
DAV:  10    -0.367725030345E+03    0.48105E-04   -0.17985E-03   384   0.732E-01    0.373E-01
DAV:  11    -0.367725339530E+03   -0.30918E-03   -0.42818E-03   432   0.717E-01    0.289E-01
DAV:  12    -0.367725501960E+03   -0.16243E-03   -0.16954E-03   384   0.708E-01    0.227E-01
DAV:  13    -0.367725645774E+03   -0.14381E-03   -0.15812E-03   384   0.648E-01    0.179E-01
DAV:  14    -0.367725788133E+03   -0.14236E-03   -0.14361E-03   384   0.675E-01
   1 F= -.36772579E+03 E0= -.36772579E+03  d E =-.128084E-19
```

```
* Integrated atomic properties
# Integrable properties 1 to 4
# Id   cp   ncp   Name  Z   mult     Volume            Pop             Lap          electrons
  1    1    1      Li   3   --   3.96655098E+01  2.09453821E+00  1.76613896E+00  2.09258962E+00
  2    2    2      Li   3   --   2.87687512E+01  2.10191633E+00  3.17970658E-01  2.10176528E+00
  3    3    3      Li   3   --   2.99283306E+01  2.11141028E+00  1.07501614E-01  2.10995453E+00
  4    4    4      Li   3   --   3.79898528E+01  2.09226270E+00 -5.41519680E-01  2.09155970E+00
  5    5    5      Cl   17  --   2.88814790E+02  1.74013482E+01 -2.05646049E-01  7.88242668E+00
  6    6    6      Cl   17  --   2.57155098E+02  1.73217855E+01  1.00829106E+00  7.81175137E+00
  7    7    7      Cl   17  --   3.56627537E+02  1.80417460E+01  1.91458498E+00  7.80386936E+00
  8    8    8      Cl   17  --   3.42911585E+02  1.83660293E+01 -1.72758425E-01  7.80632357E+00
  9    9    9      Ge   32  --   1.06355693E+02  3.84007204E+01 -1.59609518E+01  1.29802887E+01
  10   10   10     Ge   32  --   1.03606792E+02  3.14340515E+01  1.36158977E+00  1.30188948E+01
  11   11   11     Ge   32  --   1.04725380E+02  2.94485228E+01  1.04763963E-01  1.29790287E+01
  12   12   12     Ge   32  --   1.05680737E+02  3.15086783E+01 -5.22630410E+00  1.29786268E+01
  13   13   13     Ge   32  --   1.07316926E+02  3.09701546E+01 -5.83419856E-01  1.29733911E+01
  14   14   14     Ge   32  --   1.06769914E+02  3.43412703E+01 -2.25736754E+01  1.29736184E+01
  15   15   15     Ge   32  --   1.03217891E+02  3.01348579E+01  2.75587169E+00  1.29981989E+01
  16   16   16     Ge   32  --   1.06669556E+02  2.95226344E+01 -2.28953423E+00  1.29827085E+01
  17   17   17     Ge   32  --   1.06321265E+02  2.97146454E+01 -3.61566390E+00  1.29782891E+01
  18   18   18     Ge   32  --   1.05732786E+02  3.00213542E+01 -5.47309868E+00  1.29823713E+01
  19   19   19     Ge   32  --   1.05841350E+02  3.02415907E+01  6.14319435E-01  1.29758644E+01
  20   20   20     Ge   32  --   1.07081317E+02  3.23797865E+01 -6.06188914E+00  1.29734833E+01
  21   21   21     Se   34  --   2.30983660E+02  3.31122742E+01  6.97112572E+00  6.62019373E+00
  22   22   22     Se   34  --   2.78158617E+02  3.59940205E+01 -1.93702935E-01  6.60145512E+00
  23   23   23     Se   34  --   2.56976486E+02  3.34656009E+01  4.19362139E-01  6.63241501E+00
  24   24   24     Se   34  --   2.47588445E+02  3.32381617E+01 -5.39963998E+00  6.66410320E+00
  25   25   25     Se   34  --   2.24506704E+02  3.29794979E+01  3.32803719E-01  6.51751149E+00
  26   26   26     Se   34  --   2.12907855E+02  3.31936886E+01 -3.18601514E+00  6.73440466E+00
  27   27   27     Se   34  --   2.18404348E+02  3.39043784E+01 -2.20085553E+00  6.95740581E+00
  28   28   28     Se   34  --   3.09317979E+02  3.38815870E+01  3.53663768E+00  6.83057247E+00
  29   29   29     Se   34  --   2.84826212E+02  3.33756472E+01  1.24778649E+00  6.83345084E+00
  30   30   30     Se   34  --   3.23969724E+02  3.35610638E+01  1.60176815E+01  6.83511414E+00
  31   31   31     Se   34  --   2.71111983E+02  3.69372815E+01 -9.35350292E+00  6.92991069E+00
  32   32   32     Se   34  --   2.67881689E+02  3.37442168E+01  1.33407023E+01  6.82832655E+00
  33   33   33     Se   34  --   2.57347896E+02  3.34471226E+01  1.12372343E+01  6.87519615E+00
  34   34   34     Se   34  --   3.25500054E+02  3.35259983E+01 -7.90806984E-01  6.83659701E+00
  35   35   35     Se   34  --   2.41045716E+02  3.36087582E+01  2.20661600E+00  6.88698620E+00
  36   36   36     Se   34  --   2.55723458E+02  3.36434265E+01  4.25103387E+00  6.86883944E+00
  37   37   37     Se   34  --   2.91494771E+02  3.45859869E+01  7.13430521E+00  6.82852855E+00
  38   38   38     Se   34  --   2.53223523E+02  3.36437008E+01  6.43360577E+00  6.81821255E+00
  39   39   39     Se   34  --   2.66830547E+02  3.53421653E+01  3.05050182E+00  6.61576992E+00
  40   40   40     Se   34  --   2.41106626E+02  3.30034534E+01  2.06505597E+00  6.55985989E+00
  41   41   41     Se   34  --   2.04082977E+02  3.42378928E+01  3.56593746E+00  6.60488440E+00
  42   42   42     Se   34  --   2.41159491E+02  3.36686269E+01  8.82926765E+00  6.66680304E+00
  43   43   43     Se   34  --   3.02320177E+02  3.38998462E+01  3.73820220E+00  6.62598803E+00
  44   44   44     Se   34  --   3.07764200E+02  4.65817684E+01 -1.01067034E+01  6.60749507E+00
  45   45   45     Se   34  --   2.90463094E+02  3.36664685E+01  1.13121374E+00  6.83249083E+00
  46   46   46     Se   34  --   2.00693412E+02  3.42522962E+01 -1.58756435E+00  6.94689589E+00
  47   47   47     Se   34  --   3.06537722E+02  3.32767965E+01  1.93691693E+00  6.84235954E+00
  48   48   48     Se   34  --   2.49909792E+02  3.40937685E+01 -1.01182057E+00  6.83408105E+00
  49   49   49     Se   34  --   3.11226349E+02  3.48514055E+01 -1.20225345E+00  6.81717058E+00
  50   50   50     Se   34  --   3.06009770E+02  3.73013185E+01 -2.34358080E+00  6.82161361E+00
  51   51   51     Se   34  --   3.10862153E+02  3.36442883E+01  5.75046428E+00  6.83483247E+00
  52   52   52     Se   34  --   2.20333201E+02  3.55341847E+01 -6.78553153E-01  6.85673294E+00
  53   53   53     Se   34  --   3.18673992E+02  3.35884139E+01  2.58762801E+00  6.84558169E+00
  54   54   54     Se   34  --   3.14925033E+02  3.38619568E+01  2.10382250E+00  6.85761562E+00
  55   55   55     Se   34  --   2.94899765E+02  3.33399713E+01 -1.63431950E+00  6.82502765E+00
  56   56   56     Se   34  --   2.95968244E+02  3.49312655E+01  2.28660611E+00  6.82301288E+00
  57   57   57     Y    39  --   1.04081596E+02  3.57432640E+01  6.60143197E-01  9.05090460E+00
  58   58   58     Y    39  --   1.04594564E+02  3.90957530E+01 -8.40157313E+00  9.04722691E+00
  59   59   59     Y    39  --   1.01804617E+02  4.02416514E+01 -2.99630550E+00  9.05800686E+00
  60   60   60     Y    39  --   1.03789891E+02  4.13378375E+01 -1.18639412E+01  9.05373002E+00
  61   61   61     La   57  --   1.45803649E+02  5.22487268E+01  1.84879841E+00  9.13134709E+00
  62   62   62     La   57  --   1.42758079E+02  5.40293982E+01  1.27892305E+01  9.15760497E+00
  63   63   63     La   57  --   1.46101741E+02  5.22988635E+01 -8.07019353E-01  8.95821454E+00
  64   64   64     La   57  --   1.45270394E+02  5.30786164E+01 -5.76002563E+00  9.12958213E+00
  65    --   --    ??   --  --   4.00745771E+00  1.33635029E-04  2.19263217E-04  1.27643380E-04
  66    --   --    ??   --  --   2.72744328E+00  1.13195307E-04 -1.00867750E-03  1.09398096E-04
  67    --   --    ??   --  --   4.93624037E+00  5.88094603E-05 -3.69568500E-01  5.51352508E-05
  68    --   --    ??   --  --   2.95358227E+00  8.02053459E-05  5.11286935E-03  7.79193949E-05
  69    --   --    ??   --  --   4.06588649E+00  6.66755426E-05 -1.33688575E-01  6.43071811E-05
  70    --   --    ??   --  --   5.50768218E+00  3.66909253E-05 -1.40332162E-04  3.47061691E-05
  71    --   --    ??   --  --   6.26871883E+00  2.63021166E-05  3.28114159E-04  2.51080928E-05
  72    --   --    ??   --  --   4.00158879E+00  4.99078031E-05 -4.25719507E-02  4.74030216E-05
  73    --   --    ??   --  --   8.63821721E+00  3.96016736E-05  6.01885796E-04  3.83927249E-05
  74    --   --    ??   --  --   7.89383326E+00  4.50204457E-05 -3.42497798E-04  4.31080986E-05
  75    --   --    ??   --  --   6.40077439E+00  2.15416856E-05 -1.53872002E+00  2.06760250E-05
  76    --   --    ??   --  --   5.10349270E+00  3.00896859E-05  2.44270040E-02  2.92179386E-05
  77    --   --    ??   --  --   4.27452111E+00  4.19583910E-05 -9.54083327E-01  4.02589942E-05
  78    --   --    ??   --  --   2.45176063E+00  1.75743207E-05 -1.48258083E-03  1.66583861E-05
  79    --   --    ??   --  --   4.84446049E+00  3.11688196E-05 -1.45843735E-03  3.02589248E-05
  80    --   --    ??   --  --   4.44287579E+00  3.22439630E-05 -9.16364876E-03  3.11681497E-05
  81    --   --    ??   --  --   7.07884992E+00  4.30592027E-05 -2.68274860E-01  4.27603379E-05
  82    --   --    ??   --  --   7.84444701E+00  4.14847642E-05 -7.96246537E-02  4.09879928E-05
  83    --   --    ??   --  --   5.26356512E+00  2.60807094E-05 -1.92124289E-04  2.59933702E-05
  84    --   --    ??   --  --   2.26309673E+00  1.44793264E-05 -3.18494028E-04  1.42574822E-05
  85    --   --    ??   --  --   2.63576884E+00  1.25295921E-05 -3.78020286E-01  1.24813801E-05
  86    --   --    ??   --  --   2.48817661E+00  3.13671259E-06  4.49839979E-01  2.85665232E-06
  87    --   --    ??   --  --   7.13921789E-01  9.58806830E-07 -3.26307614E-02  9.47444933E-07
  88    --   --    ??   --  --   2.28054005E+00  2.28081865E-06 -1.82812831E-01  2.17091269E-06
  89    --   --    ??   --  --   1.15800507E+00  8.23404519E-07  4.22335928E-01  7.43568119E-07
  90    --   --    ??   --  --   6.65176055E-01  6.25922426E-07 -4.68414115E-02  5.53162741E-07
  91    --   --    ??   --  --   3.21582290E-02  1.57618680E-08 -6.29917751E-02  1.39770694E-08
------------------------------------------------------------------------------------------------
  Sum                            1.34910635E+04  2.06464268E+03 -2.13509349E-11  5.11999995E+02
```

The error bar is the root of the sum of the squares of the two changes in each element's mean. It covers the settings and the choice between these two functionals, and not the choice of how to divide space.

| Element | First run (e) | Lighter settings (e) | HSE06 (e) | ± |
| --- | --- | --- | --- | --- |
| Li | +0.907 | +0.907 | +0.901 | 0.006 |
| La | +1.870 | +1.874 | +1.906 | 0.032 |
| Y | +1.930 | +1.931 | +1.948 | 0.016 |
| Ge | +0.974 | +0.972 | +1.017 | 0.045 |
| Se | -0.756 | -0.756 | -0.775 | 0.019 |
| Cl | -0.824 | -0.823 | -0.826 | 0.003 |

Hirshfeld's rule divides space otherwise. It shares the density at each point among the atoms in proportion to their free, neutral densities, and usually gives smaller charges. Here it was applied to the smooth valence density of the first run.

```
* Integrated atomic properties
# Integrable properties 1 to 4
# Id   cp   ncp   Name  Z   mult     Volume            Pop             Lap          electrons
  1    1    1      Li   3   --   3.56460615E+02  2.75509386E+00  1.33245599E+00  2.74130612E+00
  2    2    2      Li   3   --   1.76182572E+02  2.86828341E+00  1.52541643E+00  2.84918308E+00
  3    3    3      Li   3   --   1.12505190E+02  2.91515532E+00  1.37340036E+00  2.88579709E+00
  4    4    4      Li   3   --   3.22087682E+02  2.76800587E+00  1.37166723E+00  2.75437314E+00
  5    5    5      Cl   17  --   1.78443648E+02  1.80436479E+01 -1.23940187E+00  7.27113274E+00
  6    6    6      Cl   17  --   1.68176356E+02  1.68499236E+01 -1.36400816E+00  7.18715598E+00
  7    7    7      Cl   17  --   2.05663842E+02  1.76020940E+01 -1.35537152E+00  7.18772091E+00
  8    8    8      Cl   17  --   2.00628856E+02  1.71401952E+01 -1.34184640E+00  7.19085404E+00
  9    9    9      Ge   32  --   1.78556122E+02  3.09379466E+01  6.90216437E-01  1.36885675E+01
  10   10   10     Ge   32  --   1.47937834E+02  3.07546143E+01  6.35895881E-01  1.37058515E+01
  11   11   11     Ge   32  --   1.50706750E+02  3.09887529E+01  6.45340153E-01  1.36888510E+01
  12   12   12     Ge   32  --   1.69923392E+02  3.10868608E+01  6.94815878E-01  1.36896362E+01
  13   13   13     Ge   32  --   1.82898574E+02  3.07204849E+01  6.65503442E-01  1.36827570E+01
  14   14   14     Ge   32  --   1.60524419E+02  3.06125437E+01  6.89738761E-01  1.36875035E+01
  15   15   15     Ge   32  --   1.44343401E+02  3.04469046E+01  6.54981435E-01  1.36921470E+01
  16   16   16     Ge   32  --   1.71110516E+02  3.13242665E+01  7.14915545E-01  1.36899356E+01
  17   17   17     Ge   32  --   1.79411659E+02  3.47728374E+01  6.48665697E-01  1.36885376E+01
  18   18   18     Ge   32  --   1.57076988E+02  3.07311930E+01  6.71732651E-01  1.36875141E+01
  19   19   19     Ge   32  --   1.51535199E+02  3.13423361E+01  6.25808526E-01  1.36822799E+01
  20   20   20     Ge   32  --   1.74196230E+02  3.08803055E+01  7.37623100E-01  1.36824186E+01
  21   21   21     Se   34  --   2.00270306E+02  3.56348994E+01 -7.15778491E-01  6.08026957E+00
  22   22   22     Se   34  --   2.31655102E+02  3.30335603E+01 -6.94406913E-01  6.08526489E+00
  23   23   23     Se   34  --   2.24741727E+02  3.31847791E+01 -7.49276052E-01  6.08330043E+00
  24   24   24     Se   34  --   2.09059085E+02  3.35096051E+01 -7.90571771E-01  6.08871819E+00
  25   25   25     Se   34  --   1.88880807E+02  3.31829064E+01 -5.51460741E-01  6.08506985E+00
  26   26   26     Se   34  --   1.71018037E+02  3.32196906E+01 -9.20916409E-01  6.09176888E+00
  27   27   27     Se   34  --   1.69156198E+02  3.28278733E+01 -1.15319994E+00  6.19568259E+00
  28   28   28     Se   34  --   2.41568144E+02  3.32694400E+01 -9.19404994E-01  6.20540623E+00
  29   29   29     Se   34  --   2.09049313E+02  3.80637871E+01 -1.01865883E+00  6.20779119E+00
  30   30   30     Se   34  --   2.57018777E+02  3.47185481E+01 -9.20161339E-01  6.20818000E+00
  31   31   31     Se   34  --   1.94988104E+02  3.29034626E+01 -1.06869485E+00  6.21996195E+00
  32   32   32     Se   34  --   2.11321498E+02  3.84338979E+01 -9.19332011E-01  6.22841920E+00
  33   33   33     Se   34  --   2.01920667E+02  3.33646976E+01 -9.46900637E-01  6.21151228E+00
  34   34   34     Se   34  --   2.54330290E+02  3.30495822E+01 -9.24834235E-01  6.20559193E+00
  35   35   35     Se   34  --   1.84419164E+02  3.37998212E+01 -9.69671672E-01  6.20419528E+00
  36   36   36     Se   34  --   2.01870823E+02  3.59771696E+01 -9.47493957E-01  6.20550354E+00
  37   37   37     Se   34  --   2.25834070E+02  3.29096840E+01 -9.21305231E-01  6.20785769E+00
  38   38   38     Se   34  --   1.95719523E+02  3.29088048E+01 -8.73729806E-01  6.21864325E+00
  39   39   39     Se   34  --   2.28901451E+02  3.28316631E+01 -6.83795121E-01  6.08425123E+00
  40   40   40     Se   34  --   2.07796080E+02  3.46928716E+01 -6.57204721E-01  6.06934163E+00
  41   41   41     Se   34  --   1.75463719E+02  3.27314319E+01 -6.49821503E-01  6.08881587E+00
  42   42   42     Se   34  --   1.95385683E+02  3.32182622E+01 -8.00085354E-01  6.09031817E+00
  43   43   43     Se   34  --   2.63603879E+02  3.32081143E+01 -7.01621592E-01  6.09132627E+00
  44   44   44     Se   34  --   2.60240986E+02  3.53904771E+01 -7.03685576E-01  6.08862890E+00
  45   45   45     Se   34  --   2.29740563E+02  3.98048783E+01 -9.87458558E-01  6.20352758E+00
  46   46   46     Se   34  --   1.59542376E+02  3.31609289E+01 -1.14777389E+00  6.19131206E+00
  47   47   47     Se   34  --   2.38816809E+02  3.33624013E+01 -9.13527620E-01  6.21035903E+00
  48   48   48     Se   34  --   1.91753888E+02  3.34140520E+01 -9.85514830E-01  6.20153796E+00
  49   49   49     Se   34  --   2.46728561E+02  3.31597304E+01 -9.10711713E-01  6.20315144E+00
  50   50   50     Se   34  --   2.37300314E+02  5.11157062E+01 -1.10041276E+00  6.20300519E+00
  51   51   51     Se   34  --   2.38686205E+02  3.32425518E+01 -9.29936014E-01  6.20248314E+00
  52   52   52     Se   34  --   1.78492795E+02  3.27970770E+01 -9.31393241E-01  6.19784312E+00
  53   53   53     Se   34  --   2.62452319E+02  3.32038029E+01 -9.02143560E-01  6.20670925E+00
  54   54   54     Se   34  --   2.39425011E+02  3.46716032E+01 -9.52580982E-01  6.21069719E+00
  55   55   55     Se   34  --   2.09183481E+02  3.39113993E+01 -8.97930259E-01  6.22626156E+00
  56   56   56     Se   34  --   2.39874293E+02  3.30222194E+01 -8.95953100E-01  6.20781793E+00
  57   57   57     Y    39  --   2.12410223E+02  3.77301893E+01  2.66249431E+00  1.06756004E+01
  58   58   58     Y    39  --   2.23930584E+02  3.73965163E+01  2.70966793E+00  1.06769969E+01
  59   59   59     Y    39  --   1.94776965E+02  3.72960794E+01  2.69896230E+00  1.07036996E+01
  60   60   60     Y    39  --   2.06055331E+02  3.73832797E+01  2.66975090E+00  1.06742302E+01
  61   61   61     La   57  --   2.81928987E+02  5.48615305E+01  3.06331863E+00  1.07628012E+01
  62   62   62     La   57  --   2.88977167E+02  5.51832062E+01  3.04433070E+00  1.07906079E+01
  63   63   63     La   57  --   3.49893568E+02  5.51775245E+01  3.46139632E+00  1.06117056E+01
  64   64   64     La   57  --   2.68510779E+02  5.51903669E+01  3.06987763E+00  1.07603120E+01
------------------------------------------------------------------------------------------------
  Sum                            1.34910635E+04  2.06669152E+03  1.27929045E-09  5.12000001E+02
```

critic2 took 88.8 s, reading the grids included, with 16 threads (AMD EPYC).

| Element | Valence | Mean N | Hirshfeld charge (e) | Bader charge (e) |
| --- | --- | --- | --- | --- |
| Li | 3 | 2.808 | +0.192 | +0.907 |
| La | 11 | 10.731 | +0.269 | +1.870 |
| Y | 11 | 10.683 | +0.317 | +1.930 |
| Ge | 14 | 13.689 | +0.311 | +0.974 |
| Se | 6 | 6.167 | -0.167 | -0.756 |
| Cl | 7 | 7.209 | -0.209 | -0.824 |

The nominal charges are oxidation states that were assumed with the composition, and not calculated, so they need not be this structure's. Against them the mean Bader charges are Li +0.91 for +1 (91%), La +1.87 for +3 (62%), Y +1.93 for +3 (64%), Ge +0.97 for +4 (24%), Se -0.76 for -2 (38%) and Cl -0.82 for -1 (82%).

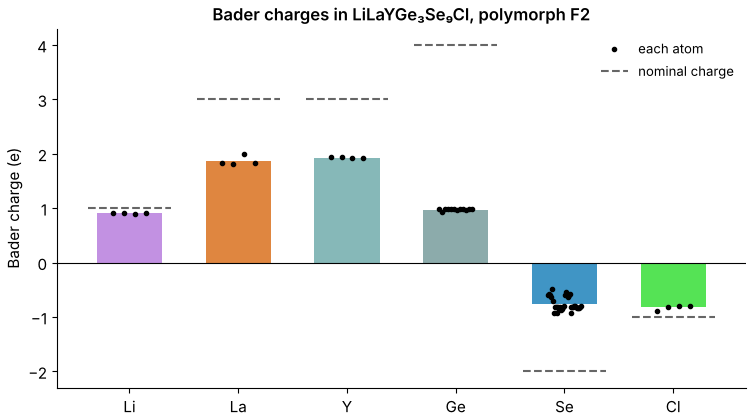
Ordering F2-4 (P1). The Bader charge of each atom (dots) and each element's mean (bars), with the assumed nominal charges (dashed).

Neighbours are pairs with no third atom in the sphere that they span, and within 1.2 times either atom's nearest distance, with each distance scaled by the two covalent radii. A contact with under a fifth of the density of the densest one between the same elements is left out, as is one whose line dips twice. Along each pair's straight line the density of all electrons was interpolated, and its least value found. That lies close to the bond critical point of an unbent bond. It is low where closed shells touch, and higher where electrons are shared. Its place divides the distance into two radii.

| Pair | Distance (Å) | In the cell | Least density (e/Å³) | First radius (Å) | Second radius (Å) |
| --- | --- | --- | --- | --- | --- |
| Ge6–Se12 | 2.280 | 1 | 0.686 | 1.07 | 1.21 |
| Ge3–Se18 | 2.282 | 1 | 0.683 | 1.07 | 1.21 |
| Ge10–Se35 | 2.286 | 1 | 0.679 | 1.07 | 1.21 |
| Ge11–Se11 | 2.307 | 1 | 0.660 | 1.08 | 1.22 |
| Ge2–Se9 | 2.313 | 1 | 0.652 | 1.09 | 1.23 |
| Ge7–Se28 | 2.314 | 1 | 0.652 | 1.09 | 1.23 |
| Ge5–Se29 | 2.315 | 1 | 0.655 | 1.09 | 1.23 |
| Ge12–Se30 | 2.315 | 1 | 0.654 | 1.09 | 1.23 |
| Ge1–Se10 | 2.317 | 1 | 0.653 | 1.09 | 1.23 |
| Ge11–Se32 | 2.319 | 1 | 0.651 | 1.09 | 1.23 |
| Ge8–Se27 | 2.320 | 1 | 0.650 | 1.09 | 1.23 |
| Ge12–Se31 | 2.321 | 1 | 0.647 | 1.09 | 1.23 |
| Ge5–Se14 | 2.322 | 1 | 0.646 | 1.09 | 1.23 |
| Ge4–Se17 | 2.324 | 1 | 0.642 | 1.09 | 1.23 |
| Ge9–Se36 | 2.324 | 1 | 0.641 | 1.09 | 1.23 |
| Ge1–Se8 | 2.327 | 1 | 0.639 | 1.09 | 1.23 |
| Ge8–Se25 | 2.329 | 1 | 0.636 | 1.09 | 1.23 |
| Ge10–Se16 | 2.329 | 1 | 0.641 | 1.07 | 1.26 |
| Ge3–Se15 | 2.331 | 1 | 0.640 | 1.07 | 1.26 |
| Ge4–Se34 | 2.332 | 1 | 0.638 | 1.07 | 1.26 |
| Ge6–Se13 | 2.332 | 1 | 0.638 | 1.10 | 1.24 |
| Ge9–Se33 | 2.332 | 1 | 0.638 | 1.07 | 1.26 |
| Ge2–Se7 | 2.376 | 1 | 0.591 | 1.09 | 1.28 |
| Ge7–Se26 | 2.380 | 1 | 0.586 | 1.09 | 1.29 |
| Ge2–Se5 | 2.412 | 1 | 0.570 | 1.11 | 1.30 |
| Ge7–Se5 | 2.425 | 1 | 0.555 | 1.12 | 1.31 |
| Ge2–Se2 | 2.428 | 1 | 0.548 | 1.12 | 1.31 |
| Ge11–Se21 | 2.428 | 1 | 0.551 | 1.12 | 1.31 |
| Ge7–Se20 | 2.429 | 1 | 0.549 | 1.12 | 1.31 |
| Ge6–Se21 | 2.436 | 1 | 0.543 | 1.12 | 1.32 |
| Ge4–Se1 | 2.444 | 1 | 0.537 | 1.12 | 1.32 |
| Ge4–Se24 | 2.448 | 1 | 0.533 | 1.13 | 1.32 |
| Ge9–Se19 | 2.450 | 1 | 0.531 | 1.13 | 1.32 |
| Ge10–Se19 | 2.450 | 1 | 0.531 | 1.13 | 1.32 |
| Ge3–Se1 | 2.454 | 1 | 0.527 | 1.13 | 1.33 |
| Ge5–Se4 | 2.454 | 1 | 0.528 | 1.13 | 1.33 |
| Ge9–Se24 | 2.454 | 1 | 0.527 | 1.13 | 1.33 |
| Ge12–Se3 | 2.457 | 1 | 0.525 | 1.13 | 1.33 |
| Ge1–Se23 | 2.458 | 1 | 0.524 | 1.13 | 1.33 |
| Ge8–Se23 | 2.461 | 1 | 0.521 | 1.13 | 1.33 |
| Ge3–Se6 | 2.462 | 1 | 0.517 | 1.11 | 1.35 |
| Ge5–Se3 | 2.463 | 1 | 0.519 | 1.13 | 1.33 |
| Ge11–Se22 | 2.463 | 1 | 0.517 | 1.11 | 1.35 |
| Ge1–Se2 | 2.465 | 1 | 0.518 | 1.11 | 1.36 |
| Ge8–Se20 | 2.466 | 1 | 0.519 | 1.13 | 1.33 |
| Ge12–Se22 | 2.467 | 1 | 0.516 | 1.11 | 1.36 |
| Ge6–Se4 | 2.477 | 1 | 0.505 | 1.11 | 1.36 |
| Ge10–Se6 | 2.502 | 1 | 0.481 | 1.13 | 1.38 |
| La3–Cl3 | 2.788 | 1 | 0.315 | 1.39 | 1.39 |
| La3–Cl4 | 2.806 | 1 | 0.304 | 1.40 | 1.40 |
| La3–Cl2 | 2.807 | 1 | 0.303 | 1.40 | 1.40 |
| Y4–Se15 | 2.876 | 1 | 0.269 | 1.32 | 1.55 |
| Y1–Se16 | 2.880 | 1 | 0.267 | 1.32 | 1.56 |
| Y3–Se32 | 2.883 | 1 | 0.266 | 1.33 | 1.56 |
| Y3–Se16 | 2.888 | 1 | 0.259 | 1.33 | 1.56 |
| Y3–Se13 | 2.894 | 1 | 0.261 | 1.33 | 1.56 |
| Y4–Se32 | 2.894 | 1 | 0.258 | 1.33 | 1.56 |
| Y3–Se15 | 2.895 | 1 | 0.254 | 1.33 | 1.56 |
| Y1–Se33 | 2.903 | 1 | 0.256 | 1.34 | 1.57 |
| Y2–Se10 | 2.904 | 1 | 0.255 | 1.34 | 1.57 |
| Y4–Se34 | 2.905 | 1 | 0.255 | 1.34 | 1.57 |
| Y2–Se27 | 2.912 | 1 | 0.250 | 1.34 | 1.57 |
| Y2–Se17 | 2.915 | 1 | 0.244 | 1.34 | 1.57 |
| Y2–Se36 | 2.916 | 1 | 0.244 | 1.34 | 1.57 |
| Y4–Se25 | 2.917 | 1 | 0.244 | 1.34 | 1.58 |
| Y2–Se29 | 2.918 | 1 | 0.246 | 1.34 | 1.58 |
| Y1–Se13 | 2.925 | 1 | 0.245 | 1.35 | 1.58 |
| Y4–Se26 | 2.925 | 1 | 0.222 | 1.35 | 1.58 |
| Y1–Se8 | 2.936 | 1 | 0.235 | 1.35 | 1.59 |
| Y2–Se30 | 2.937 | 1 | 0.237 | 1.35 | 1.59 |
| Y1–Se14 | 2.948 | 1 | 0.234 | 1.36 | 1.59 |
| Y1–Se7 | 2.948 | 1 | 0.213 | 1.36 | 1.59 |
| Y4–Se31 | 2.948 | 1 | 0.233 | 1.36 | 1.59 |
| Y3–Se26 | 2.963 | 1 | 0.221 | 1.36 | 1.60 |
| Y3–Se7 | 2.982 | 1 | 0.213 | 1.37 | 1.61 |
| Y3–Se21 | 3.207 | 1 | 0.137 | 1.44 | 1.76 |
| Y4–Se1 | 3.270 | 1 | 0.122 | 1.47 | 1.80 |
| Y1–Se19 | 3.274 | 1 | 0.122 | 1.47 | 1.80 |
| Y2–Se23 | 3.323 | 1 | 0.108 | 1.50 | 1.83 |
| Y3–Se6 | 3.440 | 1 | 0.083 | 1.51 | 1.93 |
| La4–Se18 | 3.006 | 1 | 0.267 | 1.47 | 1.53 |
| La1–Se12 | 3.010 | 1 | 0.270 | 1.47 | 1.54 |
| La2–Se14 | 3.035 | 1 | 0.256 | 1.49 | 1.55 |
| La2–Se34 | 3.041 | 1 | 0.251 | 1.49 | 1.55 |
| La2–Se31 | 3.041 | 1 | 0.253 | 1.49 | 1.55 |
| La2–Se33 | 3.043 | 1 | 0.251 | 1.49 | 1.55 |
| La4–Se27 | 3.055 | 1 | 0.247 | 1.50 | 1.56 |
| La1–Se35 | 3.060 | 1 | 0.240 | 1.50 | 1.56 |
| La4–Se30 | 3.064 | 1 | 0.244 | 1.50 | 1.56 |
| La1–Se10 | 3.068 | 1 | 0.240 | 1.50 | 1.56 |
| La1–Se29 | 3.074 | 1 | 0.239 | 1.51 | 1.57 |
| La4–Se28 | 3.076 | 1 | 0.220 | 1.51 | 1.57 |
| La2–Se8 | 3.083 | 1 | 0.231 | 1.51 | 1.57 |
| La2–Se25 | 3.096 | 1 | 0.225 | 1.52 | 1.58 |
| La1–Se9 | 3.103 | 1 | 0.207 | 1.52 | 1.58 |
| La4–Se11 | 3.104 | 1 | 0.216 | 1.52 | 1.58 |
| La4–Se17 | 3.127 | 1 | 0.212 | 1.53 | 1.59 |
| La3–Se26 | 3.133 | 1 | 0.199 | 1.54 | 1.60 |
| La1–Se36 | 3.142 | 1 | 0.205 | 1.54 | 1.60 |
| La3–Se9 | 3.151 | 1 | 0.196 | 1.54 | 1.61 |
| La3–Se28 | 3.171 | 1 | 0.188 | 1.55 | 1.62 |
| La3–Se7 | 3.200 | 1 | 0.174 | 1.57 | 1.63 |
| La4–Se22 | 3.327 | 1 | 0.142 | 1.60 | 1.73 |
| La1–Se2 | 3.331 | 1 | 0.144 | 1.60 | 1.73 |
| La2–Se24 | 3.355 | 1 | 0.138 | 1.61 | 1.74 |
| La1–Se4 | 3.374 | 1 | 0.128 | 1.62 | 1.75 |
| La2–Se3 | 3.394 | 1 | 0.123 | 1.63 | 1.76 |
| La4–Se20 | 3.395 | 1 | 0.127 | 1.63 | 1.77 |
| Li1–Cl1 | 2.277 | 1 | 0.163 | 0.77 | 1.50 |
| Li4–Cl1 | 2.301 | 1 | 0.155 | 0.78 | 1.52 |
| Li2–Cl1 | 2.349 | 1 | 0.136 | 0.80 | 1.55 |
| Li4–Cl2 | 2.353 | 1 | 0.132 | 0.80 | 1.55 |
| Li1–Cl4 | 2.355 | 1 | 0.132 | 0.80 | 1.55 |
| Li1–Cl2 | 2.364 | 1 | 0.129 | 0.80 | 1.56 |
| Li4–Cl3 | 2.374 | 1 | 0.126 | 0.81 | 1.57 |
| Li2–Cl4 | 2.419 | 1 | 0.112 | 0.80 | 1.62 |
| Li2–Cl3 | 2.510 | 1 | 0.090 | 0.83 | 1.68 |
| Li3–Se12 | 2.649 | 1 | 0.094 | 0.85 | 1.80 |
| Li2–Se11 | 2.683 | 1 | 0.083 | 0.86 | 1.82 |
| Li3–Se11 | 2.712 | 1 | 0.083 | 0.87 | 1.84 |
| Li3–Se18 | 2.727 | 1 | 0.085 | 0.87 | 1.85 |
| Li3–Se35 | 2.742 | 1 | 0.082 | 0.88 | 1.86 |
| Li3–Se6 | 3.037 | 1 | 0.040 | 0.97 | 2.07 |
| La3–Ge2 | 3.731 | 1 | 0.074 | 1.79 | 1.94 |
| La3–Ge7 | 3.751 | 1 | 0.075 | 1.80 | 1.95 |
| Y1–Y3 | 3.813 | 1 | 0.074 | 1.91 | 1.91 |
| Y3–Y4 | 3.836 | 1 | 0.075 | 1.92 | 1.92 |
| La2–Y4 | 3.854 | 1 | 0.065 | 2.00 | 1.85 |
| La2–Y1 | 3.862 | 1 | 0.066 | 1.97 | 1.89 |
| La4–Y2 | 4.010 | 1 | 0.064 | 2.00 | 2.00 |
| La1–Y2 | 4.022 | 1 | 0.064 | 2.01 | 2.01 |
| Li3–La4 | 3.861 | 1 | 0.046 | 1.08 | 2.78 |
| Li3–La1 | 3.910 | 1 | 0.050 | 1.06 | 2.85 |

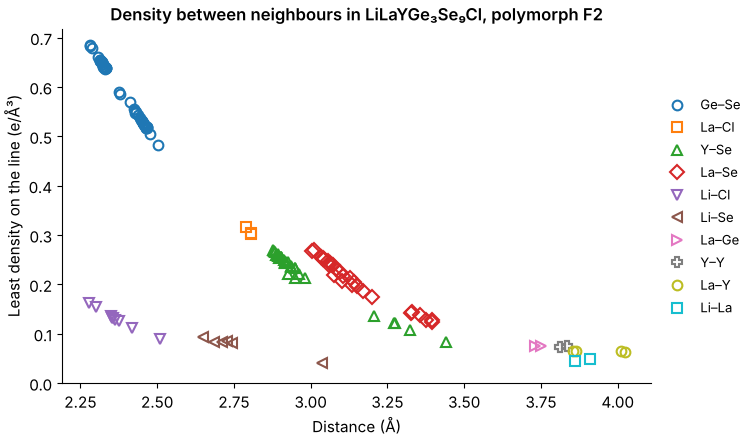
Ordering F2-4 (P1). The least electron density on the straight line between each pair of neighbours, against their distance.

This is the density in e/Å³ along the densest contact of each pair of elements, against the share of the way from the first atom to the second.

| Share | Ge–Se, 2.28 Å | La–Cl, 2.79 Å | Y–Se, 2.88 Å | La–Se, 3.01 Å | Li–Cl, 2.28 Å | Li–Se, 2.65 Å | La–Ge, 3.75 Å | Y–Y, 3.84 Å | La–Y, 3.86 Å | Li–La, 3.91 Å |
| --- | --- | --- | --- | --- | --- | --- | --- | --- | --- | --- |
| 0.15 | 32.6 | 22.5 | 8.41 | 16.1 | 2.48 | 1.46 | 5.73 | 3.82 | 5.09 | 0.263 |
| 0.20 | 10.5 | 5.96 | 3.85 | 4.33 | 0.851 | 0.437 | 2.16 | 1.69 | 2 | 0.0729 |
| 0.25 | 3.51 | 2.65 | 2.17 | 2.15 | 0.336 | 0.16 | 1.07 | 0.623 | 0.946 | 0.0503 |
| 0.30 | 1.5 | 1.57 | 1.11 | 1.25 | 0.184 | 0.0973 | 0.486 | 0.234 | 0.411 | 0.051 |
| 0.35 | 0.914 | 0.932 | 0.566 | 0.711 | 0.166 | 0.1 | 0.216 | 0.115 | 0.181 | 0.0542 |
| 0.40 | 0.735 | 0.557 | 0.339 | 0.421 | 0.204 | 0.129 | 0.111 | 0.0833 | 0.0982 | 0.0567 |
| 0.45 | 0.691 | 0.371 | 0.272 | 0.295 | 0.281 | 0.176 | 0.0788 | 0.0763 | 0.0722 | 0.0582 |
| 0.50 | 0.696 | 0.315 | 0.286 | 0.271 | 0.401 | 0.249 | 0.0766 | 0.0753 | 0.0659 | 0.0602 |
| 0.55 | 0.754 | 0.355 | 0.354 | 0.312 | 0.578 | 0.355 | 0.0907 | 0.0764 | 0.067 | 0.0671 |
| 0.60 | 0.862 | 0.482 | 0.471 | 0.409 | 0.831 | 0.51 | 0.12 | 0.0835 | 0.0754 | 0.0915 |
| 0.65 | 1.05 | 0.711 | 0.65 | 0.571 | 1.17 | 0.73 | 0.17 | 0.115 | 0.107 | 0.168 |
| 0.70 | 1.47 | 1.07 | 0.91 | 0.816 | 1.58 | 1.05 | 0.256 | 0.233 | 0.222 | 0.384 |
| 0.75 | 2.91 | 1.55 | 1.36 | 1.21 | 1.98 | 1.71 | 0.423 | 0.621 | 0.6 | 0.895 |
| 0.80 | 8.84 | 2.03 | 2.88 | 2.39 | 2.7 | 4.21 | 0.923 | 1.68 | 1.65 | 1.91 |
| 0.85 | 32.2 | 3.45 | 11.6 | 9.31 | 8.19 | 17.1 | 3.72 | 3.81 | 3.76 | 4.82 |

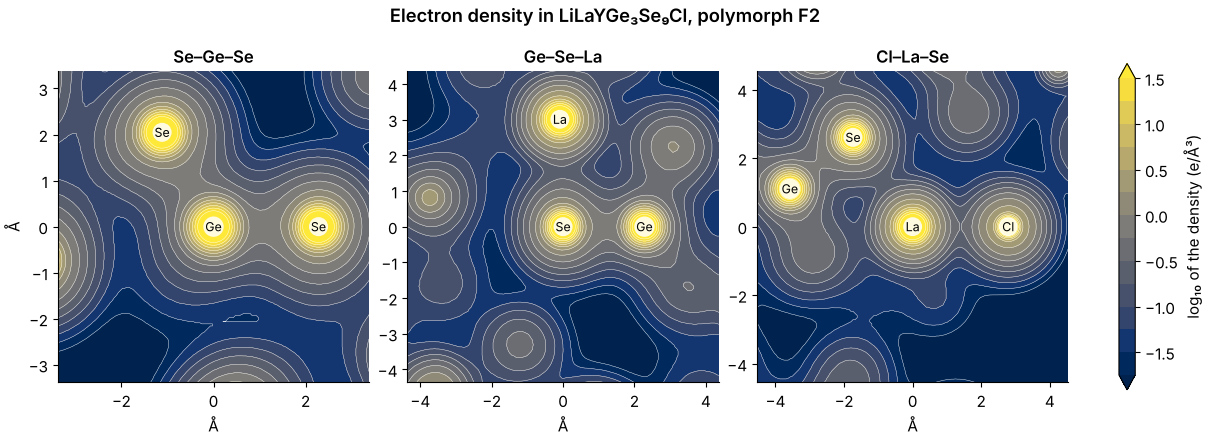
Ordering F2-4 (P1). The density of all electrons in planes through Se–Ge–Se, Ge–Se–La and Cl–La–Se, with contours a quarter of a decade apart. Atoms within 0.35 Å of a plane are labelled.

The electron localisation function, ELF, is near 1 where electrons pair, 0.5 in a uniform gas, and near 0 between closed shells. It was found from the smooth valence orbitals on a grid of 80×80×96 points, so it is only qualitative near a nucleus, and means nothing inside the cores. These are its values along the same lines.

| Share | Ge–Se | La–Cl | Y–Se | La–Se | Li–Cl | Li–Se | La–Ge | Y–Y | La–Y | Li–La |
| --- | --- | --- | --- | --- | --- | --- | --- | --- | --- | --- |
| 0.25 | 0.16 | 0.88 | 0.68 | 0.88 | 0.16 | 0.06 | 0.85 | 0.44 | 0.82 | 0.02 |
| 0.30 | 0.29 | 0.87 | 0.59 | 0.85 | 0.02 | 0.02 | 0.66 | 0.15 | 0.53 | 0.07 |
| 0.35 | 0.39 | 0.77 | 0.40 | 0.71 | 0.06 | 0.09 | 0.27 | 0.04 | 0.17 | 0.10 |
| 0.40 | 0.51 | 0.52 | 0.22 | 0.43 | 0.31 | 0.45 | 0.07 | 0.04 | 0.05 | 0.10 |
| 0.45 | 0.65 | 0.26 | 0.22 | 0.26 | 0.65 | 0.77 | 0.04 | 0.07 | 0.04 | 0.09 |
| 0.50 | 0.75 | 0.22 | 0.45 | 0.33 | 0.81 | 0.85 | 0.06 | 0.08 | 0.06 | 0.07 |
| 0.55 | 0.78 | 0.40 | 0.74 | 0.58 | 0.86 | 0.89 | 0.10 | 0.07 | 0.05 | 0.05 |
| 0.60 | 0.78 | 0.68 | 0.86 | 0.79 | 0.88 | 0.91 | 0.18 | 0.04 | 0.04 | 0.05 |
| 0.65 | 0.75 | 0.82 | 0.89 | 0.87 | 0.88 | 0.91 | 0.27 | 0.04 | 0.04 | 0.15 |
| 0.70 | 0.70 | 0.86 | 0.89 | 0.89 | 0.87 | 0.90 | 0.33 | 0.14 | 0.14 | 0.51 |
| 0.75 | 0.62 | 0.86 | 0.87 | 0.88 | 0.82 | 0.88 | 0.29 | 0.43 | 0.43 | 0.80 |

| Pair | Mean ELF where the density is least |
| --- | --- |
| Ge–Se | 0.69 |
| La–Cl | 0.21 |
| Y–Se | 0.20 |
| La–Se | 0.22 |
| Li–Cl | 0.03 |
| Li–Se | 0.02 |
| La–Ge | 0.05 |
| Y–Y | 0.08 |
| La–Y | 0.06 |
| Li–La | 0.04 |

Its maxima above 0.6 that lie over 0.45 Å from every nucleus mark bonding pairs, lone pairs, or the closed outer shell of an anion or a cation. One this close to a heavy atom can lie inside its core. In a void with almost no density the function is unreliable. Those over 0.5 Å beyond the nearest atom's covalent radius aren't listed. This is the highest beside each site.

| Nearest site | ELF | Fractional position | Distance (Å) | Next nearest | Its distance (Å) |
| --- | --- | --- | --- | --- | --- |
| Se20 | 0.94 | 0.988 0.350 0.188 | 0.87 | Ge7 | 2.86 |
| Se21 | 0.94 | 0.362 0.600 0.438 | 0.82 | Ge6 | 2.77 |
| Se24 | 0.94 | 0.638 0.025 0.938 | 0.86 | Ge4 | 2.82 |
| Se5 | 0.94 | 0.938 0.400 0.448 | 0.83 | Ge2 | 2.67 |
| Se2 | 0.94 | 0.988 0.350 0.688 | 0.93 | Ge1 | 2.95 |
| Se23 | 0.94 | 0.975 0.362 0.938 | 0.86 | Ge8 | 2.90 |
| Se19 | 0.94 | 0.638 0.025 0.688 | 0.85 | Ge9 | 2.80 |
| Se1 | 0.94 | 0.638 0.025 0.188 | 0.83 | Ge3 | 2.80 |
| Se3 | 0.93 | 0.350 0.600 0.938 | 0.85 | Ge12 | 2.79 |
| Se22 | 0.93 | 0.400 0.650 0.188 | 0.83 | Ge12 | 2.82 |
| Se17 | 0.93 | 0.238 0.150 0.062 | 0.92 | Ge4 | 2.65 |
| Se36 | 0.93 | 0.238 0.150 0.812 | 0.93 | Ge9 | 2.64 |
| Se16 | 0.93 | 0.375 0.838 0.562 | 0.86 | Ge10 | 2.75 |
| Se8 | 0.93 | 0.850 0.775 0.802 | 0.96 | Ge1 | 2.75 |
| Se25 | 0.93 | 0.862 0.762 0.073 | 0.93 | Ge8 | 2.64 |
| Se6 | 0.93 | 0.625 0.038 0.438 | 0.88 | Li3 | 2.55 |
| Se15 | 0.93 | 0.375 0.838 0.302 | 0.89 | Ge3 | 2.75 |
| Se13 | 0.93 | 0.788 0.400 0.573 | 0.86 | Ge6 | 2.70 |
| Se4 | 0.93 | 0.400 0.662 0.677 | 0.89 | Ge6 | 2.87 |
| Se27 | 0.93 | 0.162 0.625 0.042 | 0.88 | Ge8 | 2.71 |
| Se30 | 0.93 | 0.612 0.212 0.052 | 0.92 | Ge12 | 2.78 |
| Se10 | 0.93 | 0.162 0.638 0.823 | 0.95 | Ge1 | 2.81 |
| Se33 | 0.93 | 0.362 0.850 0.802 | 0.93 | Ge9 | 2.77 |
| Se29 | 0.93 | 0.600 0.225 0.823 | 0.82 | Ge5 | 2.68 |
| Se31 | 0.93 | 0.775 0.400 0.094 | 0.85 | Ge12 | 2.69 |
| Se32 | 0.93 | 0.788 0.412 0.292 | 0.82 | Ge11 | 2.72 |
| Se34 | 0.93 | 0.375 0.838 0.083 | 0.86 | Ge4 | 2.79 |
| Se14 | 0.93 | 0.788 0.388 0.792 | 0.93 | Ge5 | 2.77 |
| Se35 | 0.92 | 0.238 0.150 0.542 | 0.91 | Ge10 | 2.66 |
| Se18 | 0.92 | 0.238 0.150 0.323 | 0.91 | Ge3 | 2.67 |
| Se12 | 0.92 | 0.638 0.212 0.573 | 0.92 | Ge6 | 2.69 |
| Se7 | 0.92 | 0.838 0.775 0.562 | 0.90 | La3 | 2.72 |
| Se11 | 0.92 | 0.650 0.212 0.323 | 0.88 | Li2 | 1.80 |
| Se28 | 0.92 | 0.225 0.512 0.354 | 0.86 | Ge7 | 2.69 |
| Se9 | 0.92 | 0.138 0.638 0.604 | 0.89 | Ge2 | 2.66 |
| Se26 | 0.91 | 0.850 0.750 0.333 | 0.86 | La3 | 2.35 |
| La4 | 0.91 | 0.262 0.362 0.198 | 0.79 | Se20 | 2.62 |
| La2 | 0.91 | 0.725 0.625 0.938 | 0.78 | Se31 | 2.78 |
| La3 | 0.91 | 0.900 0.838 0.427 | 0.79 | Cl3 | 2.51 |
| La1 | 0.91 | 0.350 0.412 0.677 | 0.84 | Se4 | 2.54 |
| Cl4 | 0.90 | 0.888 0.925 0.229 | 0.78 | Li1 | 2.88 |
| Cl2 | 0.90 | 0.238 0.812 0.427 | 0.77 | Se21 | 2.62 |
| Cl3 | 0.90 | 0.812 0.062 0.531 | 0.78 | Li2 | 2.88 |
| Cl1 | 0.90 | 0.988 0.225 0.323 | 0.74 | Li4 | 2.81 |
| Y1 | 0.77 | 0.612 0.662 0.688 | 0.63 | Se33 | 2.71 |
| Y4 | 0.76 | 0.612 0.662 0.188 | 0.67 | Se15 | 2.68 |
| Y3 | 0.76 | 0.612 0.650 0.438 | 0.62 | Se21 | 2.59 |
| Y2 | 0.76 | 0.262 0.362 0.938 | 0.64 | Se23 | 2.69 |

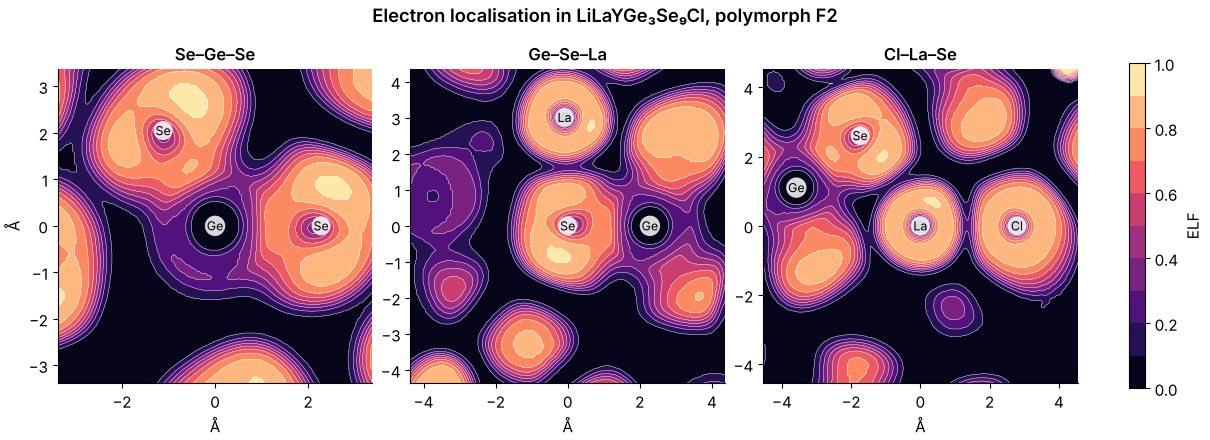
Ordering F2-4 (P1). The electron localisation function of the valence electrons in planes through Se–Ge–Se, Ge–Se–La and Cl–La–Se. Atoms within 0.35 Å of a plane are labelled, and values inside their cores mean nothing. Any specks or ragged edges where the density is low are numerical noise.

VASP averages an electron's electrostatic energy in the smooth density over a small sphere round each nucleus. Between atoms of one element, a lower energy tends to bind the core electrons more tightly. It isn't a core level, which also feels exchange and correlation, and the true shape of the atom's own shells inside its sphere. So calculated core levels can split by more or less. These are VASP's values in eV, with the atoms in order of atomic number.

```
 average (electrostatic) potential at core
       1 -44.4887       2 -44.1878       3 -44.3472       4 -44.5211       5-151.5065
       6-152.1532       7-152.0796       8-152.0409       9 -38.9273      10 -38.9038
      11 -38.8577      12 -38.9252      13 -38.9262      14 -38.7904      15 -38.9815
      16 -38.9190      17 -38.9094      18 -38.8753      19 -38.8787      20 -38.9556
      21 -61.2949      22 -61.3622      23 -61.2863      24 -61.2471      25 -61.1302
      26 -61.2572      27 -60.8899      28 -60.5898      29 -60.4697      30 -60.4585
      31 -60.4734      32 -60.2219      33 -60.5008      34 -60.5487      35 -60.5670
      36 -60.5489      37 -60.5563      38 -60.2836      39 -61.2831      40 -61.3623
      41 -61.1725      42 -61.3121      43 -61.2738      44 -61.2787      45 -60.5884
      46 -60.8940      47 -60.4644      48 -60.4902      49 -60.5000      50 -60.5241
      51 -60.5703      52 -60.5287      53 -60.5101      54 -60.5365      55 -60.3080
      56 -60.5282      57 -43.5686      58 -43.4232      59 -43.3537      60 -43.5472
      61-136.7139      62-136.6619      63-137.3380      64-136.7672
```

| Site | Energy at the core (eV) | Below the element's mean (eV) | Madelung potential of the Bader charges (V) | Of the nominal charges (V) |
| --- | --- | --- | --- | --- |
| Li1 | -44.489 | +0.10 | -9.21 | -13.97 |
| Li2 | -44.188 | -0.20 | -9.03 | -13.02 |
| Li3 | -44.347 | -0.04 | -6.39 | -8.42 |
| Li4 | -44.521 | +0.13 | -9.23 | -14.21 |
| La1 | -136.714 | -0.16 | -10.66 | -18.29 |
| La2 | -136.662 | -0.21 | -9.85 | -16.89 |
| La3 | -137.338 | +0.47 | -13.47 | -21.53 |
| La4 | -136.767 | -0.10 | -10.65 | -18.14 |
| Y1 | -43.569 | +0.10 | -11.23 | -18.35 |
| Y2 | -43.423 | -0.05 | -11.44 | -18.98 |
| Y3 | -43.354 | -0.12 | -11.18 | -18.47 |
| Y4 | -43.547 | +0.07 | -11.25 | -18.36 |
| Ge1 | -38.927 | +0.02 | -8.06 | -29.68 |
| Ge2 | -38.904 | 0.00 | -7.35 | -29.18 |
| Ge3 | -38.858 | -0.05 | -8.00 | -29.63 |
| Ge4 | -38.925 | +0.02 | -7.98 | -29.44 |
| Ge5 | -38.926 | +0.02 | -7.74 | -28.57 |
| Ge6 | -38.790 | -0.11 | -8.03 | -29.30 |
| Ge7 | -38.981 | +0.08 | -7.72 | -29.62 |
| Ge8 | -38.919 | +0.01 | -8.05 | -29.77 |
| Ge9 | -38.909 | +0.01 | -8.10 | -29.71 |
| Ge10 | -38.875 | -0.03 | -8.14 | -29.98 |
| Ge11 | -38.879 | -0.03 | -7.94 | -29.02 |
| Ge12 | -38.956 | +0.05 | -7.72 | -28.48 |
| Se1 | -61.295 | +0.52 | +5.66 | +20.58 |
| Se2 | -61.362 | +0.59 | +5.33 | +19.98 |
| Se3 | -61.286 | +0.51 | +5.90 | +20.74 |
| Se4 | -61.247 | +0.47 | +6.08 | +20.49 |
| Se5 | -61.130 | +0.36 | +4.02 | +18.70 |
| Se6 | -61.257 | +0.48 | +7.12 | +21.04 |
| Se7 | -60.890 | +0.12 | +10.49 | +22.61 |
| Se8 | -60.590 | -0.18 | +8.11 | +20.45 |
| Se9 | -60.470 | -0.30 | +7.73 | +19.48 |
| Se10 | -60.459 | -0.31 | +8.15 | +20.31 |
| Se11 | -60.473 | -0.30 | +9.07 | +20.75 |
| Se12 | -60.222 | -0.55 | +7.65 | +20.06 |
| Se13 | -60.501 | -0.27 | +9.04 | +21.71 |
| Se14 | -60.549 | -0.22 | +8.55 | +22.00 |
| Se15 | -60.567 | -0.21 | +8.99 | +20.72 |
| Se16 | -60.549 | -0.22 | +8.63 | +20.33 |
| Se17 | -60.556 | -0.22 | +8.08 | +20.15 |
| Se18 | -60.284 | -0.49 | +7.30 | +18.74 |
| Se19 | -61.283 | +0.51 | +5.48 | +20.22 |
| Se20 | -61.362 | +0.59 | +4.68 | +19.44 |
| Se21 | -61.172 | +0.40 | +5.42 | +20.06 |
| Se22 | -61.312 | +0.54 | +6.24 | +20.79 |
| Se23 | -61.274 | +0.50 | +5.60 | +20.20 |
| Se24 | -61.279 | +0.51 | +5.48 | +20.37 |
| Se25 | -60.588 | -0.18 | +8.06 | +20.36 |
| Se26 | -60.894 | +0.12 | +10.52 | +22.76 |
| Se27 | -60.464 | -0.31 | +8.23 | +20.35 |
| Se28 | -60.490 | -0.28 | +7.95 | +19.80 |
| Se29 | -60.500 | -0.27 | +8.33 | +21.64 |
| Se30 | -60.524 | -0.25 | +8.39 | +21.73 |
| Se31 | -60.570 | -0.20 | +8.55 | +22.04 |
| Se32 | -60.529 | -0.24 | +8.95 | +21.96 |
| Se33 | -60.510 | -0.26 | +8.27 | +20.46 |
| Se34 | -60.536 | -0.24 | +8.50 | +20.76 |
| Se35 | -60.308 | -0.46 | +7.30 | +18.34 |
| Se36 | -60.528 | -0.24 | +7.93 | +19.92 |
| Cl1 | -151.506 | -0.44 | +6.41 | +3.16 |
| Cl2 | -152.153 | +0.21 | +6.49 | +4.21 |
| Cl3 | -152.080 | +0.13 | +6.56 | +5.32 |
| Cl4 | -152.041 | +0.10 | +6.62 | +5.28 |

The Madelung potentials are Ewald sums over point charges at the other nuclei. A higher one binds electrons more tightly, but it leaves out the atom's own charge and the shapes of its neighbours, so it need not follow small shifts. Their energy, E = ½ Σ qV, is -4.11 eV per atom with the Bader charges and -26.60 with the nominal ones.

### Ordering F2-1 (P1)

The cell has 64 atoms, and these vectors in Å, which fix the axes x, y and z and all fractional coordinates: a₁ = (12.1510, 0.0313, 0.0037); a₂ = (5.7512, 10.7169, 0.0041); a₃ = (0.0956, -0.0229, 15.3419). The density is that of r²SCAN+rVV10 in VASP at 600 eV, on a 2×2×1 mesh of k-points, and is tabulated on a grid of 216×216×256 points.

```
       N       E                     dE             d eps       ncg     rms          rms(c)
DAV:   1    -0.977609536529E+03   -0.97761E+03   -0.21844E+01  4168   0.266E+01    0.736E+00
DAV:   2    -0.976763589005E+03    0.84595E+00   -0.40411E+00  4912   0.112E+01    0.680E+00
DAV:   3    -0.976633394666E+03    0.13019E+00   -0.84224E-01  4952   0.397E+00    0.602E+00
DAV:   4    -0.976596917269E+03    0.36477E-01   -0.20458E-01  4960   0.195E+00    0.232E+00
DAV:   5    -0.976555046155E+03    0.41871E-01   -0.28933E-01  4728   0.210E+00    0.716E-01
DAV:   6    -0.976563625222E+03   -0.85791E-02   -0.79559E-02  4904   0.993E-01    0.120E+00
DAV:   7    -0.976564671382E+03   -0.10462E-02   -0.12345E-02  5048   0.427E-01    0.112E+00
DAV:   8    -0.976566216565E+03   -0.15452E-02   -0.55380E-03  4800   0.375E-01    0.487E-01
DAV:   9    -0.976568340227E+03   -0.21237E-02   -0.29714E-03  4688   0.159E-01    0.223E-01
DAV:  10    -0.976568324744E+03    0.15482E-04   -0.72302E-04  4136   0.138E-01    0.825E-02
DAV:  11    -0.976569038458E+03   -0.71371E-03   -0.28842E-04  3424   0.659E-02    0.439E-02
DAV:  12    -0.976570956024E+03   -0.19176E-02   -0.86504E-04  2992   0.697E-02    0.275E-02
DAV:  13    -0.976572095134E+03   -0.11391E-02   -0.72518E-04  3352   0.683E-02    0.419E-02
DAV:  14    -0.976572618228E+03   -0.52309E-03   -0.18830E-04  3064   0.531E-02    0.214E-02
DAV:  15    -0.976573026755E+03   -0.40853E-03   -0.17425E-04  2784   0.401E-02    0.138E-02
DAV:  16    -0.976573197394E+03   -0.17064E-03   -0.83490E-05  2544   0.440E-02    0.911E-03
DAV:  17    -0.976573263906E+03   -0.66512E-04   -0.65442E-05  2464   0.391E-02    0.127E-02
DAV:  18    -0.976573275886E+03   -0.11980E-04   -0.23071E-05  2096   0.366E-02
   1 F= -.97657328E+03 E0= -.97657328E+03  d E =-.433126E-44
```

This is critic2's table, with the atoms in order of atomic number. Volumes are in bohr³, each of 0.14818 Å³. The last column has the valence electrons in each basin, and the columns cp, ncp and mult, which label the sites, aren't used. Nor are Pop and Lap, the sums of the whole density and its Laplacian, which the cusps spoil.

```
* Integrated atomic properties
# Integrable properties 1 to 4
# Id   cp   ncp   Name  Z   mult     Volume            Pop             Lap          electrons
  1    1    1      Li   3   --   4.01765347E+01  2.08840929E+00 -8.85164961E-01  2.08748944E+00
  2    2    2      Li   3   --   2.81744750E+01  2.09659787E+00 -9.25322079E-01  2.09660946E+00
  3    3    3      Li   3   --   2.89494314E+01  2.10176848E+00  8.42430052E-02  2.10200034E+00
  4    4    4      Li   3   --   3.69726547E+01  2.08674337E+00  7.24047916E-01  2.08653970E+00
  5    5    5      Cl   17  --   2.93182192E+02  1.77039096E+01  1.46685328E+00  7.88524890E+00
  6    6    6      Cl   17  --   2.60159706E+02  1.76808461E+01  3.03681349E+00  7.80886896E+00
  7    7    7      Cl   17  --   3.64784852E+02  1.78545651E+01  5.32253076E-01  7.79891858E+00
  8    8    8      Cl   17  --   3.44092121E+02  1.78734297E+01 -8.81573508E-01  7.80246430E+00
  9    9    9      Ge   32  --   1.07888709E+02  3.07954778E+01 -4.11403942E+00  1.30246651E+01
  10   10   10     Ge   32  --   1.04961412E+02  2.99857445E+01  1.23157685E+00  1.30621756E+01
  11   11   11     Ge   32  --   1.06151852E+02  3.04140719E+01  1.81394695E+00  1.30229165E+01
  12   12   12     Ge   32  --   1.06967074E+02  2.97927379E+01 -3.01017857E+00  1.30201077E+01
  13   13   13     Ge   32  --   1.09224475E+02  2.98503989E+01  1.95088883E+00  1.30198550E+01
  14   14   14     Ge   32  --   1.08456090E+02  2.97252424E+01  1.53532007E-01  1.30187894E+01
  15   15   15     Ge   32  --   1.04321283E+02  2.97383212E+01 -1.61465866E-01  1.30392418E+01
  16   16   16     Ge   32  --   1.08185427E+02  3.03237912E+01  6.97643226E-01  1.30281947E+01
  17   17   17     Ge   32  --   1.07514676E+02  3.18294707E+01 -2.43172572E+00  1.30184742E+01
  18   18   18     Ge   32  --   1.07400080E+02  2.99416781E+01 -1.34791308E+00  1.30266654E+01
  19   19   19     Ge   32  --   1.07314128E+02  3.05304734E+01  8.83004849E+00  1.30193383E+01
  20   20   20     Ge   32  --   1.08954160E+02  2.99749568E+01  1.05473309E+00  1.30208718E+01
  21   21   21     Se   34  --   2.26319013E+02  3.36956105E+01  7.32736317E+00  6.59519282E+00
  22   22   22     Se   34  --   2.85263853E+02  3.39274190E+01 -6.29856392E-01  6.57406920E+00
  23   23   23     Se   34  --   2.55007203E+02  3.38007379E+01  2.08698590E+00  6.60705788E+00
  24   24   24     Se   34  --   2.46192403E+02  3.42779862E+01  1.50510860E+00  6.63721534E+00
  25   25   25     Se   34  --   2.24330719E+02  3.43536244E+01 -2.01497528E-02  6.49538737E+00
  26   26   26     Se   34  --   2.11554153E+02  3.54704199E+01 -4.89396408E+00  6.70311355E+00
  27   27   27     Se   34  --   2.21053351E+02  3.38146315E+01 -4.60653553E-01  6.93541297E+00
  28   28   28     Se   34  --   3.01036128E+02  3.37298783E+01 -4.32330585E-02  6.83769417E+00
  29   29   29     Se   34  --   2.80770206E+02  3.43491980E+01 -6.12165621E-02  6.81497525E+00
  30   30   30     Se   34  --   3.34882176E+02  3.64428141E+01  7.91215654E+00  6.78669436E+00
  31   31   31     Se   34  --   2.64881414E+02  3.43677618E+01  5.39530726E-01  6.91879371E+00
  32   32   32     Se   34  --   2.60795856E+02  3.49307551E+01  4.66255565E+00  6.81156278E+00
  33   33   33     Se   34  --   2.63256499E+02  3.40627858E+01 -1.89340197E+00  6.86242550E+00
  34   34   34     Se   34  --   3.07805248E+02  3.41450533E+01 -1.53868201E+00  6.84006361E+00
  35   35   35     Se   34  --   2.44190316E+02  3.34860481E+01 -3.24407743E+00  6.87406353E+00
  36   36   36     Se   34  --   2.62088634E+02  3.38020495E+01  8.08686849E-01  6.85609093E+00
  37   37   37     Se   34  --   3.06318059E+02  3.54273687E+01  4.33988562E-01  6.78709375E+00
  38   38   38     Se   34  --   2.49421329E+02  3.34555555E+01 -2.75640711E+00  6.80354058E+00
  39   39   39     Se   34  --   2.59771333E+02  3.33692468E+01  1.03252627E+00  6.59123855E+00
  40   40   40     Se   34  --   2.41977781E+02  3.69275122E+01 -7.09813613E+00  6.53108260E+00
  41   41   41     Se   34  --   2.02640491E+02  3.35541319E+01  2.58300426E-01  6.58353058E+00
  42   42   42     Se   34  --   2.39560016E+02  3.32882496E+01 -2.17818378E+00  6.63989181E+00
  43   43   43     Se   34  --   3.12679702E+02  3.35933235E+01 -2.23370481E+00  6.57908216E+00
  44   44   44     Se   34  --   2.97875668E+02  3.35237867E+01  1.73391195E+00  6.60126847E+00
  45   45   45     Se   34  --   2.84644143E+02  3.38068220E+01 -3.37526557E-01  6.84022574E+00
  46   46   46     Se   34  --   2.01587934E+02  3.78495028E+01  7.72529253E+00  6.92670430E+00
  47   47   47     Se   34  --   3.10976436E+02  3.48795737E+01  2.90378250E-01  6.79319771E+00
  48   48   48     Se   34  --   2.46362838E+02  3.43609780E+01  1.49185138E+00  6.81718418E+00
  49   49   49     Se   34  --   3.31512056E+02  3.35190803E+01 -1.66394516E+00  6.78175527E+00
  50   50   50     Se   34  --   3.16832413E+02  3.36208780E+01 -1.70206571E+00  6.78633255E+00
  51   51   51     Se   34  --   2.96865345E+02  3.36428153E+01 -1.21323368E+00  6.83846794E+00
  52   52   52     Se   34  --   2.24488680E+02  3.56956660E+01 -1.22610326E+01  6.84568332E+00
  53   53   53     Se   34  --   3.31852770E+02  3.37429601E+01  1.79565073E+00  6.85732101E+00
  54   54   54     Se   34  --   3.23568832E+02  3.54450986E+01  4.87497252E+00  6.86728645E+00
  55   55   55     Se   34  --   2.91553878E+02  3.38752196E+01 -1.97232132E+00  6.81016826E+00
  56   56   56     Se   34  --   3.17600620E+02  3.65829369E+01 -6.40403195E-01  6.78163751E+00
  57   57   57     Y    39  --   1.04418423E+02  3.62221955E+01 -3.76091140E+00  9.06497665E+00
  58   58   58     Y    39  --   1.03951793E+02  3.56787507E+01 -8.95353682E-01  9.06499109E+00
  59   59   59     Y    39  --   1.02798673E+02  3.57277167E+01  2.81952195E+00  9.07015018E+00
  60   60   60     Y    39  --   1.03563454E+02  3.94007129E+01 -4.94245597E+00  9.06748181E+00
  61   61   61     La   57  --   1.47162350E+02  5.38696868E+01 -1.99304013E+00  9.17070867E+00
  62   62   62     La   57  --   1.47316963E+02  5.32111658E+01 -3.23926234E+00  8.99746702E+00
  63   63   63     La   57  --   1.46602952E+02  5.43978077E+01  6.25471607E+00  9.16995575E+00
  64   64   64     La   57  --   1.43924226E+02  5.32357304E+01  2.26187916E-01  9.19232619E+00
  65    --   --    ??   --  --   1.19238755E+00  1.73983923E-06  2.21050889E-02  1.29402921E-06
  66    --   --    ??   --  --   1.25537605E+00  1.67550282E-06  5.22302460E-02  1.19620585E-06
------------------------------------------------------------------------------------------------
  Sum                            1.34635354E+04  2.04294988E+03 -2.68570652E-11  5.12000001E+02
```

critic2 took 74.3 s, reading the grids included, with 16 threads (AMD EPYC).

The basins hold 512.000 of the cell's 512 valence electrons, and fill 1995.09 of its 1995.09 Å³. An atom's charge is the valence count that the calculation gives it, less the electrons N in its basin. Its radius is that of a sphere of the basin's volume.

| Site | Atoms | Fractional position | Valence | N | Charge (e) | Volume (Å³) | Radius (Å) |
| --- | --- | --- | --- | --- | --- | --- | --- |
| Li1 | 1 | 0.033 0.912 0.716 | 3 | 2.087 | +0.913 | 5.95 | 1.12 |
| Li2 | 1 | 0.869 0.187 0.650 | 3 | 2.097 | +0.903 | 4.17 | 1.00 |
| Li3 | 1 | 0.752 0.585 0.565 | 3 | 2.102 | +0.898 | 4.29 | 1.01 |
| Li4 | 1 | 0.936 0.955 0.535 | 3 | 2.087 | +0.913 | 5.48 | 1.09 |
| La1 | 1 | 0.641 0.674 0.328 | 11 | 9.171 | +1.829 | 21.81 | 1.73 |
| La2 | 1 | 0.204 0.027 0.572 | 11 | 8.998 | +2.002 | 21.83 | 1.73 |
| La3 | 1 | 0.652 0.666 0.801 | 11 | 9.170 | +1.830 | 21.72 | 1.73 |
| La4 | 1 | 0.652 0.670 0.064 | 11 | 9.192 | +1.808 | 21.33 | 1.72 |
| Y1 | 1 | 0.315 0.344 0.065 | 11 | 9.065 | +1.935 | 15.47 | 1.55 |
| Y2 | 1 | 0.315 0.350 0.314 | 11 | 9.065 | +1.935 | 15.40 | 1.54 |
| Y3 | 1 | 0.328 0.352 0.565 | 11 | 9.070 | +1.930 | 15.23 | 1.54 |
| Y4 | 1 | 0.315 0.346 0.817 | 11 | 9.068 | +1.932 | 15.35 | 1.54 |
| Ge1 | 1 | 0.477 0.990 0.189 | 14 | 13.025 | +0.975 | 15.99 | 1.56 |
| Ge2 | 1 | 0.478 0.992 0.440 | 14 | 13.062 | +0.938 | 15.55 | 1.55 |
| Ge3 | 1 | 0.008 0.518 0.692 | 14 | 13.023 | +0.977 | 15.73 | 1.55 |
| Ge4 | 1 | 0.006 0.519 0.940 | 14 | 13.020 | +0.980 | 15.85 | 1.56 |
| Ge5 | 1 | 0.533 0.464 0.190 | 14 | 13.020 | +0.980 | 16.19 | 1.57 |
| Ge6 | 1 | 0.539 0.456 0.439 | 14 | 13.019 | +0.981 | 16.07 | 1.57 |
| Ge7 | 1 | 0.493 0.988 0.686 | 14 | 13.039 | +0.961 | 15.46 | 1.55 |
| Ge8 | 1 | 0.481 0.989 0.937 | 14 | 13.028 | +0.972 | 16.03 | 1.56 |
| Ge9 | 1 | 0.005 0.520 0.191 | 14 | 13.018 | +0.982 | 15.93 | 1.56 |
| Ge10 | 1 | 0.006 0.520 0.439 | 14 | 13.027 | +0.973 | 15.92 | 1.56 |
| Ge11 | 1 | 0.539 0.454 0.688 | 14 | 13.019 | +0.981 | 15.90 | 1.56 |
| Ge12 | 1 | 0.534 0.464 0.939 | 14 | 13.021 | +0.979 | 16.15 | 1.57 |
| Se1 | 1 | 0.034 0.381 0.817 | 6 | 6.595 | -0.595 | 33.54 | 2.00 |
| Se2 | 1 | 0.613 0.962 0.315 | 6 | 6.574 | -0.574 | 42.27 | 2.16 |
| Se3 | 1 | 0.418 0.593 0.064 | 6 | 6.607 | -0.607 | 37.79 | 2.08 |
| Se4 | 1 | 0.415 0.588 0.316 | 6 | 6.637 | -0.637 | 36.48 | 2.06 |
| Se5 | 1 | 0.610 0.991 0.558 | 6 | 6.495 | -0.495 | 33.24 | 1.99 |
| Se6 | 1 | 0.033 0.383 0.567 | 6 | 6.703 | -0.703 | 31.35 | 1.96 |
| Se7 | 1 | 0.287 0.182 0.443 | 6 | 6.935 | -0.935 | 32.76 | 1.98 |
| Se8 | 1 | 0.289 0.178 0.192 | 6 | 6.838 | -0.838 | 44.61 | 2.20 |
| Se9 | 1 | 0.413 0.842 0.444 | 6 | 6.815 | -0.815 | 41.61 | 2.15 |
| Se10 | 1 | 0.439 0.821 0.191 | 6 | 6.787 | -0.787 | 49.62 | 2.28 |
| Se11 | 1 | 0.739 0.431 0.687 | 6 | 6.919 | -0.919 | 39.25 | 2.11 |
| Se12 | 1 | 0.732 0.446 0.441 | 6 | 6.812 | -0.812 | 38.65 | 2.10 |
| Se13 | 1 | 0.526 0.272 0.434 | 6 | 6.862 | -0.862 | 39.01 | 2.10 |
| Se14 | 1 | 0.518 0.280 0.188 | 6 | 6.840 | -0.840 | 45.61 | 2.22 |
| Se15 | 1 | 0.186 0.544 0.693 | 6 | 6.874 | -0.874 | 36.19 | 2.05 |
| Se16 | 1 | 0.184 0.547 0.440 | 6 | 6.856 | -0.856 | 38.84 | 2.10 |
| Se17 | 1 | 0.824 0.707 0.934 | 6 | 6.787 | -0.787 | 45.39 | 2.21 |
| Se18 | 1 | 0.827 0.702 0.681 | 6 | 6.803 | -0.803 | 36.96 | 2.07 |
| Se19 | 1 | 0.035 0.381 0.315 | 6 | 6.591 | -0.591 | 38.49 | 2.09 |
| Se20 | 1 | 0.621 0.962 0.813 | 6 | 6.531 | -0.531 | 35.86 | 2.05 |
| Se21 | 1 | 0.409 0.564 0.565 | 6 | 6.583 | -0.583 | 30.03 | 1.93 |
| Se22 | 1 | 0.422 0.590 0.811 | 6 | 6.640 | -0.640 | 35.50 | 2.04 |
| Se23 | 1 | 0.613 0.965 0.063 | 6 | 6.579 | -0.579 | 46.33 | 2.23 |
| Se24 | 1 | 0.030 0.385 0.065 | 6 | 6.601 | -0.601 | 44.14 | 2.19 |
| Se25 | 1 | 0.291 0.175 0.939 | 6 | 6.840 | -0.840 | 42.18 | 2.16 |
| Se26 | 1 | 0.300 0.177 0.687 | 6 | 6.927 | -0.927 | 29.87 | 1.92 |
| Se27 | 1 | 0.444 0.818 0.935 | 6 | 6.793 | -0.793 | 46.08 | 2.22 |
| Se28 | 1 | 0.437 0.831 0.680 | 6 | 6.817 | -0.817 | 36.51 | 2.06 |
| Se29 | 1 | 0.726 0.457 0.194 | 6 | 6.782 | -0.782 | 49.13 | 2.27 |
| Se30 | 1 | 0.730 0.453 0.936 | 6 | 6.786 | -0.786 | 46.95 | 2.24 |
| Se31 | 1 | 0.519 0.281 0.940 | 6 | 6.838 | -0.838 | 43.99 | 2.19 |
| Se32 | 1 | 0.522 0.272 0.695 | 6 | 6.846 | -0.846 | 33.27 | 2.00 |
| Se33 | 1 | 0.183 0.546 0.189 | 6 | 6.857 | -0.857 | 49.18 | 2.27 |
| Se34 | 1 | 0.185 0.545 0.941 | 6 | 6.867 | -0.867 | 47.95 | 2.25 |
| Se35 | 1 | 0.824 0.705 0.448 | 6 | 6.810 | -0.810 | 43.20 | 2.18 |
| Se36 | 1 | 0.821 0.707 0.195 | 6 | 6.782 | -0.782 | 47.06 | 2.24 |
| Cl1 | 1 | 0.833 0.015 0.666 | 7 | 7.885 | -0.885 | 43.45 | 2.18 |
| Cl2 | 1 | 0.143 0.833 0.583 | 7 | 7.809 | -0.809 | 38.55 | 2.10 |
| Cl3 | 1 | 0.966 0.129 0.500 | 7 | 7.799 | -0.799 | 54.06 | 2.35 |
| Cl4 | 1 | 0.065 0.088 0.728 | 7 | 7.803 | -0.803 | 50.99 | 2.30 |

For an error bar the charges were found again in r²SCAN with lighter settings: 500 eV, a 1×1×1 mesh, a grid of 180×180×216 points and no rVV10.

```
* Integrated atomic properties
# Integrable properties 1 to 4
# Id   cp   ncp   Name  Z   mult     Volume            Pop             Lap          electrons
  1    1    1      Li   3   --   3.91101450E+01  2.08637999E+00  4.64274850E-01  2.08679165E+00
  2    2    2      Li   3   --   2.82917064E+01  2.09562543E+00  7.30116985E-01  2.09621378E+00
  3    3    3      Li   3   --   2.92779319E+01  2.10301844E+00 -4.37384364E-02  2.10314879E+00
  4    4    4      Li   3   --   3.66165196E+01  2.08494852E+00 -2.37814386E+00  2.08590845E+00
  5    5    5      Cl   17  --   2.89220866E+02  1.79567413E+01 -2.40404562E-01  7.88365530E+00
  6    6    6      Cl   17  --   2.58221936E+02  1.78829715E+01  2.96213598E+00  7.80828447E+00
  7    7    7      Cl   17  --   3.56995676E+02  1.91083330E+01  1.53824181E+00  7.79884306E+00
  8    8    8      Cl   17  --   3.39228376E+02  1.75160842E+01 -7.34271746E-01  7.80226783E+00
  9    9    9      Ge   32  --   1.07904622E+02  3.31367742E+01 -7.91198031E+00  1.30281070E+01
  10   10   10     Ge   32  --   1.04909479E+02  3.08052854E+01  2.21004409E+00  1.30637067E+01
  11   11   11     Ge   32  --   1.06122635E+02  2.95079397E+01 -1.19917612E+00  1.30248191E+01
  12   12   12     Ge   32  --   1.06911649E+02  3.01737590E+01 -3.76929492E+00  1.30219533E+01
  13   13   13     Ge   32  --   1.09122872E+02  3.03306929E+01  1.03452227E+00  1.30201989E+01
  14   14   14     Ge   32  --   1.08355091E+02  3.51918918E+01 -3.04142903E+01  1.30187873E+01
  15   15   15     Ge   32  --   1.04288052E+02  3.20636629E+01  6.59555720E+00  1.30407562E+01
  16   16   16     Ge   32  --   1.08197714E+02  2.96644258E+01 -4.41655021E+00  1.30317382E+01
  17   17   17     Ge   32  --   1.07469682E+02  2.98048492E+01 -7.39636074E+00  1.30207616E+01
  18   18   18     Ge   32  --   1.07329553E+02  3.02240678E+01 -6.37917512E+00  1.30282522E+01
  19   19   19     Ge   32  --   1.07257118E+02  2.99935544E+01  1.85549990E+00  1.30199395E+01
  20   20   20     Ge   32  --   1.08840976E+02  3.00064586E+01 -1.51549010E+00  1.30207271E+01
  21   21   21     Se   34  --   2.26142564E+02  3.30629958E+01  1.59318881E-01  6.59398491E+00
  22   22   22     Se   34  --   2.80096121E+02  3.47612562E+01  2.53253201E+00  6.57277079E+00
  23   23   23     Se   34  --   2.53819046E+02  3.49915565E+01 -2.64057212E+00  6.60679396E+00
  24   24   24     Se   34  --   2.46360767E+02  3.31771080E+01 -5.24507636E+00  6.63758294E+00
  25   25   25     Se   34  --   2.24257054E+02  3.30779879E+01 -7.30242952E-01  6.49673080E+00
  26   26   26     Se   34  --   2.11511910E+02  3.37009296E+01  3.95127751E-01  6.70092465E+00
  27   27   27     Se   34  --   2.21035446E+02  3.34657231E+01 -1.48459926E+00  6.93992403E+00
  28   28   28     Se   34  --   2.99436801E+02  3.39828822E+01  1.64878265E+00  6.83883828E+00
  29   29   29     Se   34  --   2.80269180E+02  3.38658163E+01  1.10387092E+00  6.81579257E+00
  30   30   30     Se   34  --   3.30801948E+02  3.48982263E+01  6.10142063E+00  6.78805748E+00
  31   31   31     Se   34  --   2.64432753E+02  3.34290791E+01 -4.63939862E-01  6.91748614E+00
  32   32   32     Se   34  --   2.60616772E+02  3.39521726E+01  1.87533042E+01  6.81208290E+00
  33   33   33     Se   34  --   2.62945342E+02  3.36460831E+01  1.47077834E+01  6.86196304E+00
  34   34   34     Se   34  --   3.06354341E+02  3.33030324E+01 -2.44103918E-01  6.83814036E+00
  35   35   35     Se   34  --   2.43713759E+02  3.36756856E+01  2.43057540E+00  6.87290939E+00
  36   36   36     Se   34  --   2.60757731E+02  3.41485116E+01  5.16298351E+00  6.85618384E+00
  37   37   37     Se   34  --   2.95487596E+02  3.34472093E+01 -3.18568920E-01  6.78883711E+00
  38   38   38     Se   34  --   2.49331152E+02  3.43315925E+01  2.98721878E+00  6.80443639E+00
  39   39   39     Se   34  --   2.60691319E+02  3.46348972E+01  2.88636138E+00  6.58986851E+00
  40   40   40     Se   34  --   2.41680546E+02  3.33674470E+01  3.06336531E+00  6.52956187E+00
  41   41   41     Se   34  --   2.02643909E+02  3.35565341E+01  3.80254035E+00  6.58275964E+00
  42   42   42     Se   34  --   2.39594299E+02  3.81756947E+01  2.55266601E+00  6.64000624E+00
  43   43   43     Se   34  --   3.00609936E+02  3.33568175E+01  6.18192849E+00  6.57796077E+00
  44   44   44     Se   34  --   2.99331843E+02  3.34109716E+01  3.89699623E+00  6.60004488E+00
  45   45   45     Se   34  --   2.84682789E+02  3.35422192E+01  4.11265065E-01  6.84172670E+00
  46   46   46     Se   34  --   2.01638417E+02  3.38250336E+01  2.32455689E+00  6.93020160E+00
  47   47   47     Se   34  --   3.09400620E+02  3.55131305E+01  4.77353465E+00  6.79487854E+00
  48   48   48     Se   34  --   2.46292101E+02  3.36271972E+01 -2.64306770E+00  6.81797154E+00
  49   49   49     Se   34  --   3.31389517E+02  3.57677819E+01  5.58361857E-01  6.78155994E+00
  50   50   50     Se   34  --   3.16914993E+02  3.35110386E+01  1.93224538E+00  6.78639749E+00
  51   51   51     Se   34  --   2.95992905E+02  3.39500448E+01  2.18524728E+00  6.83624583E+00
  52   52   52     Se   34  --   2.24383276E+02  4.83660155E+01 -9.53989596E+00  6.84489645E+00
  53   53   53     Se   34  --   3.11733948E+02  3.52979174E+01  6.04898013E+00  6.85717287E+00
  54   54   54     Se   34  --   3.08630849E+02  3.35384214E+01  3.79615265E+00  6.86705741E+00
  55   55   55     Se   34  --   2.90302463E+02  3.38564626E+01 -2.54302685E+00  6.81120819E+00
  56   56   56     Se   34  --   3.00516344E+02  3.49043150E+01  1.70901736E+00  6.78361185E+00
  57   57   57     Y    39  --   1.04465816E+02  3.71493076E+01 -7.19026795E+00  9.06370136E+00
  58   58   58     Y    39  --   1.03982924E+02  3.65765092E+01  8.48282676E-01  9.06359348E+00
  59   59   59     Y    39  --   1.02787528E+02  3.93128012E+01 -6.90449914E+00  9.06771294E+00
  60   60   60     Y    39  --   1.03613355E+02  3.55276984E+01  3.58056929E+00  9.06635164E+00
  61   61   61     La   57  --   1.47066063E+02  5.39515404E+01 -8.43655844E-01  9.16671351E+00
  62   62   62     La   57  --   1.47226101E+02  5.28708932E+01 -2.49282783E+00  8.99518912E+00
  63   63   63     La   57  --   1.46511953E+02  5.65137426E+01 -1.03588352E+01  9.16615561E+00
  64   64   64     La   57  --   1.43851160E+02  5.52787825E+01 -3.26439631E+00  9.18839713E+00
  65    --   --    ??   --  --   3.77002229E+00  1.17166112E-04 -1.68310249E-04  1.12704445E-04
  66    --   --    ??   --  --   2.98085954E+00  1.32438736E-04 -3.55801207E-04  1.29453426E-04
  67    --   --    ??   --  --   3.75343801E+00  1.10621028E-04  8.51407761E-03  1.06531364E-04
  68    --   --    ??   --  --   4.82739052E+00  4.95257528E-05  8.91024716E-02  4.17928995E-05
  69    --   --    ??   --  --   4.02569433E+00  6.43078720E-05 -9.73181288E-02  5.92551221E-05
  70    --   --    ??   --  --   4.29017280E+00  5.47674664E-05 -3.45207156E-02  4.87065213E-05
  71    --   --    ??   --  --   7.42722471E+00  6.48398610E-05 -3.13007779E-01  5.28292375E-05
  72    --   --    ??   --  --   5.37720188E+00  2.98487534E-05 -5.06182982E-04  1.94305328E-05
  73    --   --    ??   --  --   5.17906806E+00  3.29300779E-05  4.72691397E-04  2.25278966E-05
  74    --   --    ??   --  --   6.08372256E+00  2.14327404E-05  8.72714418E-04  8.06857837E-06
  75    --   --    ??   --  --   7.99015430E+00  4.46041629E-05 -4.27955428E-04  2.63661905E-05
  76    --   --    ??   --  --   7.96752808E+00  4.60758213E-05 -1.46739776E-04  3.00723838E-05
  77    --   --    ??   --  --   7.78267702E+00  3.67472254E-05 -8.33330639E-02  2.04450129E-05
  78    --   --    ??   --  --   2.35411228E+00  1.83795027E-05  6.13288204E-03  1.43747128E-05
  79    --   --    ??   --  --   9.00613232E+00  2.98006375E-05 -5.79002373E-03  8.32353353E-06
  80    --   --    ??   --  --   5.69167475E+00  2.65261028E-05 -1.68176725E-01  1.37412459E-05
  81    --   --    ??   --  --   2.46980548E+00  1.57809419E-05 -6.46525212E-02  1.04689522E-05
  82    --   --    ??   --  --   2.83649401E+00  1.33918626E-05  4.57391445E-04  6.82012171E-06
  83    --   --    ??   --  --   5.04306917E+00  2.80051123E-05 -3.52217487E-03  1.95024292E-05
  84    --   --    ??   --  --   5.11135011E+00  2.38108175E-05 -8.80054042E-02  1.18897979E-05
  85    --   --    ??   --  --   3.10441231E+00  8.92079005E-06 -4.92152510E-02  1.75940065E-06
  86    --   --    ??   --  --   2.56019060E+00  4.51534885E-06 -1.70322442E-01 -1.70681382E-06
  87    --   --    ??   --  --   2.41961617E+00  2.59249092E-06  2.87388418E-01 -3.52408095E-06
  88    --   --    ??   --  --   1.36131506E+00  1.00622711E-06  1.52147304E-01 -2.48295169E-06
  89    --   --    ??   --  --   1.77618348E+00  2.07014434E-06 -5.37149630E-02 -2.33501322E-06
  90    --   --    ??   --  --   1.32103903E+00  1.53703831E-06  1.03283824E-02 -1.71715211E-06
  91    --   --    ??   --  --   4.70174253E-02  2.20914952E-08 -4.11618179E-02 -1.03787856E-07
------------------------------------------------------------------------------------------------
  Sum                            1.34635354E+04  2.06003951E+03 -4.83496160E-11  5.11999998E+02
```

critic2 took 32.2 s, reading the grids included, with 16 threads (AMD EPYC).

Then they were found with those settings in the hybrid HSE06.

```
       N       E                     dE             d eps       ncg     rms          rms(c)
DAV:   1    -0.367559220017E+03   -0.36756E+03   -0.11650E+01   960   0.208E+01    0.376E+00
DAV:   2    -0.367750918862E+03   -0.19170E+00   -0.15556E+00  1136   0.802E+00    0.297E+00
DAV:   3    -0.367744359406E+03    0.65595E-02   -0.11457E-01   960   0.113E+00    0.237E+00
DAV:   4    -0.367736384137E+03    0.79753E-02   -0.29458E-02   928   0.895E-01    0.189E+00
DAV:   5    -0.367731647009E+03    0.47371E-02   -0.42590E-03   512   0.564E-01    0.138E+00
DAV:   6    -0.367729994458E+03    0.16526E-02   -0.12224E-02   640   0.657E-01    0.111E+00
DAV:   7    -0.367729068232E+03    0.92623E-03   -0.15035E-03   384   0.535E-01    0.844E-01
DAV:   8    -0.367728607180E+03    0.46105E-03   -0.21563E-03   416   0.595E-01    0.606E-01
DAV:   9    -0.367728421542E+03    0.18564E-03   -0.14504E-03   384   0.579E-01    0.458E-01
DAV:  10    -0.367728380019E+03    0.41524E-04   -0.14548E-03   384   0.627E-01    0.348E-01
DAV:  11    -0.367728429751E+03   -0.49732E-04   -0.14958E-03   384   0.591E-01    0.266E-01
DAV:  12    -0.367728524341E+03   -0.94590E-04   -0.14185E-03   384   0.633E-01    0.206E-01
DAV:  13    -0.367728642261E+03   -0.11792E-03   -0.13883E-03   384   0.578E-01    0.161E-01
DAV:  14    -0.367728765578E+03   -0.12332E-03   -0.12859E-03   384   0.609E-01
   1 F= -.36772877E+03 E0= -.36772877E+03  d E =-.262753E-11
```

```
* Integrated atomic properties
# Integrable properties 1 to 4
# Id   cp   ncp   Name  Z   mult     Volume            Pop             Lap          electrons
  1    1    1      Li   3   --   4.02621979E+01  2.09269962E+00  3.75636764E-01  2.09275327E+00
  2    2    2      Li   3   --   2.87100867E+01  2.10156545E+00  5.52953798E-01  2.10194289E+00
  3    3    3      Li   3   --   2.96887840E+01  2.11129132E+00 -5.65772501E-02  2.11111764E+00
  4    4    4      Li   3   --   3.75293348E+01  2.09092383E+00 -2.11636918E+00  2.09157265E+00
  5    5    5      Cl   17  --   2.87882684E+02  1.79561034E+01  1.41668906E-01  7.88188991E+00
  6    6    6      Cl   17  --   2.57243332E+02  1.78876194E+01  2.44676059E+00  7.81211673E+00
  7    7    7      Cl   17  --   3.57296872E+02  1.91139771E+01  1.15924445E+00  7.80393878E+00
  8    8    8      Cl   17  --   3.38682059E+02  1.75215393E+01 -6.08629534E-01  7.80686725E+00
  9    9    9      Ge   32  --   1.06463259E+02  3.30917096E+01 -7.69834550E+00  1.29835010E+01
  10   10   10     Ge   32  --   1.03503092E+02  3.07598465E+01  2.11685608E+00  1.30185503E+01
  11   11   11     Ge   32  --   1.04694493E+02  2.94624200E+01 -1.38095629E+00  1.29796266E+01
  12   12   12     Ge   32  --   1.05481809E+02  3.01291574E+01 -3.81385419E+00  1.29777221E+01
  13   13   13     Ge   32  --   1.07527656E+02  3.02850840E+01  8.94204944E-01  1.29749827E+01
  14   14   14     Ge   32  --   1.06840862E+02  3.51466365E+01 -3.01104561E+01  1.29739857E+01
  15   15   15     Ge   32  --   1.02938540E+02  3.20189614E+01  6.64429143E+00  1.29963457E+01
  16   16   16     Ge   32  --   1.06753725E+02  2.96190758E+01 -4.22292785E+00  1.29867996E+01
  17   17   17     Ge   32  --   1.06033205E+02  2.97601813E+01 -7.55803144E+00  1.29765041E+01
  18   18   18     Ge   32  --   1.05874194E+02  3.01782841E+01 -6.35831120E+00  1.29828007E+01
  19   19   19     Ge   32  --   1.05820604E+02  2.99489465E+01 -7.11559540E-01  1.29757058E+01
  20   20   20     Ge   32  --   1.07278405E+02  2.99608495E+01 -1.56550693E+00  1.29755359E+01
  21   21   21     Se   34  --   2.26789210E+02  3.30899165E+01  2.00564286E-01  6.62081489E+00
  22   22   22     Se   34  --   2.81385926E+02  3.47895413E+01  2.48604385E+00  6.60084628E+00
  23   23   23     Se   34  --   2.54555050E+02  3.50199443E+01 -2.07692243E+00  6.63506022E+00
  24   24   24     Se   34  --   2.47278230E+02  3.32061145E+01 -5.62264543E+00  6.66641358E+00
  25   25   25     Se   34  --   2.24896777E+02  3.31024285E+01 -7.15588740E-01  6.52091184E+00
  26   26   26     Se   34  --   2.12444745E+02  3.37293512E+01  2.05493113E-01  6.72911716E+00
  27   27   27     Se   34  --   2.21344187E+02  3.34834400E+01 -1.39085776E+00  6.95733692E+00
  28   28   28     Se   34  --   3.00802179E+02  3.39971505E+01  1.44234295E+00  6.85302781E+00
  29   29   29     Se   34  --   2.80821428E+02  3.38834916E+01  1.11349303E+00  6.83308476E+00
  30   30   30     Se   34  --   3.32330249E+02  3.49165219E+01  5.80674017E+00  6.80619723E+00
  31   31   31     Se   34  --   2.64445817E+02  3.34378480E+01  3.32455169E-02  6.92609849E+00
  32   32   32     Se   34  --   2.60774053E+02  3.39648206E+01  1.88247124E+01  6.82452565E+00
  33   33   33     Se   34  --   2.63297244E+02  3.36608903E+01  1.43852922E+01  6.87666711E+00
  34   34   34     Se   34  --   3.07077444E+02  3.33176598E+01  1.19506576E-01  6.85281306E+00
  35   35   35     Se   34  --   2.43812023E+02  3.36901337E+01  2.53822310E+00  6.88713895E+00
  36   36   36     Se   34  --   2.61191799E+02  3.41634346E+01  5.06321649E+00  6.87086779E+00
  37   37   37     Se   34  --   2.96208152E+02  3.34637235E+01 -2.41055632E-01  6.80526077E+00
  38   38   38     Se   34  --   2.49644699E+02  3.43450813E+01  2.72422582E+00  6.81754865E+00
  39   39   39     Se   34  --   2.61658880E+02  3.46625320E+01  2.82391077E+00  6.61738759E+00
  40   40   40     Se   34  --   2.42616259E+02  3.33949128E+01  3.69752541E+00  6.55680396E+00
  41   41   41     Se   34  --   2.03459550E+02  3.35825060E+01  3.76287127E+00  6.60853566E+00
  42   42   42     Se   34  --   2.40419849E+02  3.82040143E+01  4.59797971E+00  6.66812948E+00
  43   43   43     Se   34  --   3.01962566E+02  3.33845095E+01  5.82729826E+00  6.60561430E+00
  44   44   44     Se   34  --   3.00529761E+02  3.34382749E+01  3.85087193E+00  6.62737283E+00
  45   45   45     Se   34  --   2.85137937E+02  3.35563084E+01  3.94909348E-01  6.85571019E+00
  46   46   46     Se   34  --   2.02116307E+02  3.38433391E+01  4.95177940E-01  6.94813228E+00
  47   47   47     Se   34  --   3.10283620E+02  3.55311633E+01  4.46893179E+00  6.81268709E+00
  48   48   48     Se   34  --   2.46753525E+02  3.36451317E+01 -2.45732854E+00  6.83542379E+00
  49   49   49     Se   34  --   3.32728359E+02  3.57853091E+01  3.27796905E-01  6.79919125E+00
  50   50   50     Se   34  --   3.17856225E+02  3.35284519E+01  1.88477449E+00  6.80387014E+00
  51   51   51     Se   34  --   2.96730081E+02  3.39645234E+01  2.31073640E+00  6.85072760E+00
  52   52   52     Se   34  --   2.24725269E+02  4.83804033E+01 -4.28701820E+00  6.85918197E+00
  53   53   53     Se   34  --   3.12538669E+02  3.53130021E+01  6.59273859E+00  6.87218577E+00
  54   54   54     Se   34  --   3.09484205E+02  3.35532043E+01  3.92341539E+00  6.88176662E+00
  55   55   55     Se   34  --   2.90432403E+02  3.38689888E+01 -2.32756675E+00  6.82333487E+00
  56   56   56     Se   34  --   3.01181043E+02  3.49206456E+01  1.43047308E+00  6.79985647E+00
  57   57   57     Y    39  --   1.04096392E+02  3.71332662E+01 -7.88912685E+00  9.04827721E+00
  58   58   58     Y    39  --   1.03620061E+02  3.65599919E+01  1.08748106E+00  9.04764889E+00
  59   59   59     Y    39  --   1.02411801E+02  3.92956404E+01 -6.66472601E+00  9.05110164E+00
  60   60   60     Y    39  --   1.03254890E+02  3.55116445E+01  7.99132571E-01  9.05083054E+00
  61   61   61     La   57  --   1.46167994E+02  5.39195627E+01 -6.09593949E-01  9.13543967E+00
  62   62   62     La   57  --   1.46130327E+02  5.28342671E+01 -2.20387611E+00  8.95883345E+00
  63   63   63     La   57  --   1.45608302E+02  5.64814150E+01 -1.15564409E+01  9.13444823E+00
  64   64   64     La   57  --   1.42951099E+02  5.52482842E+01 -2.86007463E+00  9.15853109E+00
  65    --   --    ??   --  --   3.76492273E+00  1.18612167E-04 -1.41387333E-04  1.12964839E-04
  66    --   --    ??   --  --   2.99142459E+00  1.32974605E-04 -4.29949604E-04  1.28660478E-04
  67    --   --    ??   --  --   3.74832187E+00  1.11982715E-04  5.29063421E-03  1.09336606E-04
  68    --   --    ??   --  --   4.75645976E+00  5.16255147E-05  5.31806577E-02  4.81704201E-05
  69    --   --    ??   --  --   4.02521077E+00  6.52288645E-05 -1.09382571E-01  6.31825541E-05
  70    --   --    ??   --  --   4.24400699E+00  5.59514469E-05 -2.85031047E-02  5.33224807E-05
  71    --   --    ??   --  --   7.37564984E+00  6.81860417E-05 -4.47425131E-01  6.63044639E-05
  72    --   --    ??   --  --   5.33609823E+00  3.19019694E-05 -5.31023827E-04  3.02225597E-05
  73    --   --    ??   --  --   5.19245280E+00  3.51508619E-05  4.12639734E-04  3.49232821E-05
  74    --   --    ??   --  --   6.00515772E+00  2.30877877E-05  1.06322791E-03  2.23163127E-05
  75    --   --    ??   --  --   7.95565099E+00  4.77305361E-05 -1.10857112E-04  4.81603231E-05
  76    --   --    ??   --  --   7.89613081E+00  4.91135915E-05  1.03782922E-06  4.86765891E-05
  77    --   --    ??   --  --   7.65703560E+00  3.94975775E-05  2.26362589E-03  3.84904769E-05
  78    --   --    ??   --  --   2.30773250E+00  1.90133189E-05  4.79336914E-03  1.83846534E-05
  79    --   --    ??   --  --   8.88560459E+00  3.22703157E-05 -8.34693701E-03  3.17557467E-05
  80    --   --    ??   --  --   5.62916181E+00  2.84976882E-05 -1.47043400E-01  2.87654859E-05
  81    --   --    ??   --  --   2.51191554E+00  1.65478129E-05  7.52007608E-02  1.65958444E-05
  82    --   --    ??   --  --   2.80163103E+00  1.44005525E-05  3.56336330E-04  1.45746778E-05
  83    --   --    ??   --  --   5.00858728E+00  2.94668251E-05 -3.55113094E-03  2.81712540E-05
  84    --   --    ??   --  --   4.97670494E+00  2.56268340E-05 -1.98809847E-03  2.52311952E-05
  85    --   --    ??   --  --   3.08632423E+00  9.63300753E-06 -7.96593527E-02  9.41787429E-06
  86    --   --    ??   --  --   1.52947743E+00  2.13145305E-06  2.10121110E-01  1.98865530E-06
  87    --   --    ??   --  --   8.54336635E-01  1.30702592E-06 -6.39454042E-03  1.29470635E-06
  88    --   --    ??   --  --   1.03352810E+00  1.17470680E-06 -1.80881936E-02  1.11033511E-06
  89    --   --    ??   --  --   1.86554574E+00  2.03622399E-06 -4.24835303E-02  2.06064081E-06
  90    --   --    ??   --  --   1.16532936E+00  8.77706714E-07  9.48404196E-02  8.48409991E-07
  91    --   --    ??   --  --   4.71238412E-01  3.94255722E-07  1.60948910E-04  3.97693413E-07
------------------------------------------------------------------------------------------------
  Sum                            1.34635354E+04  2.06004067E+03 -1.39402809E-11  5.11999998E+02
```

The error bar is the root of the sum of the squares of the two changes in each element's mean. It covers the settings and the choice between these two functionals, and not the choice of how to divide space.

| Element | First run (e) | Lighter settings (e) | HSE06 (e) | ± |
| --- | --- | --- | --- | --- |
| Li | +0.907 | +0.907 | +0.901 | 0.006 |
| La | +1.867 | +1.871 | +1.903 | 0.033 |
| Y | +1.933 | +1.935 | +1.951 | 0.016 |
| Ge | +0.973 | +0.972 | +1.017 | 0.045 |
| Se | -0.756 | -0.756 | -0.775 | 0.019 |
| Cl | -0.824 | -0.823 | -0.826 | 0.003 |

Hirshfeld's rule divides space otherwise. It shares the density at each point among the atoms in proportion to their free, neutral densities, and usually gives smaller charges. Here it was applied to the smooth valence density of the first run.

```
* Integrated atomic properties
# Integrable properties 1 to 4
# Id   cp   ncp   Name  Z   mult     Volume            Pop             Lap          electrons
  1    1    1      Li   3   --   3.58527856E+02  2.75491454E+00  1.32377521E+00  2.73979853E+00
  2    2    2      Li   3   --   1.74175860E+02  2.86794716E+00  1.52466599E+00  2.84944846E+00
  3    3    3      Li   3   --   1.10171236E+02  2.91643411E+00  1.35462279E+00  2.88616808E+00
  4    4    4      Li   3   --   3.20122909E+02  2.76950350E+00  1.37012500E+00  2.75524245E+00
  5    5    5      Cl   17  --   1.77720465E+02  1.70774044E+01 -1.23807590E+00  7.27047247E+00
  6    6    6      Cl   17  --   1.68349262E+02  1.70507264E+01 -1.36316639E+00  7.18767168E+00
  7    7    7      Cl   17  --   2.06735273E+02  1.72359024E+01 -1.35626902E+00  7.18811543E+00
  8    8    8      Cl   17  --   1.99509112E+02  1.72534732E+01 -1.34191242E+00  7.19113405E+00
  9    9    9      Ge   32  --   1.78118992E+02  3.15473714E+01  6.88588598E-01  1.36886841E+01
  10   10   10     Ge   32  --   1.47823018E+02  3.07205872E+01  6.24034651E-01  1.37063416E+01
  11   11   11     Ge   32  --   1.50510929E+02  3.11705143E+01  6.40180839E-01  1.36885119E+01
  12   12   12     Ge   32  --   1.69173941E+02  3.05521732E+01  6.87837855E-01  1.36902057E+01
  13   13   13     Ge   32  --   1.83086931E+02  3.06029865E+01  6.61342903E-01  1.36832218E+01
  14   14   14     Ge   32  --   1.60632660E+02  3.04849927E+01  6.65166949E-01  1.36873497E+01
  15   15   15     Ge   32  --   1.43870120E+02  3.04809067E+01  6.82315239E-01  1.36921578E+01
  16   16   16     Ge   32  --   1.70388288E+02  3.10733658E+01  7.00676296E-01  1.36903810E+01
  17   17   17     Ge   32  --   1.78969319E+02  3.25886174E+01  6.74434908E-01  1.36889181E+01
  18   18   18     Ge   32  --   1.57277175E+02  3.06908794E+01  6.65589132E-01  1.36870607E+01
  19   19   19     Ge   32  --   1.51270404E+02  3.12845849E+01  6.32594055E-01  1.36820905E+01
  20   20   20     Ge   32  --   1.73853297E+02  3.07257812E+01  6.57309292E-01  1.36827566E+01
  21   21   21     Se   34  --   1.97254856E+02  3.31393275E+01 -7.00659401E-01  6.08027381E+00
  22   22   22     Se   34  --   2.34164209E+02  3.33972784E+01 -6.93105093E-01  6.08534342E+00
  23   23   23     Se   34  --   2.22624372E+02  3.32363443E+01 -7.51930987E-01  6.08351518E+00
  24   24   24     Se   34  --   2.08511763E+02  3.36888098E+01 -7.91379786E-01  6.08883033E+00
  25   25   25     Se   34  --   1.88761983E+02  3.39025245E+01 -5.62452915E-01  6.08559210E+00
  26   26   26     Se   34  --   1.70888304E+02  3.48164119E+01 -9.30861295E-01  6.09055746E+00
  27   27   27     Se   34  --   1.70636575E+02  3.30319307E+01 -1.15185545E+00  6.19626085E+00
  28   28   28     Se   34  --   2.36763456E+02  3.30590383E+01 -9.16574782E-01  6.20790174E+00
  29   29   29     Se   34  --   2.07298589E+02  3.36997474E+01 -9.73354411E-01  6.20654495E+00
  30   30   30     Se   34  --   2.62516452E+02  3.58177685E+01 -9.26269177E-01  6.20398298E+00
  31   31   31     Se   34  --   1.91922777E+02  3.36208272E+01 -1.06830944E+00  6.21898480E+00
  32   32   32     Se   34  --   2.07712782E+02  3.43012804E+01 -8.68366227E-01  6.22717823E+00
  33   33   33     Se   34  --   2.05387246E+02  3.33707601E+01 -9.47904556E-01  6.21251267E+00
  34   34   34     Se   34  --   2.43405780E+02  3.34727137E+01 -9.20823931E-01  6.20988185E+00
  35   35   35     Se   34  --   1.85602409E+02  3.27741184E+01 -9.59534379E-01  6.20551567E+00
  36   36   36     Se   34  --   2.04301696E+02  3.31098654E+01 -9.24875750E-01  6.20682400E+00
  37   37   37     Se   34  --   2.27875371E+02  3.48032566E+01 -9.34132062E-01  6.20464674E+00
  38   38   38     Se   34  --   1.94050053E+02  3.28252410E+01 -8.72065152E-01  6.21743585E+00
  39   39   39     Se   34  --   2.25957121E+02  3.28216357E+01 -6.91994839E-01  6.08446021E+00
  40   40   40     Se   34  --   2.08723403E+02  3.64244807E+01 -6.64157491E-01  6.06893303E+00
  41   41   41     Se   34  --   1.75071302E+02  3.30160220E+01 -6.57859680E-01  6.08883317E+00
  42   42   42     Se   34  --   1.94451326E+02  3.26974094E+01 -7.97772696E-01  6.09004204E+00
  43   43   43     Se   34  --   2.64616175E+02  3.30656112E+01 -6.86588107E-01  6.09152952E+00
  44   44   44     Se   34  --   2.54797513E+02  3.29692215E+01 -7.02257437E-01  6.08717604E+00
  45   45   45     Se   34  --   2.26170030E+02  3.31320418E+01 -9.20729054E-01  6.20636420E+00
  46   46   46     Se   34  --   1.60171724E+02  3.70697485E+01 -1.19347844E+00  6.19181164E+00
  47   47   47     Se   34  --   2.40230108E+02  3.42497759E+01 -9.24708947E-01  6.20569112E+00
  48   48   48     Se   34  --   1.89968135E+02  3.37025864E+01 -9.93442771E-01  6.20044064E+00
  49   49   49     Se   34  --   2.59250455E+02  3.28944515E+01 -9.09425600E-01  6.19966927E+00
  50   50   50     Se   34  --   2.44718415E+02  3.29912817E+01 -9.18020398E-01  6.19914973E+00
  51   51   51     Se   34  --   2.31272181E+02  3.29695664E+01 -9.21029713E-01  6.20737480E+00
  52   52   52     Se   34  --   1.80544237E+02  3.50043222E+01 -9.53909290E-01  6.19868468E+00
  53   53   53     Se   34  --   2.58223959E+02  3.30545696E+01 -9.09355779E-01  6.21122680E+00
  54   54   54     Se   34  --   2.37504421E+02  3.47503274E+01 -9.42284435E-01  6.21485050E+00
  55   55   55     Se   34  --   2.07296904E+02  3.32470059E+01 -8.92526202E-01  6.22478082E+00
  56   56   56     Se   34  --   2.43986374E+02  3.59648761E+01 -9.33110004E-01  6.20508300E+00
  57   57   57     Y    39  --   2.24682577E+02  3.78964942E+01  2.67909072E+00  1.06852534E+01
  58   58   58     Y    39  --   2.14671623E+02  3.73518408E+01  2.68553373E+00  1.06835605E+01
  59   59   59     Y    39  --   1.96632247E+02  3.74110159E+01  2.71079645E+00  1.06980202E+01
  60   60   60     Y    39  --   2.07496008E+02  4.10712017E+01  2.69559456E+00  1.06826559E+01
  61   61   61     La   57  --   2.78422500E+02  5.55064810E+01  3.00931848E+00  1.07560141E+01
  62   62   62     La   57  --   3.49610828E+02  5.48552564E+01  3.45984430E+00  1.06119787E+01
  63   63   63     La   57  --   2.64910736E+02  5.60333721E+01  3.00020028E+00  1.07537407E+01
  64   64   64     La   57  --   2.84189401E+02  5.48829771E+01  3.01289117E+00  1.07851627E+01
------------------------------------------------------------------------------------------------
  Sum                            1.34635354E+04  2.04294988E+03 -6.81096513E-10  5.12000001E+02
```

critic2 took 74.5 s, reading the grids included, with 16 threads (AMD EPYC).

| Element | Valence | Mean N | Hirshfeld charge (e) | Bader charge (e) |
| --- | --- | --- | --- | --- |
| Li | 3 | 2.808 | +0.192 | +0.907 |
| La | 11 | 10.727 | +0.273 | +1.867 |
| Y | 11 | 10.687 | +0.313 | +1.933 |
| Ge | 14 | 13.689 | +0.311 | +0.973 |
| Se | 6 | 6.167 | -0.167 | -0.756 |
| Cl | 7 | 7.209 | -0.209 | -0.824 |

The nominal charges are oxidation states that were assumed with the composition, and not calculated, so they need not be this structure's. Against them the mean Bader charges are Li +0.91 for +1 (91%), La +1.87 for +3 (62%), Y +1.93 for +3 (64%), Ge +0.97 for +4 (24%), Se -0.76 for -2 (38%) and Cl -0.82 for -1 (82%).

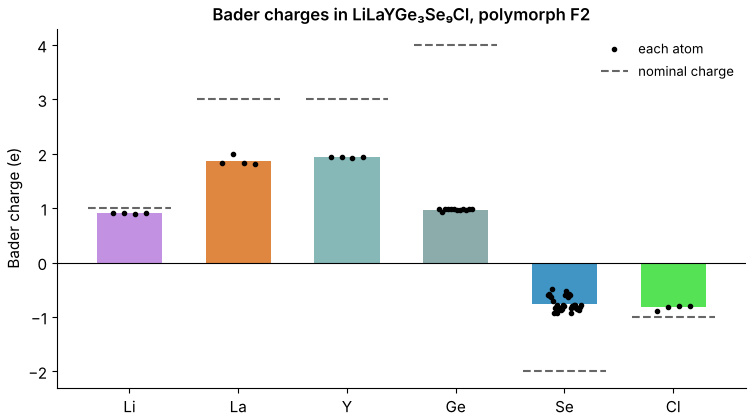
Ordering F2-1 (P1). The Bader charge of each atom (dots) and each element's mean (bars), with the assumed nominal charges (dashed).

Neighbours are pairs with no third atom in the sphere that they span, and within 1.2 times either atom's nearest distance, with each distance scaled by the two covalent radii. A contact with under a fifth of the density of the densest one between the same elements is left out, as is one whose line dips twice. Along each pair's straight line the density of all electrons was interpolated, and its least value found. That lies close to the bond critical point of an unbent bond. It is low where closed shells touch, and higher where electrons are shared. Its place divides the distance into two radii.

| Pair | Distance (Å) | In the cell | Least density (e/Å³) | First radius (Å) | Second radius (Å) |
| --- | --- | --- | --- | --- | --- |
| Ge6–Se12 | 2.280 | 1 | 0.684 | 1.07 | 1.21 |
| Ge3–Se18 | 2.283 | 1 | 0.681 | 1.07 | 1.21 |
| Ge10–Se35 | 2.288 | 1 | 0.676 | 1.08 | 1.21 |
| Ge11–Se11 | 2.306 | 1 | 0.660 | 1.08 | 1.22 |
| Ge5–Se29 | 2.307 | 1 | 0.661 | 1.08 | 1.22 |
| Ge12–Se30 | 2.308 | 1 | 0.659 | 1.08 | 1.22 |
| Ge4–Se17 | 2.312 | 1 | 0.653 | 1.09 | 1.23 |
| Ge9–Se36 | 2.312 | 1 | 0.653 | 1.09 | 1.23 |
| Ge1–Se10 | 2.313 | 1 | 0.657 | 1.09 | 1.23 |
| Ge8–Se27 | 2.314 | 1 | 0.655 | 1.09 | 1.23 |
| Ge2–Se9 | 2.315 | 1 | 0.650 | 1.09 | 1.23 |
| Ge7–Se28 | 2.315 | 1 | 0.651 | 1.09 | 1.23 |
| Ge11–Se32 | 2.318 | 1 | 0.653 | 1.09 | 1.23 |
| Ge3–Se15 | 2.329 | 1 | 0.642 | 1.07 | 1.26 |
| Ge10–Se16 | 2.329 | 1 | 0.642 | 1.07 | 1.26 |
| Ge12–Se31 | 2.330 | 1 | 0.640 | 1.10 | 1.23 |
| Ge5–Se14 | 2.331 | 1 | 0.639 | 1.10 | 1.24 |
| Ge6–Se13 | 2.332 | 1 | 0.639 | 1.10 | 1.24 |
| Ge4–Se34 | 2.336 | 1 | 0.634 | 1.07 | 1.26 |
| Ge9–Se33 | 2.336 | 1 | 0.635 | 1.10 | 1.24 |
| Ge1–Se8 | 2.338 | 1 | 0.627 | 1.08 | 1.26 |
| Ge8–Se25 | 2.341 | 1 | 0.624 | 1.08 | 1.26 |
| Ge2–Se7 | 2.374 | 1 | 0.592 | 1.09 | 1.28 |
| Ge7–Se26 | 2.380 | 1 | 0.587 | 1.09 | 1.29 |
| Ge2–Se5 | 2.413 | 1 | 0.569 | 1.11 | 1.30 |
| Ge7–Se5 | 2.424 | 1 | 0.556 | 1.12 | 1.31 |
| Ge2–Se2 | 2.425 | 1 | 0.551 | 1.12 | 1.31 |
| Ge7–Se20 | 2.425 | 1 | 0.553 | 1.12 | 1.31 |
| Ge11–Se21 | 2.428 | 1 | 0.551 | 1.12 | 1.31 |
| Ge6–Se21 | 2.436 | 1 | 0.544 | 1.10 | 1.34 |
| Ge4–Se1 | 2.442 | 1 | 0.538 | 1.12 | 1.32 |
| Ge9–Se19 | 2.449 | 1 | 0.532 | 1.13 | 1.32 |
| Ge4–Se24 | 2.451 | 1 | 0.530 | 1.13 | 1.32 |
| Ge10–Se19 | 2.452 | 1 | 0.529 | 1.13 | 1.32 |
| Ge1–Se23 | 2.453 | 1 | 0.528 | 1.13 | 1.32 |
| Ge5–Se4 | 2.455 | 1 | 0.526 | 1.10 | 1.35 |
| Ge12–Se3 | 2.455 | 1 | 0.527 | 1.13 | 1.33 |
| Ge3–Se1 | 2.456 | 1 | 0.525 | 1.13 | 1.33 |
| Ge9–Se24 | 2.456 | 1 | 0.526 | 1.13 | 1.33 |
| Ge8–Se23 | 2.458 | 1 | 0.524 | 1.13 | 1.33 |
| Ge3–Se6 | 2.460 | 1 | 0.519 | 1.11 | 1.35 |
| Ge11–Se22 | 2.460 | 1 | 0.520 | 1.11 | 1.35 |
| Ge5–Se3 | 2.462 | 1 | 0.520 | 1.11 | 1.35 |
| Ge8–Se20 | 2.465 | 1 | 0.520 | 1.13 | 1.33 |
| Ge1–Se2 | 2.466 | 1 | 0.517 | 1.11 | 1.36 |
| Ge12–Se22 | 2.467 | 1 | 0.515 | 1.11 | 1.36 |
| Ge6–Se4 | 2.476 | 1 | 0.506 | 1.11 | 1.36 |
| Ge10–Se6 | 2.500 | 1 | 0.483 | 1.12 | 1.38 |
| La2–Cl3 | 2.789 | 1 | 0.315 | 1.39 | 1.39 |
| La2–Cl2 | 2.808 | 1 | 0.302 | 1.40 | 1.40 |
| La2–Cl4 | 2.809 | 1 | 0.302 | 1.40 | 1.40 |
| Y4–Se15 | 2.880 | 1 | 0.267 | 1.32 | 1.56 |
| Y2–Se33 | 2.885 | 1 | 0.265 | 1.33 | 1.56 |
| Y4–Se34 | 2.885 | 1 | 0.264 | 1.33 | 1.56 |
| Y2–Se16 | 2.888 | 1 | 0.263 | 1.33 | 1.56 |
| Y3–Se32 | 2.902 | 1 | 0.257 | 1.33 | 1.57 |
| Y1–Se33 | 2.903 | 1 | 0.255 | 1.34 | 1.57 |
| Y1–Se34 | 2.903 | 1 | 0.255 | 1.34 | 1.57 |
| Y3–Se16 | 2.904 | 1 | 0.252 | 1.34 | 1.57 |
| Y4–Se32 | 2.904 | 1 | 0.253 | 1.34 | 1.57 |
| Y3–Se15 | 2.911 | 1 | 0.247 | 1.34 | 1.57 |
| Y3–Se13 | 2.913 | 1 | 0.252 | 1.34 | 1.57 |
| Y4–Se25 | 2.913 | 1 | 0.246 | 1.34 | 1.57 |
| Y4–Se31 | 2.913 | 1 | 0.249 | 1.34 | 1.57 |
| Y1–Se14 | 2.914 | 1 | 0.248 | 1.34 | 1.57 |
| Y2–Se14 | 2.917 | 1 | 0.248 | 1.34 | 1.58 |
| Y1–Se31 | 2.922 | 1 | 0.244 | 1.34 | 1.58 |
| Y1–Se8 | 2.928 | 1 | 0.239 | 1.35 | 1.58 |
| Y2–Se13 | 2.932 | 1 | 0.241 | 1.35 | 1.58 |
| Y2–Se8 | 2.933 | 1 | 0.236 | 1.35 | 1.58 |
| Y4–Se26 | 2.941 | 1 | 0.214 | 1.35 | 1.59 |
| Y1–Se25 | 2.943 | 1 | 0.232 | 1.35 | 1.59 |
| Y2–Se7 | 2.967 | 1 | 0.204 | 1.36 | 1.60 |
| Y3–Se26 | 2.972 | 1 | 0.217 | 1.37 | 1.60 |
| Y3–Se7 | 2.994 | 1 | 0.209 | 1.38 | 1.62 |
| Y3–Se21 | 3.176 | 1 | 0.146 | 1.43 | 1.75 |
| Y2–Se19 | 3.234 | 1 | 0.131 | 1.46 | 1.78 |
| Y4–Se1 | 3.235 | 1 | 0.130 | 1.46 | 1.78 |
| Y1–Se24 | 3.259 | 1 | 0.124 | 1.47 | 1.79 |
| Y3–Se6 | 3.413 | 1 | 0.088 | 1.50 | 1.91 |
| Y2–Se4 | 3.631 | 1 | 0.053 | 1.60 | 2.03 |
| La3–Se18 | 2.994 | 1 | 0.273 | 1.47 | 1.53 |
| La1–Se12 | 2.997 | 1 | 0.276 | 1.47 | 1.53 |
| La4–Se10 | 3.038 | 1 | 0.253 | 1.49 | 1.55 |
| La4–Se29 | 3.043 | 1 | 0.252 | 1.49 | 1.55 |
| La4–Se27 | 3.048 | 1 | 0.248 | 1.49 | 1.55 |
| La1–Se35 | 3.049 | 1 | 0.245 | 1.49 | 1.55 |
| La3–Se28 | 3.061 | 1 | 0.227 | 1.50 | 1.56 |
| La4–Se30 | 3.062 | 1 | 0.243 | 1.50 | 1.56 |
| La4–Se36 | 3.067 | 1 | 0.237 | 1.50 | 1.56 |
| La4–Se17 | 3.069 | 1 | 0.236 | 1.50 | 1.57 |
| La3–Se27 | 3.075 | 1 | 0.238 | 1.51 | 1.57 |
| La1–Se10 | 3.086 | 1 | 0.232 | 1.51 | 1.57 |
| La3–Se11 | 3.088 | 1 | 0.223 | 1.51 | 1.57 |
| La1–Se9 | 3.094 | 1 | 0.211 | 1.52 | 1.58 |
| La3–Se30 | 3.096 | 1 | 0.229 | 1.52 | 1.58 |
| La1–Se29 | 3.113 | 1 | 0.222 | 1.53 | 1.59 |
| La3–Se17 | 3.128 | 1 | 0.212 | 1.53 | 1.60 |
| La2–Se26 | 3.129 | 1 | 0.201 | 1.53 | 1.60 |
| La1–Se36 | 3.143 | 1 | 0.205 | 1.54 | 1.60 |
| La2–Se9 | 3.148 | 1 | 0.197 | 1.54 | 1.61 |
| La2–Se28 | 3.170 | 1 | 0.188 | 1.55 | 1.62 |
| La2–Se7 | 3.206 | 1 | 0.173 | 1.57 | 1.64 |
| La3–Se22 | 3.336 | 1 | 0.140 | 1.60 | 1.73 |
| La1–Se2 | 3.358 | 1 | 0.137 | 1.61 | 1.75 |
| La1–Se4 | 3.381 | 1 | 0.126 | 1.62 | 1.76 |
| La4–Se23 | 3.386 | 1 | 0.129 | 1.63 | 1.76 |
| La4–Se3 | 3.395 | 1 | 0.123 | 1.63 | 1.77 |
| La3–Se20 | 3.437 | 1 | 0.117 | 1.65 | 1.79 |
| Li1–Cl1 | 2.275 | 1 | 0.164 | 0.77 | 1.50 |
| Li4–Cl1 | 2.302 | 1 | 0.154 | 0.78 | 1.52 |
| Li2–Cl1 | 2.348 | 1 | 0.137 | 0.80 | 1.55 |
| Li1–Cl4 | 2.352 | 1 | 0.133 | 0.80 | 1.55 |
| Li4–Cl2 | 2.352 | 1 | 0.132 | 0.80 | 1.55 |
| Li1–Cl2 | 2.363 | 1 | 0.129 | 0.80 | 1.56 |
| Li4–Cl3 | 2.375 | 1 | 0.126 | 0.81 | 1.57 |
| Li2–Cl4 | 2.415 | 1 | 0.113 | 0.80 | 1.62 |
| Li2–Cl3 | 2.511 | 1 | 0.090 | 0.83 | 1.68 |
| Li3–Se12 | 2.639 | 1 | 0.096 | 0.84 | 1.79 |
| Li2–Se11 | 2.679 | 1 | 0.083 | 0.86 | 1.82 |
| Li3–Se18 | 2.699 | 1 | 0.090 | 0.86 | 1.84 |
| Li3–Se11 | 2.701 | 1 | 0.085 | 0.86 | 1.84 |
| Li3–Se35 | 2.711 | 1 | 0.087 | 0.87 | 1.84 |
| Li3–Se6 | 3.126 | 1 | 0.034 | 1.00 | 2.13 |
| La2–Ge2 | 3.729 | 1 | 0.075 | 1.79 | 1.94 |
| La2–Ge7 | 3.750 | 1 | 0.075 | 1.80 | 1.95 |
| Y1–Y4 | 3.807 | 1 | 0.073 | 1.90 | 1.90 |
| Y1–Y2 | 3.817 | 1 | 0.074 | 1.91 | 1.91 |
| Y2–Y3 | 3.851 | 1 | 0.072 | 1.93 | 1.93 |
| Y3–Y4 | 3.877 | 1 | 0.074 | 1.94 | 1.94 |
| La3–La4 | 4.035 | 1 | 0.057 | 2.02 | 2.02 |
| La1–La4 | 4.049 | 1 | 0.056 | 2.02 | 2.02 |
| Li3–La3 | 3.792 | 1 | 0.047 | 1.06 | 2.73 |
| Li3–La1 | 3.857 | 1 | 0.051 | 1.04 | 2.82 |

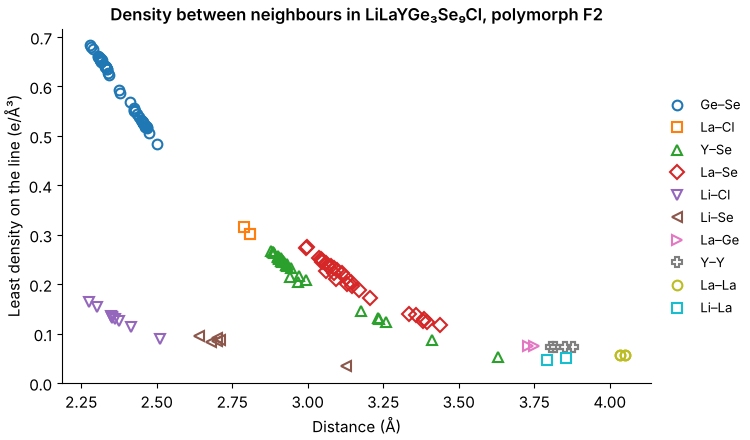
Ordering F2-1 (P1). The least electron density on the straight line between each pair of neighbours, against their distance.

This is the density in e/Å³ along the densest contact of each pair of elements, against the share of the way from the first atom to the second.

| Share | Ge–Se, 2.28 Å | La–Cl, 2.79 Å | Y–Se, 2.88 Å | La–Se, 3.00 Å | Li–Cl, 2.27 Å | Li–Se, 2.64 Å | La–Ge, 3.75 Å | Y–Y, 3.82 Å | La–La, 4.04 Å | Li–La, 3.86 Å |
| --- | --- | --- | --- | --- | --- | --- | --- | --- | --- | --- |
| 0.15 | 32.6 | 22.5 | 8.37 | 16.4 | 2.49 | 1.48 | 5.74 | 3.86 | 4.27 | 0.283 |
| 0.20 | 10.5 | 5.96 | 3.84 | 4.4 | 0.854 | 0.445 | 2.17 | 1.71 | 1.75 | 0.0775 |
| 0.25 | 3.5 | 2.65 | 2.16 | 2.18 | 0.338 | 0.164 | 1.07 | 0.635 | 0.779 | 0.052 |
| 0.30 | 1.5 | 1.57 | 1.1 | 1.27 | 0.185 | 0.0996 | 0.487 | 0.237 | 0.319 | 0.0521 |
| 0.35 | 0.913 | 0.931 | 0.562 | 0.725 | 0.166 | 0.102 | 0.216 | 0.115 | 0.139 | 0.0551 |
| 0.40 | 0.733 | 0.557 | 0.336 | 0.431 | 0.205 | 0.131 | 0.112 | 0.0823 | 0.0784 | 0.0575 |
| 0.45 | 0.69 | 0.37 | 0.269 | 0.303 | 0.282 | 0.18 | 0.0791 | 0.075 | 0.0603 | 0.059 |
| 0.50 | 0.695 | 0.315 | 0.283 | 0.277 | 0.402 | 0.253 | 0.0768 | 0.0739 | 0.0566 | 0.0613 |
| 0.55 | 0.753 | 0.355 | 0.351 | 0.318 | 0.58 | 0.36 | 0.0909 | 0.0752 | 0.0607 | 0.0693 |
| 0.60 | 0.861 | 0.481 | 0.468 | 0.415 | 0.834 | 0.516 | 0.12 | 0.0828 | 0.0795 | 0.0967 |
| 0.65 | 1.04 | 0.711 | 0.647 | 0.578 | 1.17 | 0.737 | 0.17 | 0.116 | 0.141 | 0.181 |
| 0.70 | 1.47 | 1.07 | 0.907 | 0.824 | 1.58 | 1.06 | 0.256 | 0.238 | 0.325 | 0.412 |
| 0.75 | 2.9 | 1.55 | 1.35 | 1.22 | 1.98 | 1.73 | 0.424 | 0.636 | 0.79 | 0.946 |
| 0.80 | 8.83 | 2.03 | 2.87 | 2.43 | 2.71 | 4.29 | 0.923 | 1.72 | 1.76 | 1.99 |
| 0.85 | 32.1 | 3.44 | 11.6 | 9.51 | 8.22 | 17.4 | 3.72 | 3.86 | 4.28 | 5.11 |

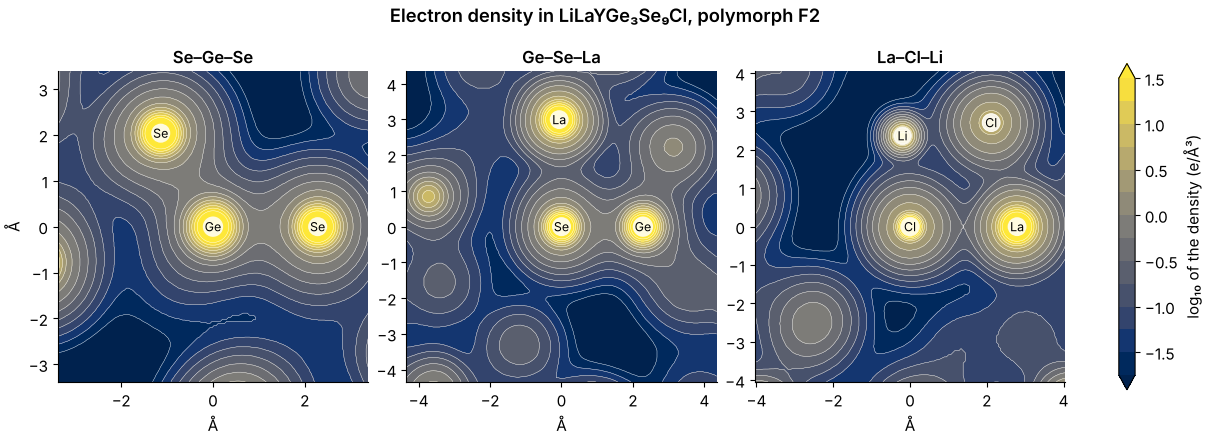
Ordering F2-1 (P1). The density of all electrons in planes through Se–Ge–Se, Ge–Se–La and La–Cl–Li, with contours a quarter of a decade apart. Atoms within 0.35 Å of a plane are labelled.

The electron localisation function, ELF, is near 1 where electrons pair, 0.5 in a uniform gas, and near 0 between closed shells. It was found from the smooth valence orbitals on a grid of 80×80×96 points, so it is only qualitative near a nucleus, and means nothing inside the cores. These are its values along the same lines.

| Share | Ge–Se | La–Cl | Y–Se | La–Se | Li–Cl | Li–Se | La–Ge | Y–Y | La–La | Li–La |
| --- | --- | --- | --- | --- | --- | --- | --- | --- | --- | --- |
| 0.25 | 0.16 | 0.88 | 0.68 | 0.88 | 0.18 | 0.04 | 0.85 | 0.44 | 0.77 | 0.02 |
| 0.30 | 0.29 | 0.87 | 0.59 | 0.85 | 0.02 | 0.02 | 0.66 | 0.15 | 0.42 | 0.07 |
| 0.35 | 0.39 | 0.77 | 0.40 | 0.71 | 0.06 | 0.09 | 0.27 | 0.04 | 0.11 | 0.10 |
| 0.40 | 0.51 | 0.52 | 0.22 | 0.43 | 0.31 | 0.45 | 0.07 | 0.04 | 0.04 | 0.10 |
| 0.45 | 0.65 | 0.26 | 0.21 | 0.27 | 0.65 | 0.77 | 0.04 | 0.06 | 0.04 | 0.09 |
| 0.50 | 0.75 | 0.22 | 0.45 | 0.33 | 0.81 | 0.85 | 0.06 | 0.08 | 0.04 | 0.07 |
| 0.55 | 0.78 | 0.40 | 0.74 | 0.58 | 0.86 | 0.89 | 0.10 | 0.07 | 0.04 | 0.04 |
| 0.60 | 0.78 | 0.68 | 0.86 | 0.79 | 0.88 | 0.90 | 0.18 | 0.04 | 0.04 | 0.06 |
| 0.65 | 0.75 | 0.82 | 0.89 | 0.87 | 0.88 | 0.91 | 0.27 | 0.04 | 0.11 | 0.17 |
| 0.70 | 0.70 | 0.86 | 0.90 | 0.89 | 0.87 | 0.90 | 0.33 | 0.14 | 0.44 | 0.54 |
| 0.75 | 0.62 | 0.86 | 0.88 | 0.88 | 0.82 | 0.88 | 0.29 | 0.44 | 0.78 | 0.81 |

| Pair | Mean ELF where the density is least |
| --- | --- |
| Ge–Se | 0.69 |
| La–Cl | 0.21 |
| Y–Se | 0.20 |
| La–Se | 0.22 |
| Li–Cl | 0.03 |
| Li–Se | 0.02 |
| La–Ge | 0.05 |
| Y–Y | 0.08 |
| La–La | 0.04 |
| Li–La | 0.04 |

Its maxima above 0.6 that lie over 0.45 Å from every nucleus mark bonding pairs, lone pairs, or the closed outer shell of an anion or a cation. One this close to a heavy atom can lie inside its core. In a void with almost no density the function is unreliable. Those over 0.5 Å beyond the nearest atom's covalent radius aren't listed. This is the highest beside each site.

| Nearest site | ELF | Fractional position | Distance (Å) | Next nearest | Its distance (Å) |
| --- | --- | --- | --- | --- | --- |
| Se20 | 0.94 | 0.638 0.025 0.812 | 0.88 | Ge7 | 2.80 |
| Se21 | 0.94 | 0.400 0.638 0.562 | 0.85 | Ge6 | 2.78 |
| Se23 | 0.94 | 0.638 0.025 0.062 | 0.91 | Ge8 | 2.90 |
| Se5 | 0.94 | 0.600 0.062 0.552 | 0.82 | Ge2 | 2.67 |
| Se2 | 0.94 | 0.650 0.012 0.312 | 0.93 | Ge1 | 2.94 |
| Se24 | 0.94 | 0.975 0.362 0.062 | 0.83 | Ge4 | 2.83 |
| Se19 | 0.94 | 0.988 0.350 0.312 | 0.83 | Ge9 | 2.86 |
| Se1 | 0.94 | 0.975 0.362 0.823 | 0.85 | Ge4 | 2.78 |
| Se3 | 0.93 | 0.338 0.612 0.062 | 0.89 | Ge12 | 2.91 |
| Se25 | 0.93 | 0.238 0.150 0.938 | 0.84 | Ge8 | 2.66 |
| Se8 | 0.93 | 0.225 0.162 0.198 | 0.89 | Ge1 | 2.77 |
| Se22 | 0.93 | 0.350 0.600 0.812 | 0.82 | Ge12 | 2.83 |
| Se33 | 0.93 | 0.162 0.625 0.188 | 0.88 | Ge9 | 2.76 |
| Se16 | 0.93 | 0.162 0.625 0.438 | 0.86 | Ge10 | 2.74 |
| Se6 | 0.93 | 0.975 0.362 0.573 | 0.86 | Li3 | 2.78 |
| Se31 | 0.93 | 0.600 0.212 0.938 | 0.94 | Ge12 | 2.77 |
| Se14 | 0.93 | 0.600 0.212 0.188 | 0.94 | Ge5 | 2.77 |
| Se36 | 0.93 | 0.850 0.762 0.198 | 0.90 | Ge9 | 2.64 |
| Se17 | 0.93 | 0.850 0.762 0.927 | 0.88 | Ge4 | 2.66 |
| Se34 | 0.93 | 0.162 0.625 0.938 | 0.88 | Ge4 | 2.75 |
| Se4 | 0.93 | 0.338 0.600 0.323 | 0.88 | Se16 | 2.87 |
| Se15 | 0.93 | 0.162 0.625 0.698 | 0.89 | Ge3 | 2.75 |
| Se13 | 0.93 | 0.600 0.212 0.427 | 0.85 | Ge6 | 2.70 |
| Se27 | 0.92 | 0.362 0.850 0.938 | 0.88 | Ge8 | 2.69 |
| Se35 | 0.92 | 0.850 0.762 0.458 | 0.91 | Ge10 | 2.66 |
| Se32 | 0.92 | 0.588 0.212 0.708 | 0.81 | Ge11 | 2.73 |
| Se10 | 0.92 | 0.362 0.850 0.198 | 0.83 | Ge1 | 2.67 |
| Se30 | 0.92 | 0.788 0.375 0.927 | 0.88 | Ge12 | 2.74 |
| Se18 | 0.92 | 0.850 0.762 0.677 | 0.90 | Ge3 | 2.67 |
| Se29 | 0.92 | 0.788 0.375 0.198 | 0.92 | Ge5 | 2.75 |
| Se12 | 0.92 | 0.788 0.375 0.417 | 0.89 | Ge6 | 2.71 |
| Se11 | 0.92 | 0.788 0.350 0.677 | 0.88 | Li2 | 1.80 |
| Se7 | 0.92 | 0.225 0.162 0.438 | 0.90 | La2 | 2.72 |
| Se9 | 0.92 | 0.362 0.862 0.396 | 0.92 | Ge2 | 2.65 |
| Se28 | 0.92 | 0.475 0.788 0.635 | 0.86 | Ge7 | 2.67 |
| La4 | 0.92 | 0.600 0.650 0.062 | 0.78 | Se3 | 2.62 |
| Se26 | 0.91 | 0.250 0.150 0.667 | 0.87 | La2 | 2.33 |
| La3 | 0.91 | 0.638 0.738 0.802 | 0.80 | Se20 | 2.64 |
| La2 | 0.91 | 0.162 0.100 0.573 | 0.78 | Cl3 | 2.51 |
| La1 | 0.91 | 0.588 0.650 0.323 | 0.83 | Se4 | 2.55 |
| Cl4 | 0.90 | 0.075 0.112 0.771 | 0.76 | Li1 | 2.85 |
| Cl2 | 0.90 | 0.188 0.762 0.573 | 0.78 | Se21 | 2.62 |
| Cl3 | 0.90 | 0.938 0.188 0.469 | 0.79 | Li2 | 2.89 |
| Cl1 | 0.90 | 0.775 0.012 0.688 | 0.78 | Li1 | 2.80 |
| Y2 | 0.77 | 0.338 0.388 0.312 | 0.64 | Se14 | 2.72 |
| Y4 | 0.76 | 0.338 0.388 0.812 | 0.68 | Se15 | 2.66 |
| Y3 | 0.76 | 0.350 0.388 0.562 | 0.62 | Se21 | 2.57 |
| Y1 | 0.76 | 0.325 0.388 0.062 | 0.60 | Se34 | 2.63 |

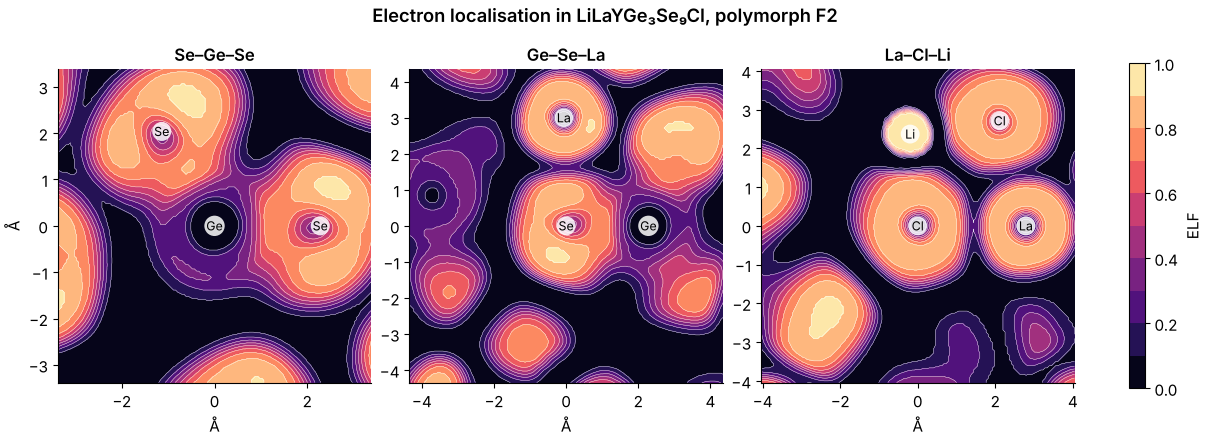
Ordering F2-1 (P1). The electron localisation function of the valence electrons in planes through Se–Ge–Se, Ge–Se–La and La–Cl–Li. Atoms within 0.35 Å of a plane are labelled, and values inside their cores mean nothing. Any specks or ragged edges where the density is low are numerical noise.

VASP averages an electron's electrostatic energy in the smooth density over a small sphere round each nucleus. Between atoms of one element, a lower energy tends to bind the core electrons more tightly. It isn't a core level, which also feels exchange and correlation, and the true shape of the atom's own shells inside its sphere. So calculated core levels can split by more or less. These are VASP's values in eV, with the atoms in order of atomic number.

```
 average (electrostatic) potential at core
       1 -44.4716       2 -44.1698       3 -44.2933       4 -44.5097       5-151.5040
       6-152.1377       7-152.0651       8-152.0290       9 -38.8987      10 -38.8860
      11 -38.8477      12 -38.9125      13 -38.9030      14 -38.7817      15 -38.9658
      16 -38.8894      17 -38.8982      18 -38.8670      19 -38.8694      20 -38.9335
      21 -61.2924      22 -61.3354      23 -61.2599      24 -61.2308      25 -61.1175
      26 -61.2541      27 -60.8690      28 -60.6143      29 -60.4533      30 -60.3990
      31 -60.4595      32 -60.2079      33 -60.4951      34 -60.5754      35 -60.5489
      36 -60.5365      37 -60.5022      38 -60.2850      39 -61.2846      40 -61.3354
      41 -61.1727      42 -61.2966      43 -61.2349      44 -61.2912      45 -60.6112
      46 -60.8785      47 -60.4091      48 -60.4749      49 -60.4300      50 -60.4575
      51 -60.5948      52 -60.5207      53 -60.5299      54 -60.5564      55 -60.3114
      56 -60.4708      57 -43.4638      58 -43.5163      59 -43.4146      60 -43.4893
      61-136.7303      62-137.3228      63-136.7807      64-136.5692
```

| Site | Energy at the core (eV) | Below the element's mean (eV) | Madelung potential of the Bader charges (V) | Of the nominal charges (V) |
| --- | --- | --- | --- | --- |
| Li1 | -44.472 | +0.11 | -9.22 | -13.97 |
| Li2 | -44.170 | -0.19 | -9.03 | -12.99 |
| Li3 | -44.293 | -0.07 | -6.34 | -8.47 |
| Li4 | -44.510 | +0.15 | -9.22 | -14.19 |
| La1 | -136.730 | -0.12 | -10.54 | -18.12 |
| La2 | -137.323 | +0.47 | -13.46 | -21.55 |
| La3 | -136.781 | -0.07 | -10.52 | -17.96 |
| La4 | -136.569 | -0.28 | -10.05 | -17.32 |
| Y1 | -43.464 | -0.01 | -11.24 | -18.53 |
| Y2 | -43.516 | +0.05 | -11.35 | -18.54 |
| Y3 | -43.415 | -0.06 | -11.23 | -18.42 |
| Y4 | -43.489 | +0.02 | -11.37 | -18.56 |
| Ge1 | -38.899 | +0.01 | -8.14 | -29.94 |
| Ge2 | -38.886 | 0.00 | -7.36 | -29.23 |
| Ge3 | -38.848 | -0.04 | -7.99 | -29.61 |
| Ge4 | -38.913 | +0.02 | -7.89 | -29.21 |
| Ge5 | -38.903 | +0.02 | -7.74 | -28.52 |
| Ge6 | -38.782 | -0.11 | -8.01 | -29.23 |
| Ge7 | -38.966 | +0.08 | -7.74 | -29.67 |
| Ge8 | -38.889 | 0.00 | -8.12 | -30.01 |
| Ge9 | -38.898 | +0.01 | -8.01 | -29.48 |
| Ge10 | -38.867 | -0.02 | -8.12 | -29.95 |
| Ge11 | -38.869 | -0.02 | -7.92 | -28.96 |
| Ge12 | -38.934 | +0.05 | -7.71 | -28.44 |
| Se1 | -61.292 | +0.53 | +5.72 | +20.64 |
| Se2 | -61.335 | +0.58 | +5.27 | +19.91 |
| Se3 | -61.260 | +0.50 | +5.89 | +20.70 |
| Se4 | -61.231 | +0.47 | +6.11 | +20.54 |
| Se5 | -61.117 | +0.36 | +4.08 | +18.76 |
| Se6 | -61.254 | +0.50 | +7.06 | +21.04 |
| Se7 | -60.869 | +0.11 | +10.41 | +22.48 |
| Se8 | -60.614 | -0.14 | +8.44 | +20.32 |
| Se9 | -60.453 | -0.30 | +7.75 | +19.44 |
| Se10 | -60.399 | -0.36 | +7.56 | +19.77 |
| Se11 | -60.459 | -0.30 | +9.08 | +20.78 |
| Se12 | -60.208 | -0.55 | +7.66 | +20.09 |
| Se13 | -60.495 | -0.26 | +9.04 | +21.77 |
| Se14 | -60.575 | -0.18 | +8.93 | +22.13 |
| Se15 | -60.549 | -0.21 | +8.96 | +20.72 |
| Se16 | -60.536 | -0.22 | +8.62 | +20.34 |
| Se17 | -60.502 | -0.26 | +7.71 | +20.19 |
| Se18 | -60.285 | -0.47 | +7.36 | +18.80 |
| Se19 | -61.285 | +0.53 | +5.57 | +20.32 |
| Se20 | -61.335 | +0.58 | +4.59 | +19.35 |
| Se21 | -61.173 | +0.41 | +5.49 | +20.15 |
| Se22 | -61.297 | +0.54 | +6.24 | +20.79 |
| Se23 | -61.235 | +0.48 | +5.32 | +20.03 |
| Se24 | -61.291 | +0.53 | +5.75 | +20.48 |
| Se25 | -60.611 | -0.15 | +8.39 | +20.24 |
| Se26 | -60.879 | +0.12 | +10.48 | +22.68 |
| Se27 | -60.409 | -0.35 | +7.64 | +19.81 |
| Se28 | -60.475 | -0.28 | +7.99 | +19.80 |
| Se29 | -60.430 | -0.33 | +7.91 | +21.52 |
| Se30 | -60.458 | -0.30 | +7.98 | +21.60 |
| Se31 | -60.595 | -0.16 | +8.92 | +22.15 |
| Se32 | -60.521 | -0.24 | +8.96 | +22.02 |
| Se33 | -60.530 | -0.23 | +8.81 | +20.90 |
| Se34 | -60.556 | -0.20 | +9.01 | +21.18 |
| Se35 | -60.311 | -0.45 | +7.36 | +18.39 |
| Se36 | -60.471 | -0.29 | +7.56 | +19.98 |
| Cl1 | -151.504 | -0.43 | +6.43 | +3.22 |
| Cl2 | -152.138 | +0.20 | +6.49 | +4.23 |
| Cl3 | -152.065 | +0.13 | +6.55 | +5.33 |
| Cl4 | -152.029 | +0.10 | +6.62 | +5.24 |

The Madelung potentials are Ewald sums over point charges at the other nuclei. A higher one binds electrons more tightly, but it leaves out the atom's own charge and the shapes of its neighbours, so it need not follow small shifts. Their energy, E = ½ Σ qV, is -4.11 eV per atom with the Bader charges and -26.59 with the nominal ones.

### Means over the orderings

The weights are scaled to add to one: 0.635 and 0.365. The spread is the weighted standard deviation.

| Element | Bader charge (e) | Spread between orderings (e) | Volume (Å³) |
| --- | --- | --- | --- |
| Li | +0.907 | 0.000 | 4.98 |
| La | +1.869 | 0.001 | 21.65 |
| Y | +1.931 | 0.002 | 15.39 |
| Ge | +0.974 | 0.000 | 15.90 |
| Se | -0.756 | 0.000 | 40.31 |
| Cl | -0.824 | 0.000 | 46.84 |

| Pair | Distance (Å) | Least density (e/Å³) | Orderings that have it |
| --- | --- | --- | --- |
| Ge–Se | 2.387 | 0.587 | F2-4 (P1) and F2-1 (P1) |
| La–Cl | 2.801 | 0.307 | F2-4 (P1) and F2-1 (P1) |
| Y–Se | 2.990 | 0.221 | F2-4 (P1) and F2-1 (P1) |
| La–Se | 3.147 | 0.208 | F2-4 (P1) and F2-1 (P1) |
| Li–Cl | 2.366 | 0.131 | F2-4 (P1) and F2-1 (P1) |
| Li–Se | 2.759 | 0.078 | F2-4 (P1) and F2-1 (P1) |
| La–Ge | 3.740 | 0.075 | F2-4 (P1) and F2-1 (P1) |
| Y–Y | 3.830 | 0.074 | F2-4 (P1) and F2-1 (P1) |
| La–Y | 3.937 | 0.065 | F2-4 (P1) |
| Li–La | 3.863 | 0.048 | F2-4 (P1) and F2-1 (P1) |
| La–La | 4.042 | 0.056 | F2-1 (P1) |

## Thermal expansion and heat capacity of polymorph F2

The phonons here are calculated in the learned interatomic potential that was used for the structure search.

A harmonic crystal doesn't expand. A real one does because its frequencies change with strain, so that straining it can lower the phonons' free energy at the cost of some elastic energy. Two routes are taken. The first expands to first order about the static structure, which gives every direction. The second finds the least of the free energy over several volumes, which also gives the bulk modulus against temperature, but it keeps the static shape of the cell at each volume. Neither includes the change of frequency that the phonons' own amplitudes bring.

Polymorph F2 is an ensemble of orderings. The values are for ordering F2-4 (P1, 64 atoms) and ordering F2-1 (P1, 64 atoms), which stand for 63% and 36% of its weight at 300 K, each for itself and for any uncalculated orderings that are assigned to it. Its values are their averages with those weights, scaled to add up to one, at every temperature, and a spread is their weighted standard deviation. Each is a periodic ordering, so disorder within a crystal isn't included.

### Ordering F2-4

The ordering (P1, 64 atoms) was taken from DFT and relaxed again in the learned potential, since phonons need a structure at rest in the forces that are used. Its volume went from 31.237 to 30.516 Å³ per atom, a change of −2.3%, and the furthest that an atom moved within the cell was 0.071 Å. The conventional cell is then a = 12.063, b = 12.101 and c = 15.159 Å, with α = 89.6°, β = 89.9° and γ = 62.0°.

The force constants come from moving each of the 64 atoms of the primitive cell by ±0.02 Å along three axes, in a supercell of 1280 atoms whose shortest repeat is 36.1 Å. On a mesh of 8×8×6 wave vectors, which avoids Γ, the frequencies reach 12.79 THz and average 4.82 THz. The lowest is 0.07 THz, so none is imaginary.

The mesh's modes are spread as follows, per atom of the crystal. Each mode is divided among the elements by their shares of its kinetic energy.

| Frequency (THz) | All | Li | Cl | Ge | Se | Y | La |
| --- | --- | --- | --- | --- | --- | --- | --- |
| 0.00 to 0.43 | 0.0050 | 0.0000 | 0.0003 | 0.0009 | 0.0029 | 0.0004 | 0.0006 |
| 0.43 to 0.85 | 0.0535 | 0.0021 | 0.0132 | 0.0062 | 0.0228 | 0.0033 | 0.0058 |
| 0.85 to 1.28 | 0.1088 | 0.0022 | 0.0120 | 0.0124 | 0.0600 | 0.0084 | 0.0138 |
| 1.28 to 1.71 | 0.1335 | 0.0019 | 0.0083 | 0.0154 | 0.0812 | 0.0114 | 0.0152 |
| 1.71 to 2.13 | 0.2163 | 0.0027 | 0.0119 | 0.0337 | 0.1367 | 0.0109 | 0.0205 |
| 2.13 to 2.56 | 0.2601 | 0.0022 | 0.0082 | 0.0475 | 0.1660 | 0.0139 | 0.0223 |
| 2.56 to 2.98 | 0.1510 | 0.0012 | 0.0029 | 0.0247 | 0.0998 | 0.0101 | 0.0122 |
| 2.98 to 3.41 | 0.1809 | 0.0017 | 0.0125 | 0.0277 | 0.1227 | 0.0072 | 0.0090 |
| 3.41 to 3.84 | 0.2275 | 0.0026 | 0.0142 | 0.0321 | 0.1621 | 0.0060 | 0.0104 |
| 3.84 to 4.26 | 0.1603 | 0.0029 | 0.0160 | 0.0164 | 0.1097 | 0.0050 | 0.0103 |
| 4.26 to 4.69 | 0.1532 | 0.0023 | 0.0051 | 0.0061 | 0.1207 | 0.0046 | 0.0144 |
| 4.69 to 5.12 | 0.1476 | 0.0089 | 0.0116 | 0.0029 | 0.0863 | 0.0123 | 0.0257 |
| 5.12 to 5.54 | 0.1016 | 0.0016 | 0.0014 | 0.0015 | 0.0604 | 0.0266 | 0.0102 |
| 5.54 to 5.97 | 0.1292 | 0.0046 | 0.0127 | 0.0046 | 0.0672 | 0.0345 | 0.0056 |
| 5.97 to 6.40 | 0.1674 | 0.0018 | 0.0181 | 0.0097 | 0.1213 | 0.0121 | 0.0045 |
| 6.40 to 6.82 | 0.0935 | 0.0009 | 0.0054 | 0.0155 | 0.0548 | 0.0152 | 0.0017 |
| 6.82 to 7.25 | 0.0677 | 0.0099 | 0.0084 | 0.0245 | 0.0229 | 0.0010 | 0.0011 |
| 7.25 to 7.67 | 0.0950 | 0.0018 | 0.0088 | 0.0488 | 0.0325 | 0.0014 | 0.0017 |
| 7.67 to 8.10 | 0.0439 | 0.0121 | 0.0007 | 0.0170 | 0.0135 | 0.0003 | 0.0004 |
| 8.10 to 8.53 | 0.1062 | 0.0242 | 0.0038 | 0.0425 | 0.0342 | 0.0011 | 0.0003 |
| 8.53 to 8.95 | 0.0592 | 0.0034 | 0.0004 | 0.0319 | 0.0229 | 0.0004 | 0.0002 |
| 8.95 to 9.38 | 0.1182 | 0.0158 | 0.0017 | 0.0600 | 0.0396 | 0.0007 | 0.0005 |
| 9.38 to 9.81 | 0.0865 | 0.0069 | 0.0009 | 0.0487 | 0.0292 | 0.0005 | 0.0004 |
| 9.81 to 10.23 | 0.0555 | 0.0153 | 0.0020 | 0.0239 | 0.0139 | 0.0001 | 0.0003 |
| 10.23 to 10.66 | 0.0313 | 0.0185 | 0.0019 | 0.0068 | 0.0038 | 0.0000 | 0.0002 |
| 10.66 to 11.09 | 0.0312 | 0.0262 | 0.0033 | 0.0010 | 0.0005 | 0.0000 | 0.0002 |
| 12.36 to 12.79 | 0.0156 | 0.0136 | 0.0019 | 0.0001 | 0.0000 | 0.0000 | 0.0000 |

#### Heat capacity and entropy

With x = hν/kT, a mode adds k·x²eˣ/(eˣ − 1)² to the heat capacity, k[x/(eˣ − 1) − ln(1 − e⁻ˣ)] to the entropy, and hν/2 + kT ln(1 − e⁻ˣ) to the free energy. These are averaged over the mesh, and given per atom. The mean square frequency is 30.68 THz², which corresponds to a Debye temperature of (h/k)·√(5⟨ν²⟩/3) = 343 K.

| T (K) | Free energy (meV) | Energy (meV) | Entropy (k) | Cv (k) | Cv (J/(g K)) |
| --- | --- | --- | --- | --- | --- |
| 0 | 29.93 | 29.93 | 0.0000 | 0.0000 | 0.0000 |
| 30 | 29.71 | 30.40 | 0.2650 | 0.5292 | 0.0587 |
| 40 | 29.41 | 30.97 | 0.4554 | 0.8050 | 0.0893 |
| 50 | 28.92 | 31.78 | 0.6629 | 1.0607 | 0.1177 |
| 75 | 26.92 | 34.66 | 1.1977 | 1.5855 | 0.1759 |
| 100 | 23.78 | 38.50 | 1.7083 | 1.9603 | 0.2175 |
| 125 | 19.59 | 43.02 | 2.1756 | 2.2212 | 0.2465 |
| 150 | 14.44 | 48.02 | 2.5976 | 2.4032 | 0.2667 |
| 200 | 1.63 | 58.90 | 3.3228 | 2.6253 | 0.2913 |
| 250 | −14.01 | 70.50 | 3.9229 | 2.7464 | 0.3048 |
| 300 | −32.04 | 82.50 | 4.4305 | 2.8182 | 0.3127 |
| 350 | −52.09 | 94.75 | 4.8686 | 2.8637 | 0.3178 |
| 400 | −73.92 | 107.16 | 5.2531 | 2.8943 | 0.3212 |
| 450 | −97.30 | 119.67 | 5.5953 | 2.9157 | 0.3235 |
| 500 | −122.08 | 132.27 | 5.9033 | 2.9312 | 0.3253 |
| 600 | −175.33 | 157.63 | 6.4397 | 2.9518 | 0.3276 |
| 700 | −232.84 | 183.12 | 6.8958 | 2.9644 | 0.3290 |
| 800 | −294.01 | 208.71 | 7.2922 | 2.9726 | 0.3299 |
| 900 | −358.39 | 234.35 | 7.6427 | 2.9783 | 0.3305 |
| 1000 | −425.62 | 260.03 | 7.9567 | 2.9824 | 0.3309 |

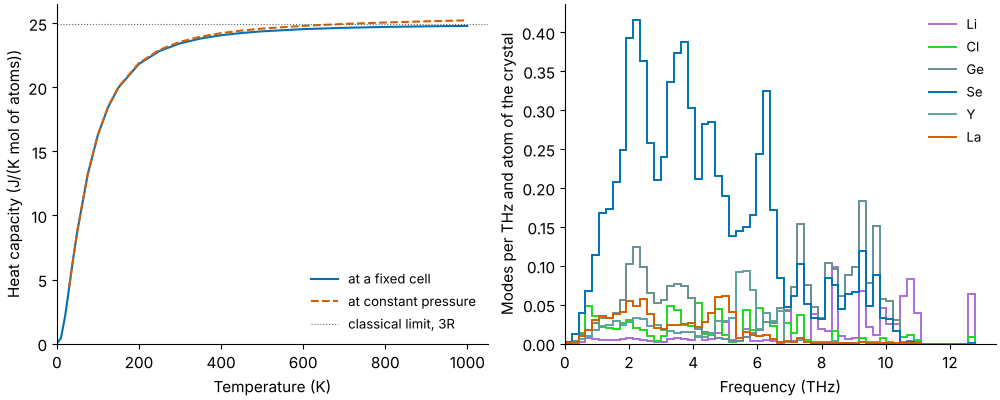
The lattice's heat capacity in ordering F2-4 (left), and the density of the phonons from which it comes, divided among the elements by their shares of each mode's kinetic energy (right).

#### Stiffness

The cell was strained by ±0.6% in each of the six Voigt directions, with shears as engineering strains, and its atoms were relaxed each time. x, y and z are the Cartesian axes in which the conventional cell's unit vectors are a = (1.000, 0.000, 0.000), b = (0.470, 0.883, 0.000), c = (0.001, 0.006, 1.000). Stresses are in GPa, and positive in tension.

| Strain | xx | yy | zz | yz | xz | xy | Energy (meV/atom) | Largest shift (Å) |
| --- | --- | --- | --- | --- | --- | --- | --- | --- |
| +xx | 0.165 | 0.047 | 0.045 | −0.001 | −0.006 | −0.010 | 0.098 | 0.042 |
| −xx | −0.178 | −0.049 | −0.049 | 0.001 | 0.006 | 0.010 | 0.103 | 0.043 |
| +yy | 0.047 | 0.178 | 0.060 | −0.005 | −0.008 | −0.019 | 0.102 | 0.083 |
| −yy | −0.050 | −0.183 | −0.063 | 0.006 | 0.008 | 0.018 | 0.107 | 0.079 |
| +zz | 0.046 | 0.060 | 0.439 | −0.001 | −0.001 | −0.017 | 0.253 | 0.032 |
| −zz | −0.047 | −0.063 | −0.458 | 0.001 | 0.001 | 0.017 | 0.263 | 0.031 |
| +yz | −0.001 | −0.006 | −0.001 | 0.082 | −0.008 | 0.002 | 0.049 | 0.016 |
| −yz | 0.000 | 0.004 | 0.001 | −0.082 | 0.008 | −0.001 | 0.049 | 0.016 |
| +xz | −0.007 | −0.008 | −0.001 | −0.008 | 0.075 | −0.004 | 0.043 | 0.019 |
| −xz | 0.005 | 0.007 | 0.002 | 0.008 | −0.075 | 0.004 | 0.046 | 0.019 |
| +xy | −0.011 | −0.020 | −0.017 | 0.001 | −0.004 | 0.074 | 0.045 | 0.025 |
| −xy | 0.010 | 0.017 | 0.016 | −0.001 | 0.004 | −0.074 | 0.042 | 0.024 |

Each column of the stiffness is the difference between two such stresses over 0.012. So C₁₁ = (0.165 − (−0.178))/0.012 = 28.6 GPa. Making the matrix symmetric and giving it the relaxed structure's symmetry changes no entry by more than 0.1 GPa.

| C (GPa) | xx | yy | zz | yz | xz | xy |
| --- | --- | --- | --- | --- | --- | --- |
| xx | 28.6 | 8.0 | 7.8 | −0.1 | −0.9 | −1.7 |
| yy | 8.0 | 30.1 | 10.3 | −0.8 | −1.3 | −3.1 |
| zz | 7.8 | 10.3 | 74.7 | −0.1 | −0.2 | −2.8 |
| yz | −0.1 | −0.8 | −0.1 | 13.6 | −1.3 | 0.2 |
| xz | −0.9 | −1.3 | −0.2 | −1.3 | 12.5 | −0.6 |
| xy | −1.7 | −3.1 | −2.8 | 0.2 | −0.6 | 12.4 |

Its least eigenvalue is 11.0 GPa, so it resists every strain. Its inverse is the compliance S, and one over the sum of S's upper left nine entries is the static bulk modulus under even pressure, 16.8 GPa.

#### Grüneisen parameters

The force constants were calculated again in each of the twelve strained cells. A mode with eigenvector e and angular frequency ω then has γᵢ = −⟨e|∂D/∂εᵢ|e⟩/(2ω²) = −∂ln ω/∂εᵢ, where D is the dynamical matrix, and its volume parameter is the mean of γ along x, y and z. The optical modes at Γ are these. Modes within 0.005 THz share their mean. No separate long-range electric term is added to the phonons, so the splitting of longitudinal from transverse optical modes is missing at Γ and rough near it.

| Mode | THz | Mostly | γ xx | γ yy | γ zz | γ volume |
| --- | --- | --- | --- | --- | --- | --- |
| 4 | 0.81 | Cl 68% | −2.68 | 2.08 | 1.73 | 0.37 |
| 5 | 0.92 | Cl 56% | 1.61 | 3.72 | 1.03 | 2.12 |
| 6 | 1.00 | Se 52% | 0.14 | −0.27 | −0.05 | −0.06 |
| 7 | 1.06 | Se 62% | 0.20 | 0.91 | −0.24 | 0.29 |
| 8 | 1.10 | Se 56% | −0.27 | −0.71 | 0.43 | −0.18 |
| 9 | 1.16 | Se 53% | −0.06 | −0.32 | 0.41 | 0.01 |
| 10 | 1.18 | Se 57% | −0.28 | −0.14 | 0.29 | −0.04 |
| 11 | 1.23 | Se 61% | 0.00 | −0.50 | −0.12 | −0.21 |
| 12 | 1.24 | Se 60% | 0.00 | −0.50 | −0.12 | −0.21 |
| 13 | 1.33 | Se 60% | 0.01 | 0.21 | 0.51 | 0.24 |
| 14 | 1.36 | Se 63% | 0.32 | 0.41 | 0.24 | 0.32 |
| 15 | 1.41 | Se 66% | 1.19 | 0.26 | 0.63 | 0.70 |
| 16 | 1.46 | Se 68% | 0.98 | 0.59 | 1.05 | 0.87 |
| 17 | 1.60 | Se 58% | 0.73 | 0.38 | 0.55 | 0.55 |
| 18 | 1.61 | Se 64% | 0.19 | 0.42 | 0.49 | 0.36 |
| 19 | 1.65 | Se 60% | 1.16 | 1.02 | 0.55 | 0.91 |
| 20 | 1.69 | Se 59% | 0.37 | 0.53 | 1.07 | 0.65 |
| 21 | 1.72 | Se 60% | 1.40 | 0.52 | 0.06 | 0.66 |
| 22 | 1.79 | Se 56% | 0.37 | 1.14 | 0.89 | 0.80 |
| 23 | 1.85 | Se 64% | 0.88 | 1.00 | 0.56 | 0.81 |
| 24 | 1.93 | Se 55% | 1.19 | 0.64 | 0.49 | 0.77 |
| 25 | 1.96 | Se 69% | 1.18 | 0.50 | 0.61 | 0.77 |
| 26 | 1.96 | Se 75% | 1.67 | −0.45 | 0.44 | 0.55 |
| 27 | 1.97 | Se 68% | 0.99 | 1.00 | 0.35 | 0.78 |
| 28 | 2.04 | Se 59% | 0.78 | 0.76 | 0.49 | 0.68 |
| 29 | 2.05 | Se 72% | 0.74 | 1.03 | 0.37 | 0.71 |
| 30 | 2.09 | Se 58% | 1.43 | 0.95 | 0.51 | 0.97 |
| 31 | 2.10 | Se 57% | 1.06 | 1.25 | 0.95 | 1.09 |
| 32 | 2.13 | Se 57% | 0.13 | 0.72 | 0.69 | 0.51 |
| 33 | 2.16 | Se 62% | −0.33 | 0.70 | 0.21 | 0.19 |
| 34 | 2.17 | Se 65% | 1.40 | 0.77 | 0.56 | 0.91 |
| 35 | 2.20 | Se 60% | 1.41 | 0.60 | 0.43 | 0.81 |
| 36 | 2.23 | Se 63% | 1.94 | 0.20 | 0.68 | 0.94 |
| 37 | 2.26 | Se 70% | 0.37 | 0.51 | −0.03 | 0.28 |
| 38 | 2.29 | Se 63% | 0.31 | 0.35 | 0.81 | 0.49 |
| 39 | 2.30 | Se 70% | 1.35 | 0.84 | 1.08 | 1.09 |
| 40 | 2.32 | Se 65% | 2.15 | 0.47 | 0.81 | 1.14 |
| 41 | 2.33 | Se 64% | 0.79 | 1.29 | 0.74 | 0.94 |
| 42 | 2.37 | Se 60% | 0.55 | 0.72 | 0.95 | 0.74 |
| 43 | 2.38 | Se 61% | 0.99 | 0.71 | 0.55 | 0.75 |
| 44 | 2.39 | Se 68% | 0.95 | 1.08 | 0.25 | 0.76 |
| 45 | 2.40 | Se 64% | 0.81 | 0.65 | 1.51 | 0.99 |
| 46 | 2.42 | Se 70% | 0.32 | 0.41 | 0.57 | 0.43 |
| 47 | 2.47 | Se 61% | 0.85 | 0.76 | 0.76 | 0.79 |
| 48 | 2.49 | Se 60% | 0.65 | 0.30 | 0.67 | 0.54 |
| 49 | 2.54 | Se 59% | 1.11 | 0.26 | 0.45 | 0.61 |
| 50 | 2.55 | Se 70% | 0.42 | 0.55 | 1.23 | 0.73 |
| 51 | 2.61 | Se 57% | 0.62 | 0.24 | 0.49 | 0.45 |
| 52 | 2.64 | Se 55% | 0.85 | 0.14 | 0.34 | 0.44 |
| 53 | 2.66 | Se 67% | 0.77 | 0.19 | 0.74 | 0.57 |
| 54 | 2.69 | Se 67% | 0.79 | 0.13 | 0.77 | 0.57 |
| 55 | 2.74 | Se 65% | 0.71 | 0.54 | 0.66 | 0.64 |
| 56 | 2.79 | Se 72% | 0.63 | 0.45 | 1.30 | 0.79 |
| 57 | 2.85 | Se 75% | 1.11 | 0.33 | 0.39 | 0.61 |
| 58 | 2.94 | Se 76% | 0.31 | 0.18 | 0.12 | 0.20 |
| 59 | 2.95 | Se 77% | 0.30 | 0.28 | 0.19 | 0.26 |
| 60 | 2.97 | Se 70% | 0.29 | 0.09 | 0.13 | 0.17 |
| 61 | 2.97 | Se 77% | 0.32 | 0.10 | 0.87 | 0.43 |
| 62 | 3.06 | Se 77% | 0.12 | 0.09 | −0.01 | 0.07 |
| 63 | 3.09 | Se 78% | 0.44 | 0.37 | 0.34 | 0.38 |
| 64 | 3.18 | Se 63% | 0.16 | 0.15 | 0.19 | 0.17 |
| 65 | 3.21 | Se 64% | 0.11 | −0.16 | 0.97 | 0.31 |
| 66 | 3.24 | Se 48% | 0.18 | 0.18 | 0.56 | 0.31 |
| 67 | 3.27 | Se 68% | 0.24 | 0.13 | 0.76 | 0.38 |
| 68 | 3.31 | Se 70% | 0.16 | 0.24 | 0.44 | 0.28 |
| 69 | 3.33 | Se 68% | 0.26 | 0.26 | 0.39 | 0.30 |
| 70 | 3.35 | Se 65% | 0.01 | 0.21 | 0.49 | 0.24 |
| 71 | 3.40 | Se 64% | 0.28 | 0.13 | 0.68 | 0.36 |
| 72 | 3.42 | Se 74% | 0.06 | −0.29 | 0.21 | −0.01 |
| 73 | 3.45 | Se 60% | 0.26 | 0.07 | 0.64 | 0.32 |
| 74 | 3.48 | Se 57% | 0.19 | 0.20 | 0.62 | 0.34 |
| 75 | 3.51 | Se 66% | 0.17 | 0.08 | 0.81 | 0.35 |
| 76 | 3.54 | Se 65% | 0.10 | 0.03 | 0.79 | 0.31 |
| 77 | 3.57 | Se 48% | 0.14 | 0.25 | 0.51 | 0.30 |
| 78 | 3.60 | Se 79% | 0.21 | 0.22 | 0.47 | 0.30 |
| 79 | 3.62 | Se 61% | 0.22 | 0.11 | 0.91 | 0.41 |
| 80 | 3.62 | Se 79% | 0.04 | 0.09 | 0.58 | 0.24 |
| 81 | 3.64 | Se 77% | 0.26 | 0.03 | 0.53 | 0.27 |
| 82 | 3.69 | Se 85% | 0.27 | 0.09 | 0.77 | 0.38 |
| 83 | 3.72 | Se 77% | 0.27 | 0.21 | 0.49 | 0.32 |
| 84 | 3.72 | Se 69% | 0.15 | 0.11 | 0.87 | 0.38 |
| 85 | 3.77 | Se 82% | 0.15 | −0.01 | 0.72 | 0.29 |
| 86 | 3.79 | Se 82% | 0.16 | −0.01 | 0.71 | 0.29 |
| 87 | 3.87 | Se 65% | 0.16 | 0.23 | 0.53 | 0.31 |
| 88 | 3.91 | Se 58% | 0.05 | 0.41 | 0.63 | 0.37 |
| 89 | 3.92 | Se 76% | 0.18 | 0.20 | 0.60 | 0.33 |
| 90 | 3.95 | Se 63% | 0.33 | 0.14 | 0.52 | 0.33 |
| 91 | 4.02 | Se 54% | 0.11 | −0.03 | 0.52 | 0.20 |
| 92 | 4.08 | Se 76% | 0.31 | 0.21 | 0.76 | 0.43 |
| 93 | 4.16 | Se 90% | 0.36 | 0.36 | 0.88 | 0.53 |
| 94 | 4.18 | Cl 42% | 0.21 | 0.40 | 0.52 | 0.38 |
| 95 | 4.21 | Se 61% | 0.17 | 0.17 | 0.74 | 0.36 |
| 96 | 4.23 | Se 78% | 0.23 | 0.50 | 0.85 | 0.53 |
| 97 | 4.31 | Se 89% | 0.12 | 0.12 | 0.87 | 0.37 |
| 98 | 4.33 | Se 79% | 0.24 | −0.03 | 0.84 | 0.35 |
| 99 | 4.38 | Se 84% | 0.21 | 0.29 | 0.84 | 0.45 |
| 100 | 4.46 | Se 81% | 0.03 | 0.29 | 0.86 | 0.40 |
| 101 | 4.48 | Se 80% | 0.21 | 0.04 | 0.82 | 0.36 |
| 102 | 4.52 | Se 90% | 0.10 | 0.21 | 0.79 | 0.37 |
| 103 | 4.57 | Se 76% | −0.05 | −0.02 | 0.80 | 0.24 |
| 104 | 4.58 | Se 78% | 0.20 | 0.28 | 1.33 | 0.60 |
| 105 | 4.62 | Se 70% | 0.28 | 0.23 | 0.97 | 0.49 |
| 106 | 4.64 | Se 82% | 0.23 | 0.32 | 1.11 | 0.55 |
| 107 | 4.72 | Se 66% | 0.27 | 0.16 | 0.50 | 0.31 |
| 108 | 4.76 | Cl 44% | 0.26 | 0.39 | 0.65 | 0.43 |
| 109 | 4.79 | Se 56% | 0.04 | 0.35 | 0.86 | 0.42 |
| 110 | 4.86 | Se 56% | 0.07 | 0.30 | 0.84 | 0.40 |
| 111 | 4.89 | Se 62% | 0.03 | 0.14 | 0.83 | 0.33 |
| 112 | 4.90 | Se 54% | −0.06 | 0.14 | 1.14 | 0.41 |
| 113 | 4.95 | Se 60% | 0.07 | 0.19 | 1.08 | 0.45 |
| 114 | 5.01 | Se 61% | −0.14 | 0.34 | 1.40 | 0.54 |
| 115 | 5.05 | Se 72% | 0.12 | 0.27 | 0.97 | 0.45 |
| 116 | 5.11 | Se 52% | −0.15 | 0.12 | 1.56 | 0.51 |
| 117 | 5.19 | Se 58% | −0.02 | 0.31 | 1.15 | 0.48 |
| 118 | 5.24 | Se 65% | 0.12 | 0.21 | 1.12 | 0.48 |
| 119 | 5.32 | Se 59% | 0.07 | 0.02 | 1.19 | 0.42 |
| 120 | 5.35 | Se 65% | 0.12 | 0.22 | 1.35 | 0.56 |
| 121 | 5.46 | Se 52% | 0.40 | 0.27 | 1.03 | 0.57 |
| 122 | 5.52 | Se 51% | 0.09 | 0.22 | 1.13 | 0.48 |
| 123 | 5.58 | Se 59% | 0.15 | 0.01 | 1.27 | 0.48 |
| 124 | 5.65 | Cl 50% | 0.36 | 0.46 | 0.66 | 0.49 |
| 125 | 5.70 | Se 59% | 0.10 | 0.20 | 1.50 | 0.60 |
| 126 | 5.74 | Se 62% | 0.11 | 0.31 | 1.55 | 0.66 |
| 127 | 5.76 | Y 49% | 0.13 | 0.27 | 1.25 | 0.55 |
| 128 | 5.78 | Se 55% | 0.17 | 0.22 | 1.36 | 0.58 |
| 129 | 5.90 | Se 36% | 0.43 | 0.25 | 0.88 | 0.52 |
| 130 | 5.93 | Se 69% | 0.15 | 0.18 | 1.71 | 0.68 |
| 131 | 6.05 | Cl 41% | 0.65 | 0.28 | 0.89 | 0.61 |
| 132 | 6.08 | Se 82% | 0.22 | 0.21 | 1.24 | 0.56 |
| 133 | 6.09 | Se 87% | 0.16 | 0.25 | 1.19 | 0.53 |
| 134 | 6.13 | Se 89% | 0.16 | 0.22 | 1.10 | 0.49 |
| 135 | 6.16 | Se 85% | 0.18 | 0.17 | 1.26 | 0.54 |
| 136 | 6.18 | Se 85% | 0.22 | 0.10 | 1.63 | 0.65 |
| 137 | 6.24 | Se 89% | 0.16 | 0.32 | 1.60 | 0.69 |
| 138 | 6.31 | Se 62% | 0.15 | 0.34 | 1.72 | 0.74 |
| 139 | 6.33 | Se 67% | 0.22 | 0.27 | 0.97 | 0.49 |
| 140 | 6.37 | Se 61% | 0.13 | 0.21 | 0.86 | 0.40 |
| 141 | 6.41 | Se 39% | 0.26 | 0.39 | 0.67 | 0.44 |
| 142 | 6.43 | Se 89% | 0.21 | 0.31 | 0.95 | 0.49 |
| 143 | 6.47 | Se 80% | 0.12 | 0.17 | 0.89 | 0.39 |
| 144 | 6.49 | Se 65% | 0.03 | 0.17 | 1.79 | 0.66 |
| 145 | 6.53 | Se 72% | 0.15 | 0.23 | 0.90 | 0.43 |
| 146 | 6.66 | Se 48% | −0.09 | 0.44 | 2.31 | 0.88 |
| 147 | 6.70 | Y 53% | 0.11 | 0.20 | 1.30 | 0.53 |
| 148 | 6.97 | Li 55% | 0.26 | 0.19 | 0.30 | 0.25 |
| 149 | 7.08 | Ge 54% | −0.04 | 0.10 | 2.02 | 0.69 |
| 150 | 7.14 | Ge 44% | 0.13 | 0.07 | 1.70 | 0.63 |
| 151 | 7.18 | Ge 53% | 0.02 | 0.17 | 1.98 | 0.72 |
| 152 | 7.27 | Cl 55% | 0.45 | 0.21 | 0.68 | 0.45 |
| 153 | 7.33 | Ge 54% | −0.02 | 0.04 | 1.89 | 0.64 |
| 154 | 7.38 | Ge 60% | 0.03 | 0.03 | 1.78 | 0.61 |
| 155 | 7.45 | Ge 57% | −0.01 | 0.18 | 1.73 | 0.64 |
| 156 | 7.51 | Ge 61% | 0.06 | 0.10 | 1.67 | 0.61 |
| 157 | 7.68 | Ge 47% | 0.01 | −0.08 | 1.64 | 0.52 |
| 158 | 7.81 | Li 68% | −0.02 | −0.38 | 1.47 | 0.36 |
| 159 | 7.87 | Ge 54% | −0.03 | −0.09 | 1.57 | 0.48 |
| 160 | 8.03 | Ge 49% | 0.48 | 0.39 | 0.96 | 0.61 |
| 161 | 8.12 | Ge 55% | 0.26 | 0.54 | 0.93 | 0.57 |
| 162 | 8.32 | Ge 46% | 0.23 | 0.61 | 0.91 | 0.58 |
| 163 | 8.36 | Li 53% | 0.23 | 0.39 | 0.40 | 0.34 |
| 164 | 8.41 | Li 62% | −0.23 | −0.17 | 0.28 | −0.04 |
| 165 | 8.48 | Ge 48% | 0.33 | 0.31 | 0.65 | 0.43 |
| 166 | 8.51 | Ge 52% | 0.31 | 0.35 | 0.71 | 0.46 |
| 167 | 8.57 | Ge 50% | 0.13 | 0.43 | 0.76 | 0.44 |
| 168 | 8.60 | Ge 57% | 0.30 | 0.54 | 0.67 | 0.50 |
| 169 | 8.65 | Ge 49% | 0.31 | 0.50 | 0.77 | 0.52 |
| 170 | 8.71 | Ge 52% | 0.14 | 0.49 | 0.76 | 0.46 |
| 171 | 8.96 | Ge 58% | 0.37 | 0.18 | 0.49 | 0.35 |
| 172 | 9.04 | Ge 59% | 0.35 | 0.09 | 0.49 | 0.31 |
| 173 | 9.13 | Ge 57% | 0.13 | 0.34 | 0.48 | 0.32 |
| 174 | 9.20 | Ge 59% | 0.22 | 0.58 | 0.08 | 0.29 |
| 175 | 9.23 | Ge 37% | 0.15 | 0.24 | 0.46 | 0.28 |
| 176 | 9.29 | Ge 44% | 0.24 | 0.40 | 0.33 | 0.32 |
| 177 | 9.33 | Ge 54% | 0.36 | 0.35 | 0.09 | 0.27 |
| 178 | 9.34 | Ge 59% | 0.17 | 0.42 | 0.34 | 0.31 |
| 179 | 9.39 | Li 48% | 0.16 | 0.50 | 0.69 | 0.45 |
| 180 | 9.51 | Ge 60% | 0.34 | 0.47 | 0.33 | 0.38 |
| 181 | 9.63 | Ge 60% | 0.68 | 0.42 | −0.02 | 0.36 |
| 182 | 9.69 | Ge 59% | 0.67 | 0.40 | 0.06 | 0.38 |
| 183 | 9.71 | Ge 61% | 0.16 | 0.04 | 0.66 | 0.29 |
| 184 | 9.78 | Ge 62% | 0.59 | 0.37 | 0.00 | 0.32 |
| 185 | 9.86 | Li 66% | 0.01 | 0.16 | 0.21 | 0.13 |
| 186 | 10.02 | Ge 46% | 0.23 | 0.29 | 0.27 | 0.27 |
| 187 | 10.10 | Ge 58% | 0.12 | 0.39 | 0.30 | 0.27 |
| 188 | 10.25 | Ge 39% | 0.39 | 0.63 | 0.83 | 0.61 |
| 189 | 10.63 | Li 83% | −0.59 | −0.38 | −0.03 | −0.33 |
| 190 | 10.68 | Li 83% | 0.52 | 0.28 | 0.39 | 0.40 |
| 191 | 10.86 | Li 87% | 0.00 | 0.09 | 0.18 | 0.09 |
| 192 | 12.70 | Li 87% | −0.29 | −0.32 | 0.00 | −0.20 |

Over the whole mesh, with the branches numbered by frequency at each wave vector:

| Branch | Range (THz) | Mean γ | Its standard deviation | Heat capacity at 300 K (k) | Mostly |
| --- | --- | --- | --- | --- | --- |
| 1 | 0.07 to 0.68 | 1.66 | 0.87 | 0.994 | Se 47% |
| 2 | 0.14 to 0.79 | 0.33 | 0.96 | 0.999 | Se 48% |
| 3 | 0.28 to 0.85 | 0.66 | 0.91 | 0.999 | Se 43% |
| 4 | 0.72 to 0.92 | 0.15 | 0.88 | 0.999 | Se 39% |
| 5 | 0.84 to 1.00 | 0.57 | 0.75 | 0.998 | Se 45% |
| 6 | 0.90 to 1.05 | 0.28 | 0.43 | 0.998 | Se 51% |
| 7 | 0.95 to 1.10 | 0.48 | 0.48 | 0.998 | Se 53% |
| 8 | 1.04 to 1.18 | 0.37 | 0.38 | 0.997 | Se 57% |
| 9 | 1.11 to 1.23 | 0.43 | 0.35 | 0.997 | Se 59% |
| 10 | 1.16 to 1.27 | 0.60 | 0.40 | 0.997 | Se 62% |
| 11 | 1.22 to 1.33 | 0.52 | 0.30 | 0.997 | Se 61% |
| 12 | 1.26 to 1.39 | 0.53 | 0.25 | 0.996 | Se 61% |
| 13 | 1.32 to 1.47 | 0.53 | 0.23 | 0.996 | Se 60% |
| 14 | 1.37 to 1.52 | 0.53 | 0.23 | 0.996 | Se 59% |
| 15 | 1.41 to 1.54 | 0.53 | 0.20 | 0.995 | Se 60% |
| 16 | 1.46 to 1.61 | 0.60 | 0.16 | 0.995 | Se 60% |
| 17 | 1.51 to 1.64 | 0.63 | 0.16 | 0.995 | Se 62% |
| 18 | 1.54 to 1.67 | 0.63 | 0.19 | 0.994 | Se 62% |
| 19 | 1.63 to 1.72 | 0.72 | 0.20 | 0.994 | Se 63% |
| 20 | 1.68 to 1.75 | 0.66 | 0.21 | 0.994 | Se 62% |
| 21 | 1.72 to 1.79 | 0.72 | 0.20 | 0.993 | Se 62% |
| 22 | 1.77 to 1.84 | 0.78 | 0.15 | 0.993 | Se 62% |
| 23 | 1.81 to 1.89 | 0.80 | 0.21 | 0.993 | Se 62% |
| 24 | 1.83 to 1.93 | 0.82 | 0.18 | 0.993 | Se 63% |
| 25 | 1.85 to 1.96 | 0.83 | 0.17 | 0.992 | Se 62% |
| 26 | 1.91 to 1.97 | 0.76 | 0.17 | 0.992 | Se 64% |
| 27 | 1.92 to 2.00 | 0.76 | 0.18 | 0.992 | Se 64% |
| 28 | 1.96 to 2.04 | 0.79 | 0.14 | 0.992 | Se 64% |
| 29 | 1.98 to 2.06 | 0.78 | 0.15 | 0.991 | Se 65% |
| 30 | 2.01 to 2.09 | 0.83 | 0.18 | 0.991 | Se 63% |
| 31 | 2.03 to 2.12 | 0.76 | 0.17 | 0.991 | Se 64% |
| 32 | 2.05 to 2.15 | 0.71 | 0.16 | 0.991 | Se 64% |
| 33 | 2.07 to 2.18 | 0.73 | 0.16 | 0.991 | Se 64% |
| 34 | 2.09 to 2.21 | 0.70 | 0.17 | 0.990 | Se 64% |
| 35 | 2.13 to 2.21 | 0.69 | 0.15 | 0.990 | Se 64% |
| 36 | 2.15 to 2.26 | 0.72 | 0.12 | 0.990 | Se 64% |
| 37 | 2.18 to 2.27 | 0.72 | 0.12 | 0.990 | Se 63% |
| 38 | 2.21 to 2.29 | 0.66 | 0.13 | 0.989 | Se 64% |
| 39 | 2.23 to 2.30 | 0.71 | 0.13 | 0.989 | Se 65% |
| 40 | 2.25 to 2.32 | 0.71 | 0.14 | 0.989 | Se 65% |
| 41 | 2.28 to 2.33 | 0.69 | 0.17 | 0.989 | Se 65% |
| 42 | 2.30 to 2.36 | 0.76 | 0.21 | 0.988 | Se 64% |
| 43 | 2.34 to 2.38 | 0.73 | 0.18 | 0.988 | Se 64% |
| 44 | 2.35 to 2.41 | 0.67 | 0.14 | 0.988 | Se 64% |
| 45 | 2.38 to 2.43 | 0.60 | 0.11 | 0.988 | Se 63% |
| 46 | 2.39 to 2.46 | 0.58 | 0.08 | 0.987 | Se 63% |
| 47 | 2.43 to 2.51 | 0.62 | 0.10 | 0.987 | Se 64% |
| 48 | 2.46 to 2.54 | 0.62 | 0.09 | 0.987 | Se 64% |
| 49 | 2.48 to 2.55 | 0.59 | 0.09 | 0.987 | Se 63% |
| 50 | 2.51 to 2.59 | 0.55 | 0.10 | 0.986 | Se 62% |
| 51 | 2.54 to 2.61 | 0.55 | 0.09 | 0.986 | Se 63% |
| 52 | 2.58 to 2.66 | 0.50 | 0.12 | 0.985 | Se 65% |
| 53 | 2.63 to 2.72 | 0.56 | 0.10 | 0.985 | Se 66% |
| 54 | 2.66 to 2.76 | 0.56 | 0.09 | 0.985 | Se 66% |
| 55 | 2.70 to 2.80 | 0.50 | 0.08 | 0.984 | Se 66% |
| 56 | 2.73 to 2.82 | 0.56 | 0.10 | 0.984 | Se 66% |
| 57 | 2.78 to 2.87 | 0.44 | 0.06 | 0.983 | Se 68% |
| 58 | 2.83 to 2.93 | 0.49 | 0.10 | 0.983 | Se 68% |
| 59 | 2.86 to 3.00 | 0.41 | 0.08 | 0.982 | Se 68% |
| 60 | 2.92 to 3.02 | 0.48 | 0.08 | 0.981 | Se 66% |
| 61 | 2.98 to 3.07 | 0.40 | 0.06 | 0.981 | Se 68% |
| 62 | 3.03 to 3.11 | 0.40 | 0.16 | 0.980 | Se 72% |
| 63 | 3.09 to 3.16 | 0.39 | 0.07 | 0.979 | Se 69% |
| 64 | 3.14 to 3.22 | 0.34 | 0.05 | 0.979 | Se 69% |
| 65 | 3.15 to 3.24 | 0.39 | 0.07 | 0.978 | Se 64% |
| 66 | 3.19 to 3.27 | 0.33 | 0.06 | 0.978 | Se 62% |
| 67 | 3.23 to 3.31 | 0.33 | 0.07 | 0.978 | Se 66% |
| 68 | 3.26 to 3.33 | 0.31 | 0.08 | 0.977 | Se 57% |
| 69 | 3.31 to 3.36 | 0.27 | 0.08 | 0.977 | Se 71% |
| 70 | 3.34 to 3.40 | 0.21 | 0.09 | 0.976 | Se 74% |
| 71 | 3.37 to 3.43 | 0.22 | 0.10 | 0.976 | Se 73% |
| 72 | 3.38 to 3.46 | 0.24 | 0.11 | 0.975 | Se 69% |
| 73 | 3.42 to 3.49 | 0.25 | 0.11 | 0.975 | Se 67% |
| 74 | 3.46 to 3.51 | 0.31 | 0.10 | 0.974 | Se 70% |
| 75 | 3.48 to 3.55 | 0.25 | 0.08 | 0.974 | Se 69% |
| 76 | 3.51 to 3.58 | 0.25 | 0.07 | 0.974 | Se 70% |
| 77 | 3.56 to 3.61 | 0.29 | 0.08 | 0.973 | Se 68% |
| 78 | 3.57 to 3.63 | 0.29 | 0.07 | 0.973 | Se 71% |
| 79 | 3.61 to 3.65 | 0.29 | 0.07 | 0.972 | Se 73% |
| 80 | 3.63 to 3.69 | 0.28 | 0.07 | 0.972 | Se 73% |
| 81 | 3.65 to 3.72 | 0.30 | 0.06 | 0.971 | Se 75% |
| 82 | 3.69 to 3.76 | 0.34 | 0.06 | 0.971 | Se 76% |
| 83 | 3.72 to 3.78 | 0.28 | 0.07 | 0.971 | Se 73% |
| 84 | 3.73 to 3.82 | 0.29 | 0.07 | 0.970 | Se 72% |
| 85 | 3.77 to 3.84 | 0.28 | 0.05 | 0.970 | Se 69% |
| 86 | 3.79 to 3.88 | 0.30 | 0.05 | 0.969 | Se 73% |
| 87 | 3.83 to 3.92 | 0.28 | 0.05 | 0.969 | Se 71% |
| 88 | 3.86 to 3.95 | 0.29 | 0.06 | 0.968 | Se 72% |
| 89 | 3.88 to 3.96 | 0.30 | 0.04 | 0.968 | Se 69% |
| 90 | 3.89 to 4.00 | 0.30 | 0.05 | 0.967 | Se 70% |
| 91 | 3.95 to 4.05 | 0.28 | 0.05 | 0.967 | Se 71% |
| 92 | 3.98 to 4.11 | 0.31 | 0.04 | 0.966 | Se 69% |
| 93 | 4.03 to 4.16 | 0.34 | 0.05 | 0.965 | Se 68% |
| 94 | 4.11 to 4.19 | 0.37 | 0.06 | 0.964 | Se 65% |
| 95 | 4.18 to 4.24 | 0.44 | 0.08 | 0.963 | Se 60% |
| 96 | 4.21 to 4.30 | 0.50 | 0.07 | 0.962 | Se 70% |
| 97 | 4.26 to 4.35 | 0.44 | 0.05 | 0.961 | Se 73% |
| 98 | 4.30 to 4.41 | 0.45 | 0.04 | 0.961 | Se 80% |
| 99 | 4.35 to 4.43 | 0.45 | 0.04 | 0.960 | Se 81% |
| 100 | 4.38 to 4.50 | 0.45 | 0.05 | 0.959 | Se 84% |
| 101 | 4.42 to 4.53 | 0.43 | 0.04 | 0.958 | Se 82% |
| 102 | 4.46 to 4.54 | 0.46 | 0.05 | 0.958 | Se 81% |
| 103 | 4.52 to 4.58 | 0.46 | 0.07 | 0.957 | Se 79% |
| 104 | 4.55 to 4.65 | 0.49 | 0.04 | 0.956 | Se 77% |
| 105 | 4.59 to 4.68 | 0.46 | 0.04 | 0.955 | Se 74% |
| 106 | 4.64 to 4.72 | 0.45 | 0.04 | 0.954 | Se 71% |
| 107 | 4.69 to 4.79 | 0.39 | 0.05 | 0.953 | Se 60% |
| 108 | 4.75 to 4.83 | 0.42 | 0.04 | 0.953 | Se 55% |
| 109 | 4.79 to 4.88 | 0.39 | 0.04 | 0.952 | Se 59% |
| 110 | 4.82 to 4.90 | 0.40 | 0.04 | 0.951 | Se 57% |
| 111 | 4.87 to 4.93 | 0.45 | 0.04 | 0.950 | Se 56% |
| 112 | 4.91 to 4.98 | 0.43 | 0.04 | 0.950 | Se 60% |
| 113 | 4.94 to 5.01 | 0.41 | 0.05 | 0.949 | Se 59% |
| 114 | 4.99 to 5.06 | 0.44 | 0.06 | 0.948 | Se 60% |
| 115 | 5.06 to 5.10 | 0.47 | 0.07 | 0.947 | Se 56% |
| 116 | 5.11 to 5.20 | 0.48 | 0.05 | 0.945 | Se 62% |
| 117 | 5.17 to 5.26 | 0.54 | 0.03 | 0.944 | Se 61% |
| 118 | 5.24 to 5.30 | 0.46 | 0.04 | 0.943 | Se 64% |
| 119 | 5.32 to 5.38 | 0.50 | 0.03 | 0.941 | Se 61% |
| 120 | 5.35 to 5.41 | 0.50 | 0.02 | 0.940 | Se 59% |
| 121 | 5.46 to 5.51 | 0.52 | 0.04 | 0.938 | Se 54% |
| 122 | 5.50 to 5.58 | 0.47 | 0.02 | 0.937 | Se 50% |
| 123 | 5.57 to 5.64 | 0.49 | 0.03 | 0.936 | Se 48% |
| 124 | 5.60 to 5.66 | 0.51 | 0.04 | 0.935 | Se 34% |
| 125 | 5.63 to 5.73 | 0.55 | 0.04 | 0.934 | Se 50% |
| 126 | 5.67 to 5.78 | 0.60 | 0.04 | 0.933 | Se 48% |
| 127 | 5.74 to 5.81 | 0.69 | 0.04 | 0.932 | Se 61% |
| 128 | 5.79 to 5.85 | 0.65 | 0.04 | 0.931 | Se 58% |
| 129 | 5.86 to 5.96 | 0.64 | 0.06 | 0.929 | Se 59% |
| 130 | 5.92 to 6.00 | 0.67 | 0.05 | 0.928 | Se 54% |
| 131 | 5.99 to 6.06 | 0.62 | 0.02 | 0.926 | Cl 50% |
| 132 | 6.07 to 6.11 | 0.61 | 0.05 | 0.925 | Se 88% |
| 133 | 6.09 to 6.14 | 0.56 | 0.04 | 0.924 | Se 87% |
| 134 | 6.14 to 6.18 | 0.58 | 0.05 | 0.923 | Se 88% |
| 135 | 6.16 to 6.24 | 0.55 | 0.05 | 0.922 | Se 83% |
| 136 | 6.19 to 6.27 | 0.52 | 0.06 | 0.921 | Se 83% |
| 137 | 6.23 to 6.30 | 0.49 | 0.09 | 0.920 | Se 83% |
| 138 | 6.29 to 6.33 | 0.45 | 0.08 | 0.919 | Se 72% |
| 139 | 6.31 to 6.36 | 0.45 | 0.07 | 0.919 | Se 69% |
| 140 | 6.33 to 6.39 | 0.45 | 0.06 | 0.918 | Se 62% |
| 141 | 6.36 to 6.43 | 0.41 | 0.03 | 0.917 | Se 59% |
| 142 | 6.41 to 6.46 | 0.46 | 0.03 | 0.916 | Se 68% |
| 143 | 6.45 to 6.51 | 0.46 | 0.05 | 0.915 | Se 67% |
| 144 | 6.50 to 6.63 | 0.60 | 0.10 | 0.913 | Se 63% |
| 145 | 6.52 to 6.67 | 0.59 | 0.07 | 0.912 | Se 52% |
| 146 | 6.65 to 6.83 | 0.67 | 0.09 | 0.909 | Se 48% |
| 147 | 6.68 to 6.90 | 0.74 | 0.07 | 0.907 | Se 47% |
| 148 | 6.92 to 6.98 | 0.36 | 0.12 | 0.903 | Li 41% |
| 149 | 6.97 to 7.12 | 0.57 | 0.13 | 0.901 | Ge 38% |
| 150 | 6.99 to 7.23 | 0.63 | 0.05 | 0.899 | Ge 44% |
| 151 | 7.19 to 7.29 | 0.64 | 0.06 | 0.896 | Ge 46% |
| 152 | 7.24 to 7.37 | 0.59 | 0.06 | 0.894 | Ge 41% |
| 153 | 7.33 to 7.41 | 0.62 | 0.02 | 0.892 | Ge 52% |
| 154 | 7.38 to 7.44 | 0.59 | 0.02 | 0.891 | Ge 50% |
| 155 | 7.40 to 7.47 | 0.62 | 0.02 | 0.890 | Ge 55% |
| 156 | 7.44 to 7.53 | 0.61 | 0.02 | 0.889 | Ge 57% |
| 157 | 7.55 to 7.71 | 0.61 | 0.04 | 0.885 | Ge 53% |
| 158 | 7.81 to 7.84 | 0.48 | 0.05 | 0.879 | Ge 45% |
| 159 | 7.83 to 7.97 | 0.36 | 0.05 | 0.877 | Li 51% |
| 160 | 8.04 to 8.11 | 0.59 | 0.02 | 0.872 | Ge 50% |
| 161 | 8.13 to 8.20 | 0.56 | 0.02 | 0.869 | Ge 54% |
| 162 | 8.22 to 8.32 | 0.52 | 0.04 | 0.866 | Ge 46% |
| 163 | 8.28 to 8.36 | 0.44 | 0.07 | 0.865 | Ge 38% |
| 164 | 8.34 to 8.43 | 0.27 | 0.22 | 0.862 | Li 33% |
| 165 | 8.36 to 8.48 | 0.40 | 0.07 | 0.862 | Ge 41% |
| 166 | 8.42 to 8.51 | 0.34 | 0.12 | 0.860 | Li 37% |
| 167 | 8.48 to 8.60 | 0.34 | 0.12 | 0.858 | Ge 36% |
| 168 | 8.61 to 8.78 | 0.42 | 0.04 | 0.853 | Ge 56% |
| 169 | 8.64 to 8.89 | 0.46 | 0.03 | 0.851 | Ge 52% |
| 170 | 8.74 to 8.93 | 0.40 | 0.07 | 0.849 | Ge 55% |
| 171 | 8.93 to 9.02 | 0.35 | 0.05 | 0.845 | Ge 56% |
| 172 | 9.05 to 9.14 | 0.38 | 0.04 | 0.841 | Ge 57% |
| 173 | 9.11 to 9.21 | 0.41 | 0.05 | 0.839 | Ge 56% |
| 174 | 9.17 to 9.23 | 0.32 | 0.04 | 0.837 | Ge 57% |
| 175 | 9.20 to 9.30 | 0.41 | 0.10 | 0.836 | Ge 50% |
| 176 | 9.25 to 9.33 | 0.36 | 0.13 | 0.835 | Ge 39% |
| 177 | 9.30 to 9.36 | 0.27 | 0.08 | 0.833 | Ge 48% |
| 178 | 9.34 to 9.40 | 0.26 | 0.09 | 0.832 | Ge 44% |
| 179 | 9.37 to 9.46 | 0.32 | 0.08 | 0.831 | Ge 46% |
| 180 | 9.46 to 9.62 | 0.31 | 0.05 | 0.827 | Ge 57% |
| 181 | 9.59 to 9.65 | 0.33 | 0.03 | 0.824 | Ge 61% |
| 182 | 9.64 to 9.72 | 0.34 | 0.02 | 0.822 | Ge 59% |
| 183 | 9.68 to 9.76 | 0.33 | 0.02 | 0.821 | Ge 58% |
| 184 | 9.78 to 9.83 | 0.32 | 0.02 | 0.818 | Ge 57% |
| 185 | 9.86 to 9.93 | 0.22 | 0.07 | 0.815 | Li 45% |
| 186 | 9.96 to 10.07 | 0.27 | 0.08 | 0.811 | Ge 48% |
| 187 | 10.05 to 10.23 | 0.27 | 0.05 | 0.807 | Ge 46% |
| 188 | 10.25 to 10.32 | 0.58 | 0.05 | 0.802 | Ge 41% |
| 189 | 10.63 to 10.65 | −0.23 | 0.07 | 0.790 | Li 84% |
| 190 | 10.68 to 10.77 | 0.08 | 0.19 | 0.787 | Li 82% |
| 191 | 10.85 to 10.94 | 0.29 | 0.14 | 0.781 | Li 86% |
| 192 | 12.69 to 12.79 | −0.20 | 0.01 | 0.715 | Li 87% |

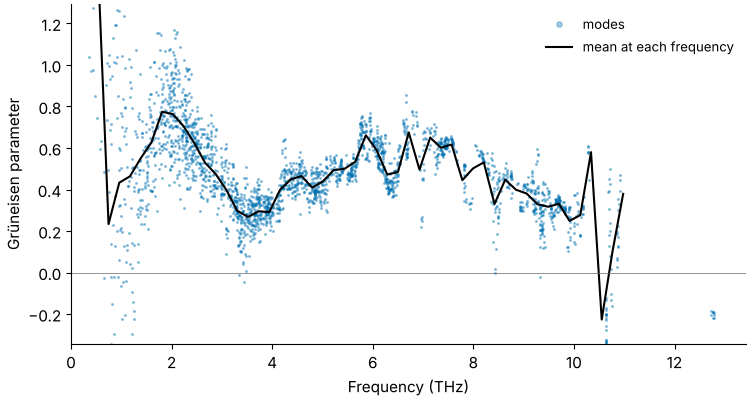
The volume Grüneisen parameters of 2,500 modes of ordering F2-4 picked at random from the mesh, of which 27 lie outside the plot. A positive one softens as the crystal swells. Modes with a negative one hold 2.2% of the heat capacity at 300 K.

#### Expansion to first order

Warming at a fixed cell builds up a thermal pressure, positive in compression, whose slope with temperature is Σ c·γᵢ/V over the modes, where c is a mode's heat capacity. Letting the cell yield turns that into α = S·Σ c·γ/V. At 300 K, Cv = 2.8182 k per atom and V = 30.516 Å³ per atom, so Cv/V = 1.2750 MPa/K.

| Direction | γ, weighted by heat capacity | Thermal pressure's slope (MPa/K) | α (10⁻⁶/K) |
| --- | --- | --- | --- |
| xx | 0.352 | 0.448 | 11.05 |
| yy | 0.336 | 0.429 | 9.01 |
| zz | 0.769 | 0.981 | 11.30 |
| yz | −0.046 | −0.059 | −3.70 |
| xz | −0.008 | −0.010 | 1.54 |
| xy | 0.087 | 0.111 | 15.44 |

The first three add up to a volume coefficient of 31.4×10⁻⁶/K, and the shears are engineering strains. The tensor's principal values are 1.9, 11.6, 17.9×10⁻⁶/K. Zero-point motion alone swells the static cell by 0.29% in volume. The heat capacity at constant pressure adds T·V·α·C·α, which is 0.0145 k per atom at 300 K.

| T (K) | γ = αBV/Cv | α along a (10⁻⁶/K) | along b | along c | α volume | Volume over the static one (%) | Cp (J/(K mol of atoms)) |
| --- | --- | --- | --- | --- | --- | --- | --- |
| 30 | 0.693 | 3.97 | 9.43 | 1.31 | 9.86 | 0.302 | 4.402 |
| 40 | 0.624 | 5.75 | 11.50 | 2.21 | 13.51 | 0.314 | 6.696 |
| 50 | 0.574 | 6.99 | 12.81 | 3.20 | 16.39 | 0.329 | 8.825 |
| 75 | 0.503 | 8.70 | 14.41 | 5.57 | 21.45 | 0.376 | 13.196 |
| 100 | 0.468 | 9.56 | 15.06 | 7.37 | 24.67 | 0.434 | 16.323 |
| 125 | 0.448 | 10.06 | 15.37 | 8.61 | 26.80 | 0.499 | 18.505 |
| 150 | 0.437 | 10.38 | 15.55 | 9.45 | 28.23 | 0.568 | 20.030 |
| 200 | 0.424 | 10.75 | 15.74 | 10.45 | 29.93 | 0.714 | 21.900 |
| 250 | 0.417 | 10.94 | 15.82 | 10.98 | 30.83 | 0.866 | 22.931 |
| 300 | 0.414 | 11.05 | 15.86 | 11.28 | 31.36 | 1.021 | 23.552 |
| 350 | 0.411 | 11.12 | 15.89 | 11.48 | 31.69 | 1.179 | 23.954 |
| 400 | 0.410 | 11.17 | 15.91 | 11.60 | 31.92 | 1.338 | 24.231 |
| 450 | 0.409 | 11.20 | 15.92 | 11.69 | 32.07 | 1.498 | 24.431 |
| 500 | 0.408 | 11.23 | 15.93 | 11.76 | 32.18 | 1.659 | 24.583 |
| 600 | 0.407 | 11.26 | 15.94 | 11.84 | 32.33 | 1.981 | 24.799 |
| 700 | 0.406 | 11.28 | 15.94 | 11.90 | 32.42 | 2.305 | 24.948 |
| 800 | 0.406 | 11.29 | 15.95 | 11.93 | 32.48 | 2.630 | 25.061 |
| 900 | 0.406 | 11.30 | 15.95 | 11.95 | 32.52 | 2.955 | 25.152 |
| 1000 | 0.406 | 11.30 | 15.95 | 11.97 | 32.55 | 3.280 | 25.230 |

Under 30 K the mesh is too coarse for the few modes that count.

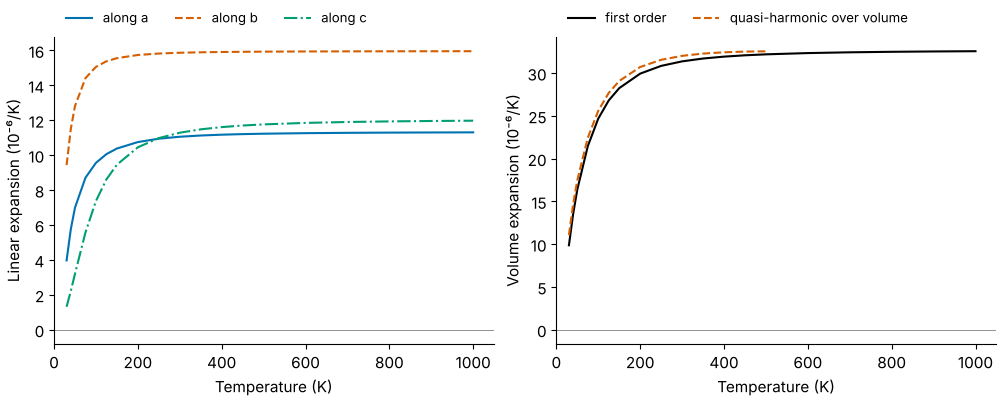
The coefficients of thermal expansion of ordering F2-4, along the conventional cell's axes to first order (left) and of its volume (right). The quasi-harmonic curve ends where its least free energy leaves the volumes in the fit, or at 1,000 K.

#### The quasi-harmonic approximation over volume

At each of these volumes the cell's shape and the atoms were relaxed in the static potential, and the phonons were calculated again. Energies are in meV per atom, the static one being measured from the static minimum.

| Change (%) | Volume (Å³/atom) | Static energy | Static pressure (GPa) | Lowest mode (THz) | Mean (THz) | Phonons' free energy at 0 K | 300 K | 600 K | 900 K | In the fit |
| --- | --- | --- | --- | --- | --- | --- | --- | --- | --- | --- |
| −3.5 | 29.448 | 2.16 | 0.684 | 0.10 | 4.882 | 30.29 | −30.79 | −172.91 | −354.78 | yes |
| −2.0 | 29.905 | 0.67 | 0.363 | 0.09 | 4.855 | 30.12 | −31.34 | −173.99 | −356.38 | yes |
| −1.0 | 30.211 | 0.16 | 0.175 | 0.08 | 4.839 | 30.02 | −31.72 | −174.72 | −357.47 | yes |
| 0.0 | 30.516 | 0.00 | 0.000 | 0.07 | 4.824 | 29.93 | −32.04 | −175.33 | −358.39 | yes |
| 1.0 | 30.821 | 0.16 | −0.161 | 0.06 | 4.809 | 29.83 | −32.37 | −175.98 | −359.36 | yes |
| 2.0 | 31.126 | 0.60 | −0.308 | 0.06 | 4.796 | 29.75 | −32.69 | −176.61 | −360.29 | yes |
| 3.5 | 31.584 | 0.76 | −0.451 | 0.06 | 4.771 | 29.60 | −33.01 | −177.20 | −361.17 | no |
| 5.0 | 32.042 | 2.34 | −0.653 | 0.06 | 4.749 | 29.46 | −33.44 | −178.03 | −362.40 | no |
| 7.0 | 32.652 | 5.28 | −0.885 | 0.03 | 4.719 | 29.28 | −34.15 | −179.42 | −364.48 | no |
| 9.5 | 33.415 | 10.11 | −1.134 | 0.01i | 4.684 | 29.06 | −34.85 | −180.76 | −366.47 | no |

Modes that are imaginary or under 0.1 THz are left out of the sums, and take their entropy with them. So the fit uses the longest run of volumes round the static one in which a real lowest mode keeps a third of its frequency, the share that is left out changes by under 0.05%, the cell relaxed, and the results lie on smooth curves.

The static energy is fitted by a third-order Birch–Murnaghan curve, which gives the calculated pressures within 0.01 GPa, and the phonons' free energy by a parabola, which misses it at 300 K by at most 0.017 meV per atom. Their sum F is least at the equilibrium volume. There B = V·∂²F/∂V², α = (∂s/∂V)/B with s the entropy, and Cp = Cv + T·V·B·α².

| T (K) | Volume (Å³/atom) | B (GPa) | α volume (10⁻⁶/K) | The same to first order | Cp (J/(K mol of atoms)) |
| --- | --- | --- | --- | --- | --- |
| 0 | 30.6033 | 16.7 | 0.0 | 0.0 | 0.000 |
| 50 | 30.6163 | 16.7 | 17.5 | 16.4 | 8.837 |
| 75 | 30.6318 | 16.6 | 22.4 | 21.4 | 13.208 |
| 100 | 30.6502 | 16.6 | 25.6 | 24.7 | 16.333 |
| 125 | 30.6708 | 16.5 | 27.7 | 26.8 | 18.512 |
| 150 | 30.6926 | 16.5 | 29.1 | 28.2 | 20.033 |
| 200 | 30.7384 | 16.4 | 30.7 | 29.9 | 21.896 |
| 250 | 30.7866 | 16.3 | 31.5 | 30.8 | 22.919 |
| 300 | 30.8353 | 16.2 | 32.0 | 31.4 | 23.532 |
| 350 | 30.8852 | 16.2 | 32.3 | 31.7 | 23.927 |
| 400 | 30.9351 | 16.1 | 32.4 | 31.9 | 24.196 |
| 450 | 30.9851 | 16.0 | 32.5 | 32.1 | 24.390 |
| 500 | 31.0359 | 15.9 | 32.5 | 32.2 | 24.534 |

By 600 K the least free energy has left the volumes in the fit, and no value is given.

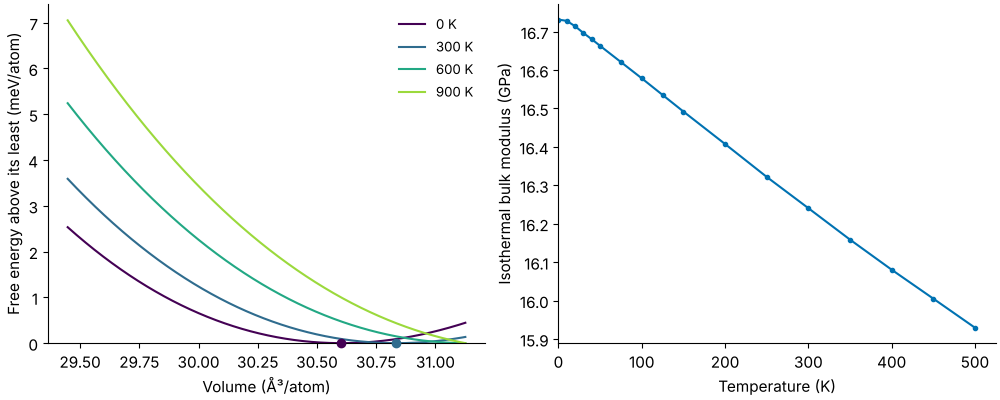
The fitted quasi-harmonic free energy of ordering F2-4 against volume, each curve measured from its own lowest value, with a dot on each minimum that lies inside the range (left). The bulk modulus is the curvature at the minimum (right).

#### Error bars

The first-order calculation was repeated with a supercell of 768 atoms, a mesh of 6×6×4 and strains of ±1.0%. Its lowest mode is 0.18 THz. At 300 K the two runs give the following.

| Run | α along a (10⁻⁶/K) | along b | along c | α volume | γ = αBV/Cv | Static B (GPa) | Cp (J/(K mol of atoms)) | Entropy (J/(K mol of atoms)) |
| --- | --- | --- | --- | --- | --- | --- | --- | --- |
| Main | 11.05 | 15.86 | 11.28 | 31.36 | 0.41 | 16.81 | 23.55 | 36.84 |
| Repeated | 10.49 | 16.76 | 11.22 | 31.71 | 0.42 | 16.78 | 23.55 | 36.84 |

The fit over volume was repeated without an outer volume.

| Fit | B (GPa) | α volume (10⁻⁶/K) |
| --- | --- | --- |
| All volumes | 16.24 | 32.01 |
| Without the smallest | 16.26 | 31.95 |

| Value | Source | Arithmetic | Change |
| --- | --- | --- | --- |
| Volume expansion, first order (10⁻⁶/K) | supercell, mesh and strain | 31.71 − 31.36 | 0.35 |
| Volume expansion, first order (10⁻⁶/K) | the two theories | 32.01 − 31.36 | 0.65 |
| Volume expansion, quasi-harmonic over volume (10⁻⁶/K) | the two theories | 31.36 − 32.01 | −0.65 |
| Volume expansion, quasi-harmonic over volume (10⁻⁶/K) | the fit's range | 31.95 − 32.01 | −0.06 |
| Grüneisen parameter, αBV/Cv | supercell, mesh and strain | 0.42 − 0.41 | 0.01 |
| Grüneisen parameter, αBV/Cv | the two theories | 0.65 × 0.0132, which is BV/Cv in 10⁶ K | 0.01 |
| Cp (J/(K mol of atoms)) | supercell, mesh and strain | 23.55 − 23.55 | 0.00 |
| Cp (J/(K mol of atoms)) | the expansion's bar | 2 × 0.74/31.36 × 0.12, which is Cp − Cv | 0.01 |
| Vibrational entropy (J/(K mol of atoms)) | supercell, mesh and strain | 36.84 − 36.84 | 0.00 |
| Static bulk modulus (GPa) | supercell, mesh and strain | 16.78 − 16.81 | −0.03 |
| Bulk modulus, quasi-harmonic over volume (GPa) | the fit's range | 16.26 − 16.24 | 0.02 |

A value's bar is the root of the sum of the squares of its changes, and at least one in the last place that is printed.

### Ordering F2-1

The ordering (P1, 64 atoms) was taken from DFT and relaxed again in the learned potential, since phonons need a structure at rest in the forces that are used. Its volume went from 31.173 to 30.529 Å³ per atom, a change of −2.1%, and the furthest that an atom moved within the cell was 0.064 Å. The conventional cell is then a = 12.087, b = 12.097 and c = 15.142 Å, with α = 89.9°, β = 89.7° and γ = 61.9°.

The force constants come from moving each of the 64 atoms of the primitive cell by ±0.02 Å along three axes, in a supercell of 1280 atoms whose shortest repeat is 36.0 Å. On a mesh of 8×8×6 wave vectors, which avoids Γ, the frequencies reach 12.79 THz and average 4.83 THz. The lowest is 0.07 THz, so none is imaginary.

The mesh's modes are spread as follows, per atom of the crystal. Each mode is divided among the elements by their shares of its kinetic energy.

| Frequency (THz) | All | Li | Cl | Ge | Se | Y | La |
| --- | --- | --- | --- | --- | --- | --- | --- |
| 0.00 to 0.43 | 0.0048 | 0.0000 | 0.0002 | 0.0008 | 0.0028 | 0.0004 | 0.0006 |
| 0.43 to 0.85 | 0.0544 | 0.0022 | 0.0134 | 0.0063 | 0.0233 | 0.0033 | 0.0059 |
| 0.85 to 1.28 | 0.1104 | 0.0024 | 0.0122 | 0.0125 | 0.0609 | 0.0084 | 0.0139 |
| 1.28 to 1.70 | 0.1272 | 0.0021 | 0.0080 | 0.0149 | 0.0759 | 0.0115 | 0.0149 |
| 1.70 to 2.13 | 0.2162 | 0.0028 | 0.0120 | 0.0349 | 0.1352 | 0.0107 | 0.0206 |
| 2.13 to 2.56 | 0.2548 | 0.0024 | 0.0081 | 0.0455 | 0.1649 | 0.0122 | 0.0216 |
| 2.56 to 2.98 | 0.1634 | 0.0014 | 0.0030 | 0.0266 | 0.1088 | 0.0107 | 0.0131 |
| 2.98 to 3.41 | 0.1770 | 0.0018 | 0.0133 | 0.0268 | 0.1185 | 0.0081 | 0.0085 |
| 3.41 to 3.84 | 0.2284 | 0.0024 | 0.0131 | 0.0314 | 0.1646 | 0.0061 | 0.0108 |
| 3.84 to 4.26 | 0.1698 | 0.0030 | 0.0166 | 0.0168 | 0.1163 | 0.0054 | 0.0116 |
| 4.26 to 4.69 | 0.1529 | 0.0021 | 0.0047 | 0.0070 | 0.1204 | 0.0041 | 0.0146 |
| 4.69 to 5.11 | 0.1339 | 0.0079 | 0.0117 | 0.0024 | 0.0769 | 0.0094 | 0.0255 |
| 5.11 to 5.54 | 0.1287 | 0.0023 | 0.0017 | 0.0017 | 0.0731 | 0.0363 | 0.0135 |
| 5.54 to 5.97 | 0.0977 | 0.0045 | 0.0130 | 0.0037 | 0.0495 | 0.0244 | 0.0027 |
| 5.97 to 6.39 | 0.1696 | 0.0016 | 0.0171 | 0.0100 | 0.1257 | 0.0117 | 0.0035 |
| 6.39 to 6.82 | 0.0978 | 0.0008 | 0.0056 | 0.0148 | 0.0568 | 0.0189 | 0.0010 |
| 6.82 to 7.25 | 0.0684 | 0.0097 | 0.0093 | 0.0243 | 0.0230 | 0.0009 | 0.0013 |
| 7.25 to 7.67 | 0.0955 | 0.0012 | 0.0081 | 0.0500 | 0.0331 | 0.0015 | 0.0016 |
| 7.67 to 8.10 | 0.0369 | 0.0051 | 0.0004 | 0.0175 | 0.0134 | 0.0002 | 0.0002 |
| 8.10 to 8.52 | 0.1101 | 0.0289 | 0.0036 | 0.0419 | 0.0340 | 0.0013 | 0.0003 |
| 8.52 to 8.95 | 0.0647 | 0.0058 | 0.0006 | 0.0335 | 0.0241 | 0.0006 | 0.0002 |
| 8.95 to 9.38 | 0.1044 | 0.0107 | 0.0016 | 0.0549 | 0.0362 | 0.0006 | 0.0004 |
| 9.38 to 9.80 | 0.1059 | 0.0105 | 0.0011 | 0.0581 | 0.0351 | 0.0006 | 0.0004 |
| 9.80 to 10.23 | 0.0471 | 0.0136 | 0.0018 | 0.0198 | 0.0115 | 0.0001 | 0.0002 |
| 10.23 to 10.66 | 0.0229 | 0.0144 | 0.0008 | 0.0049 | 0.0027 | 0.0000 | 0.0001 |
| 10.66 to 11.08 | 0.0414 | 0.0344 | 0.0044 | 0.0015 | 0.0008 | 0.0000 | 0.0003 |
| 12.36 to 12.79 | 0.0156 | 0.0136 | 0.0019 | 0.0001 | 0.0000 | 0.0000 | 0.0000 |

#### Heat capacity and entropy

With x = hν/kT, a mode adds k·x²eˣ/(eˣ − 1)² to the heat capacity, k[x/(eˣ − 1) − ln(1 − e⁻ˣ)] to the entropy, and hν/2 + kT ln(1 − e⁻ˣ) to the free energy. These are averaged over the mesh, and given per atom. The mean square frequency is 30.75 THz², which corresponds to a Debye temperature of (h/k)·√(5⟨ν²⟩/3) = 344 K.

| T (K) | Free energy (meV) | Energy (meV) | Entropy (k) | Cv (k) | Cv (J/(g K)) |
| --- | --- | --- | --- | --- | --- |
| 0 | 29.95 | 29.95 | 0.0000 | 0.0000 | 0.0000 |
| 30 | 29.74 | 30.42 | 0.2647 | 0.5281 | 0.0586 |
| 40 | 29.43 | 31.00 | 0.4548 | 0.8042 | 0.0892 |
| 50 | 28.95 | 31.80 | 0.6622 | 1.0603 | 0.1177 |
| 75 | 26.95 | 34.68 | 1.1969 | 1.5850 | 0.1759 |
| 100 | 23.81 | 38.52 | 1.7073 | 1.9596 | 0.2175 |
| 125 | 19.62 | 43.04 | 2.1744 | 2.2205 | 0.2464 |
| 150 | 14.48 | 48.04 | 2.5963 | 2.4024 | 0.2666 |
| 200 | 1.68 | 58.92 | 3.3213 | 2.6246 | 0.2913 |
| 250 | −13.97 | 70.51 | 3.9213 | 2.7459 | 0.3047 |
| 300 | −31.98 | 82.51 | 4.4288 | 2.8178 | 0.3127 |
| 350 | −52.03 | 94.76 | 4.8668 | 2.8634 | 0.3177 |
| 400 | −73.85 | 107.16 | 5.2513 | 2.8940 | 0.3211 |
| 450 | −97.22 | 119.68 | 5.5935 | 2.9155 | 0.3235 |
| 500 | −122.00 | 132.28 | 5.9015 | 2.9311 | 0.3253 |
| 600 | −175.23 | 157.63 | 6.4379 | 2.9517 | 0.3275 |
| 700 | −232.72 | 183.13 | 6.8939 | 2.9643 | 0.3289 |
| 800 | −293.88 | 208.71 | 7.2903 | 2.9726 | 0.3299 |
| 900 | −358.24 | 234.35 | 7.6408 | 2.9783 | 0.3305 |
| 1000 | −425.46 | 260.03 | 7.9548 | 2.9823 | 0.3309 |

#### Stiffness

The cell was strained by ±0.6% in each of the six Voigt directions, with shears as engineering strains, and its atoms were relaxed each time. x, y and z are the Cartesian axes in which the conventional cell's unit vectors are a = (1.000, 0.000, 0.000), b = (0.471, 0.882, 0.000), c = (0.006, −0.002, 1.000). Stresses are in GPa, and positive in tension.

| Strain | xx | yy | zz | yz | xz | xy | Energy (meV/atom) | Largest shift (Å) |
| --- | --- | --- | --- | --- | --- | --- | --- | --- |
| +xx | 0.156 | 0.042 | 0.040 | −0.008 | −0.007 | −0.006 | 0.090 | 0.079 |
| −xx | −0.168 | −0.042 | −0.044 | 0.007 | 0.009 | 0.004 | 0.094 | 0.070 |
| +yy | 0.041 | 0.188 | 0.062 | −0.001 | −0.004 | −0.020 | 0.111 | 0.034 |
| −yy | −0.043 | −0.198 | −0.067 | 0.001 | 0.004 | 0.020 | 0.114 | 0.037 |
| +zz | 0.042 | 0.064 | 0.442 | 0.000 | −0.002 | −0.014 | 0.257 | 0.037 |
| −zz | −0.042 | −0.065 | −0.463 | 0.001 | 0.002 | 0.013 | 0.265 | 0.033 |
| +yz | −0.007 | −0.002 | 0.000 | 0.082 | −0.007 | −0.003 | 0.047 | 0.018 |
| −yz | 0.007 | 0.000 | 0.001 | −0.082 | 0.007 | 0.003 | 0.049 | 0.018 |
| +xz | −0.008 | −0.004 | −0.001 | −0.007 | 0.073 | 0.002 | 0.044 | 0.020 |
| −xz | 0.008 | 0.004 | 0.002 | 0.007 | −0.073 | −0.002 | 0.045 | 0.020 |
| +xy | −0.005 | −0.022 | −0.014 | −0.003 | 0.002 | 0.069 | 0.042 | 0.027 |
| −xy | 0.005 | 0.019 | 0.013 | 0.003 | −0.002 | −0.069 | 0.042 | 0.026 |

Each column of the stiffness is the difference between two such stresses over 0.012. So C₁₁ = (0.156 − (−0.168))/0.012 = 27.0 GPa. Making the matrix symmetric and giving it the relaxed structure's symmetry changes no entry by more than 0.1 GPa.

| C (GPa) | xx | yy | zz | yz | xz | xy |
| --- | --- | --- | --- | --- | --- | --- |
| xx | 27.0 | 7.0 | 7.0 | −1.2 | −1.3 | −0.8 |
| yy | 7.0 | 32.2 | 10.8 | −0.2 | −0.7 | −3.4 |
| zz | 7.0 | 10.8 | 75.4 | −0.1 | −0.3 | −2.2 |
| yz | −1.2 | −0.2 | −0.1 | 13.6 | −1.1 | −0.4 |
| xz | −1.3 | −0.7 | −0.3 | −1.1 | 12.2 | 0.3 |
| xy | −0.8 | −3.4 | −2.2 | −0.4 | 0.3 | 11.5 |

Its least eigenvalue is 10.9 GPa, so it resists every strain. Its inverse is the compliance S, and one over the sum of S's upper left nine entries is the static bulk modulus under even pressure, 16.5 GPa.

#### Grüneisen parameters

The force constants were calculated again in each of the twelve strained cells. A mode with eigenvector e and angular frequency ω then has γᵢ = −⟨e|∂D/∂εᵢ|e⟩/(2ω²) = −∂ln ω/∂εᵢ, where D is the dynamical matrix, and its volume parameter is the mean of γ along x, y and z. The optical modes at Γ are these. Modes within 0.005 THz share their mean. No separate long-range electric term is added to the phonons, so the splitting of longitudinal from transverse optical modes is missing at Γ and rough near it.

| Mode | THz | Mostly | γ xx | γ yy | γ zz | γ volume |
| --- | --- | --- | --- | --- | --- | --- |
| 4 | 0.79 | Cl 67% | 4.62 | −5.20 | 2.38 | 0.60 |
| 5 | 0.92 | Cl 56% | 7.08 | −0.94 | 1.30 | 2.48 |
| 6 | 0.99 | Se 53% | −0.67 | −1.44 | 0.65 | −0.49 |
| 7 | 1.05 | Se 61% | 1.17 | −0.50 | −0.42 | 0.08 |
| 8 | 1.11 | Se 57% | 1.48 | −0.39 | −0.14 | 0.31 |
| 9 | 1.16 | Se 52% | 0.57 | −0.11 | 0.35 | 0.27 |
| 10 | 1.17 | Se 55% | 0.47 | −1.07 | 0.88 | 0.09 |
| 11 | 1.22 | Se 65% | −0.45 | −1.04 | −0.08 | −0.52 |
| 12 | 1.23 | Se 60% | 0.07 | −0.08 | 0.10 | 0.03 |
| 13 | 1.32 | Se 53% | 1.25 | −1.88 | 0.80 | 0.05 |
| 14 | 1.37 | Se 62% | 0.95 | −0.09 | −0.07 | 0.26 |
| 15 | 1.40 | Se 65% | 0.70 | −0.29 | 0.78 | 0.40 |
| 16 | 1.48 | Se 70% | 0.77 | 0.54 | 0.88 | 0.73 |
| 17 | 1.59 | Se 56% | 0.22 | 0.22 | 0.69 | 0.38 |
| 18 | 1.60 | Se 57% | 0.04 | 0.89 | 0.73 | 0.55 |
| 19 | 1.67 | Se 65% | 0.42 | −0.07 | 1.20 | 0.52 |
| 20 | 1.71 | Se 56% | 0.96 | 0.39 | 0.70 | 0.68 |
| 21 | 1.75 | Se 66% | 1.82 | 0.37 | 0.25 | 0.81 |
| 22 | 1.80 | Se 58% | 1.61 | 0.07 | 0.50 | 0.73 |
| 23 | 1.85 | Se 63% | 0.93 | 0.41 | 0.52 | 0.62 |
| 24 | 1.91 | Se 62% | 1.42 | −1.25 | 0.88 | 0.35 |
| 25 | 1.95 | Se 51% | 0.99 | 0.72 | 0.80 | 0.84 |
| 26 | 1.98 | Se 65% | 0.65 | 1.01 | 0.33 | 0.66 |
| 27 | 2.01 | Se 69% | 1.90 | −0.28 | 0.44 | 0.69 |
| 28 | 2.06 | Se 50% | 0.89 | 0.97 | 0.89 | 0.92 |
| 29 | 2.08 | Se 61% | 1.20 | 1.37 | 0.61 | 1.06 |
| 30 | 2.09 | Se 64% | 1.59 | 0.54 | 0.34 | 0.82 |
| 31 | 2.11 | Se 63% | 1.15 | 1.49 | 0.82 | 1.16 |
| 32 | 2.14 | Se 70% | 1.78 | −0.58 | 0.71 | 0.64 |
| 33 | 2.15 | Se 70% | 1.62 | 0.66 | 0.36 | 0.88 |
| 34 | 2.19 | Se 67% | 1.36 | 0.29 | 0.84 | 0.83 |
| 35 | 2.21 | Se 61% | 0.80 | 0.42 | 0.09 | 0.44 |
| 36 | 2.23 | Se 65% | 0.83 | 0.67 | 0.13 | 0.54 |
| 37 | 2.24 | Se 68% | 1.15 | 0.43 | 0.63 | 0.73 |
| 38 | 2.28 | Se 61% | 0.56 | 0.48 | 0.56 | 0.53 |
| 39 | 2.31 | Se 69% | 1.09 | 0.97 | 1.01 | 1.02 |
| 40 | 2.33 | Se 65% | 0.96 | 1.37 | 1.00 | 1.11 |
| 41 | 2.34 | Se 56% | 0.88 | 0.49 | 0.62 | 0.66 |
| 42 | 2.36 | Se 67% | 1.06 | 0.47 | 0.07 | 0.53 |
| 43 | 2.39 | Se 66% | 1.25 | 0.77 | 0.88 | 0.97 |
| 44 | 2.39 | Se 63% | 1.25 | 0.77 | 0.88 | 0.97 |
| 45 | 2.42 | Se 61% | 0.54 | 0.60 | 1.47 | 0.87 |
| 46 | 2.43 | Se 65% | 0.13 | −0.10 | 1.44 | 0.49 |
| 47 | 2.46 | Se 74% | 0.52 | 0.04 | 0.96 | 0.51 |
| 48 | 2.52 | Se 62% | 0.69 | 0.43 | 0.52 | 0.55 |
| 49 | 2.55 | Se 69% | 0.88 | 0.01 | 0.96 | 0.62 |
| 50 | 2.59 | Se 63% | 0.67 | 0.02 | 0.45 | 0.38 |
| 51 | 2.60 | Se 61% | 0.66 | 0.33 | 0.52 | 0.50 |
| 52 | 2.63 | Se 56% | 0.38 | 0.28 | 0.09 | 0.25 |
| 53 | 2.65 | Se 68% | 0.43 | 0.56 | 0.52 | 0.51 |
| 54 | 2.69 | Se 67% | 0.36 | 0.73 | 0.62 | 0.57 |
| 55 | 2.78 | Se 71% | 0.52 | 0.45 | 1.20 | 0.72 |
| 56 | 2.78 | Se 70% | 0.52 | 0.45 | 1.20 | 0.72 |
| 57 | 2.86 | Se 77% | 0.37 | 0.57 | 0.54 | 0.49 |
| 58 | 2.92 | Se 75% | 0.25 | 0.23 | −0.37 | 0.04 |
| 59 | 2.95 | Se 70% | 0.16 | 0.41 | 0.26 | 0.28 |
| 60 | 2.98 | Se 72% | 0.81 | −0.46 | 0.44 | 0.26 |
| 61 | 3.01 | Se 73% | 0.15 | 0.13 | 1.36 | 0.55 |
| 62 | 3.05 | Se 73% | 0.22 | 0.18 | −0.06 | 0.11 |
| 63 | 3.11 | Se 78% | 0.13 | 0.30 | 0.38 | 0.27 |
| 64 | 3.19 | Se 66% | 0.08 | 0.17 | 0.27 | 0.17 |
| 65 | 3.22 | Se 52% | 0.03 | 0.02 | 0.56 | 0.20 |
| 66 | 3.24 | Se 54% | −0.20 | 0.09 | 0.86 | 0.25 |
| 67 | 3.29 | Se 70% | 0.33 | 0.17 | 0.82 | 0.44 |
| 68 | 3.30 | Se 69% | 0.13 | 0.15 | 0.94 | 0.41 |
| 69 | 3.35 | Se 57% | 0.17 | 0.24 | 0.71 | 0.37 |
| 70 | 3.40 | Se 74% | −0.09 | −0.05 | 0.30 | 0.05 |
| 71 | 3.42 | Se 60% | 0.11 | 0.34 | 0.80 | 0.42 |
| 72 | 3.43 | Se 70% | 0.02 | 0.01 | 0.38 | 0.14 |
| 73 | 3.44 | Se 73% | 0.02 | 0.01 | 0.38 | 0.14 |
| 74 | 3.46 | Se 82% | 0.13 | 0.09 | 0.53 | 0.25 |
| 75 | 3.49 | Se 66% | 0.27 | 0.00 | 0.73 | 0.33 |
| 76 | 3.52 | Se 69% | 0.19 | 0.09 | 0.52 | 0.27 |
| 77 | 3.53 | Se 55% | 0.19 | 0.09 | 0.52 | 0.27 |
| 78 | 3.58 | Se 51% | 0.15 | −0.10 | 0.48 | 0.17 |
| 79 | 3.61 | Se 61% | 0.12 | 0.10 | 0.97 | 0.40 |
| 80 | 3.65 | Se 80% | 0.17 | −0.03 | 0.86 | 0.33 |
| 81 | 3.66 | Se 80% | 0.11 | 0.09 | 0.96 | 0.39 |
| 82 | 3.68 | Se 75% | 0.09 | 0.12 | 0.40 | 0.20 |
| 83 | 3.72 | Se 79% | 0.30 | 0.39 | 0.67 | 0.45 |
| 84 | 3.72 | Se 76% | 0.11 | 0.31 | 0.83 | 0.42 |
| 85 | 3.76 | Se 79% | 0.10 | −0.06 | 0.55 | 0.20 |
| 86 | 3.77 | Se 74% | 0.02 | 0.18 | 0.66 | 0.29 |
| 87 | 3.86 | Se 66% | 0.22 | 0.11 | 0.47 | 0.27 |
| 88 | 3.91 | Se 75% | 0.05 | 0.09 | 0.60 | 0.25 |
| 89 | 3.94 | Se 69% | 0.44 | −0.17 | 0.50 | 0.25 |
| 90 | 3.97 | Se 66% | 0.02 | 0.26 | 0.57 | 0.28 |
| 91 | 4.00 | Se 49% | −0.07 | 0.13 | 0.53 | 0.20 |
| 92 | 4.11 | Se 78% | 0.16 | 0.23 | 0.67 | 0.36 |
| 93 | 4.14 | Se 72% | 0.21 | 0.14 | 0.74 | 0.36 |
| 94 | 4.15 | Se 68% | 0.16 | 0.15 | 0.58 | 0.30 |
| 95 | 4.19 | Se 66% | 0.18 | 0.27 | 0.69 | 0.38 |
| 96 | 4.21 | Se 56% | 0.21 | 0.25 | 0.66 | 0.37 |
| 97 | 4.26 | Se 88% | −0.01 | 0.12 | 0.87 | 0.33 |
| 98 | 4.33 | Se 78% | 0.23 | 0.33 | 0.80 | 0.46 |
| 99 | 4.40 | Se 85% | −0.12 | 0.04 | 1.00 | 0.30 |
| 100 | 4.43 | Se 81% | 0.19 | 0.36 | 0.84 | 0.47 |
| 101 | 4.45 | Se 79% | −0.15 | 0.05 | 0.81 | 0.24 |
| 102 | 4.47 | Se 80% | −0.13 | −0.05 | 1.40 | 0.40 |
| 103 | 4.52 | Se 72% | −0.19 | 0.29 | 0.81 | 0.30 |
| 104 | 4.52 | Se 87% | 0.00 | 0.30 | 0.80 | 0.37 |
| 105 | 4.59 | Se 81% | 0.06 | 0.47 | 0.79 | 0.44 |
| 106 | 4.64 | Se 83% | 0.15 | 0.27 | 1.10 | 0.51 |
| 107 | 4.72 | Se 64% | 0.39 | 0.16 | 0.93 | 0.49 |
| 108 | 4.76 | Cl 46% | 0.14 | 0.31 | 0.76 | 0.40 |
| 109 | 4.84 | Se 49% | 0.13 | 0.18 | 1.25 | 0.52 |
| 110 | 4.84 | Se 72% | 0.08 | 0.20 | 1.03 | 0.43 |
| 111 | 4.86 | Se 65% | −0.03 | −0.05 | 1.15 | 0.36 |
| 112 | 4.94 | Se 56% | 0.09 | 0.04 | 1.08 | 0.40 |
| 113 | 4.98 | Se 68% | 0.10 | 0.12 | 1.11 | 0.44 |
| 114 | 5.05 | Se 52% | −0.33 | −0.50 | 1.79 | 0.32 |
| 115 | 5.09 | Se 54% | 0.21 | −0.01 | 0.98 | 0.39 |
| 116 | 5.13 | Y 46% | 0.18 | 0.15 | 0.48 | 0.27 |
| 117 | 5.15 | Se 63% | 0.31 | 0.45 | 1.10 | 0.62 |
| 118 | 5.23 | Se 63% | 0.22 | 0.11 | 1.28 | 0.54 |
| 119 | 5.27 | Se 63% | −0.02 | 0.10 | 1.36 | 0.48 |
| 120 | 5.37 | Se 51% | 0.17 | 0.22 | 1.31 | 0.57 |
| 121 | 5.37 | Se 54% | 0.07 | 0.15 | 1.29 | 0.51 |
| 122 | 5.45 | Se 54% | 0.03 | 0.20 | 1.37 | 0.53 |
| 123 | 5.51 | Se 57% | −0.01 | 0.19 | 1.26 | 0.48 |
| 124 | 5.55 | Se 57% | 0.07 | 0.28 | 1.21 | 0.52 |
| 125 | 5.64 | Cl 54% | 0.05 | 0.79 | 0.52 | 0.46 |
| 126 | 5.72 | Se 58% | 0.11 | 0.25 | 1.22 | 0.53 |
| 127 | 5.78 | Se 65% | −0.03 | 0.22 | 1.68 | 0.62 |
| 128 | 5.81 | Se 63% | 0.03 | 0.27 | 1.60 | 0.63 |
| 129 | 5.93 | Cl 55% | 0.26 | 0.71 | 0.65 | 0.54 |
| 130 | 5.98 | Se 77% | 0.09 | 0.23 | 1.73 | 0.69 |
| 131 | 6.06 | Se 41% | 0.22 | 0.48 | 0.99 | 0.56 |
| 132 | 6.08 | Se 87% | 0.13 | 0.22 | 1.30 | 0.55 |
| 133 | 6.10 | Se 91% | 0.11 | 0.30 | 1.20 | 0.54 |
| 134 | 6.14 | Se 91% | 0.13 | 0.30 | 1.11 | 0.51 |
| 135 | 6.16 | Se 85% | 0.05 | 0.24 | 1.26 | 0.51 |
| 136 | 6.20 | Se 83% | 0.07 | 0.25 | 1.65 | 0.66 |
| 137 | 6.25 | Se 88% | 0.06 | 0.44 | 1.61 | 0.70 |
| 138 | 6.32 | Se 61% | 0.07 | 0.40 | 1.76 | 0.75 |
| 139 | 6.34 | Se 52% | 0.18 | 0.31 | 0.83 | 0.44 |
| 140 | 6.37 | Se 68% | 0.10 | 0.17 | 1.10 | 0.46 |
| 141 | 6.42 | Se 40% | 0.31 | 0.37 | 0.67 | 0.45 |
| 142 | 6.44 | Se 91% | 0.13 | 0.35 | 0.94 | 0.47 |
| 143 | 6.49 | Se 77% | 0.04 | 0.18 | 1.09 | 0.44 |
| 144 | 6.50 | Se 67% | 0.05 | 0.11 | 1.65 | 0.61 |
| 145 | 6.53 | Se 71% | 0.13 | 0.22 | 0.92 | 0.43 |
| 146 | 6.68 | Se 48% | 0.01 | 0.22 | 2.23 | 0.82 |
| 147 | 6.73 | Y 50% | 0.08 | 0.16 | 1.43 | 0.56 |
| 148 | 6.97 | Li 55% | −0.27 | 0.63 | 0.25 | 0.20 |
| 149 | 7.09 | Ge 55% | −0.14 | 0.11 | 2.08 | 0.68 |
| 150 | 7.15 | Ge 40% | 0.02 | 0.25 | 1.57 | 0.61 |
| 151 | 7.19 | Ge 53% | 0.03 | 0.21 | 1.98 | 0.74 |
| 152 | 7.27 | Cl 51% | 0.07 | 0.52 | 0.79 | 0.46 |
| 153 | 7.35 | Ge 54% | −0.06 | 0.09 | 1.89 | 0.64 |
| 154 | 7.39 | Ge 61% | −0.08 | 0.13 | 1.79 | 0.61 |
| 155 | 7.45 | Ge 58% | −0.05 | 0.09 | 1.81 | 0.62 |
| 156 | 7.52 | Ge 62% | −0.05 | 0.20 | 1.71 | 0.62 |
| 157 | 7.71 | Ge 50% | −0.10 | 0.18 | 1.60 | 0.56 |
| 158 | 7.89 | Ge 59% | −0.19 | 0.12 | 1.63 | 0.52 |
| 159 | 8.02 | Ge 45% | 0.27 | 0.21 | 1.06 | 0.51 |
| 160 | 8.08 | Li 62% | −0.12 | −0.10 | 1.35 | 0.38 |
| 161 | 8.13 | Ge 51% | 0.26 | 0.47 | 0.97 | 0.57 |
| 162 | 8.33 | Ge 43% | 0.28 | 0.54 | 0.82 | 0.55 |
| 163 | 8.37 | Li 43% | 0.08 | 0.45 | 0.50 | 0.35 |
| 164 | 8.42 | Li 60% | −0.46 | 0.18 | 0.30 | 0.00 |
| 165 | 8.49 | Ge 48% | 0.13 | 0.44 | 0.62 | 0.40 |
| 166 | 8.52 | Ge 53% | 0.10 | 0.49 | 0.78 | 0.45 |
| 167 | 8.58 | Ge 49% | 0.42 | 0.13 | 0.75 | 0.43 |
| 168 | 8.61 | Ge 57% | 0.26 | 0.52 | 0.65 | 0.47 |
| 169 | 8.67 | Ge 45% | 0.44 | 0.33 | 0.80 | 0.52 |
| 170 | 8.71 | Ge 51% | 0.40 | 0.25 | 0.73 | 0.46 |
| 171 | 8.95 | Ge 59% | 0.03 | 0.40 | 0.49 | 0.30 |
| 172 | 9.02 | Ge 60% | 0.07 | 0.35 | 0.51 | 0.31 |
| 173 | 9.13 | Ge 56% | 0.37 | 0.06 | 0.55 | 0.33 |
| 174 | 9.21 | Ge 58% | 0.31 | 0.44 | 0.29 | 0.34 |
| 175 | 9.24 | Ge 57% | 0.24 | 0.43 | 0.18 | 0.28 |
| 176 | 9.31 | Li 59% | −0.34 | 0.14 | 0.07 | −0.04 |
| 177 | 9.34 | Ge 57% | 0.37 | 0.44 | 0.02 | 0.28 |
| 178 | 9.38 | Ge 56% | 0.25 | 0.30 | 0.35 | 0.30 |
| 179 | 9.50 | Ge 47% | 0.51 | 0.27 | 0.54 | 0.44 |
| 180 | 9.54 | Ge 56% | 0.45 | 0.40 | 0.41 | 0.42 |
| 181 | 9.62 | Ge 61% | 0.56 | 0.52 | −0.07 | 0.34 |
| 182 | 9.69 | Ge 56% | 0.53 | 0.53 | 0.05 | 0.37 |
| 183 | 9.71 | Ge 61% | 0.00 | 0.20 | 0.63 | 0.28 |
| 184 | 9.76 | Ge 61% | 0.49 | 0.44 | 0.01 | 0.32 |
| 185 | 9.88 | Li 67% | −0.05 | 0.16 | 0.20 | 0.11 |
| 186 | 10.04 | Ge 49% | 0.28 | 0.27 | 0.21 | 0.26 |
| 187 | 10.11 | Ge 58% | 0.18 | 0.19 | 0.35 | 0.24 |
| 188 | 10.38 | Li 61% | 0.60 | 0.37 | 1.04 | 0.67 |
| 189 | 10.66 | Li 83% | −0.70 | 0.03 | 0.09 | −0.19 |
| 190 | 10.69 | Li 82% | −0.24 | 0.93 | 0.53 | 0.41 |
| 191 | 10.86 | Li 86% | −0.32 | 0.15 | 0.16 | −0.01 |
| 192 | 12.70 | Li 87% | −0.59 | −0.04 | 0.02 | −0.20 |

Over the whole mesh, with the branches numbered by frequency at each wave vector:

| Branch | Range (THz) | Mean γ | Its standard deviation | Heat capacity at 300 K (k) | Mostly |
| --- | --- | --- | --- | --- | --- |
| 1 | 0.07 to 0.68 | 1.47 | 1.08 | 0.994 | Se 48% |
| 2 | 0.14 to 0.78 | 0.30 | 1.04 | 0.999 | Se 48% |
| 3 | 0.28 to 0.85 | 0.53 | 1.02 | 0.999 | Se 42% |
| 4 | 0.71 to 0.92 | 0.07 | 0.82 | 0.999 | Se 40% |
| 5 | 0.82 to 0.99 | 0.54 | 0.82 | 0.998 | Se 45% |
| 6 | 0.90 to 1.05 | 0.35 | 0.49 | 0.998 | Se 52% |
| 7 | 0.95 to 1.11 | 0.56 | 0.50 | 0.998 | Se 54% |
| 8 | 1.03 to 1.15 | 0.38 | 0.44 | 0.997 | Se 57% |
| 9 | 1.11 to 1.20 | 0.53 | 0.34 | 0.997 | Se 60% |
| 10 | 1.15 to 1.25 | 0.52 | 0.37 | 0.997 | Se 60% |
| 11 | 1.21 to 1.34 | 0.54 | 0.31 | 0.997 | Se 60% |
| 12 | 1.25 to 1.40 | 0.53 | 0.30 | 0.996 | Se 60% |
| 13 | 1.30 to 1.47 | 0.61 | 0.24 | 0.996 | Se 59% |
| 14 | 1.35 to 1.51 | 0.55 | 0.22 | 0.996 | Se 58% |
| 15 | 1.41 to 1.57 | 0.53 | 0.20 | 0.995 | Se 58% |
| 16 | 1.46 to 1.61 | 0.59 | 0.20 | 0.995 | Se 60% |
| 17 | 1.52 to 1.64 | 0.66 | 0.19 | 0.995 | Se 61% |
| 18 | 1.55 to 1.68 | 0.56 | 0.16 | 0.994 | Se 59% |
| 19 | 1.64 to 1.72 | 0.56 | 0.18 | 0.994 | Se 62% |
| 20 | 1.69 to 1.75 | 0.62 | 0.17 | 0.994 | Se 61% |
| 21 | 1.72 to 1.80 | 0.68 | 0.20 | 0.993 | Se 63% |
| 22 | 1.77 to 1.85 | 0.72 | 0.17 | 0.993 | Se 60% |
| 23 | 1.80 to 1.89 | 0.78 | 0.24 | 0.993 | Se 61% |
| 24 | 1.84 to 1.92 | 0.80 | 0.24 | 0.992 | Se 62% |
| 25 | 1.87 to 1.95 | 0.83 | 0.18 | 0.992 | Se 62% |
| 26 | 1.90 to 1.99 | 0.81 | 0.18 | 0.992 | Se 63% |
| 27 | 1.93 to 2.02 | 0.83 | 0.16 | 0.992 | Se 63% |
| 28 | 1.96 to 2.05 | 0.83 | 0.14 | 0.991 | Se 62% |
| 29 | 1.99 to 2.08 | 0.81 | 0.14 | 0.991 | Se 63% |
| 30 | 2.02 to 2.09 | 0.82 | 0.18 | 0.991 | Se 64% |
| 31 | 2.04 to 2.13 | 0.83 | 0.18 | 0.991 | Se 64% |
| 32 | 2.06 to 2.15 | 0.76 | 0.15 | 0.991 | Se 64% |
| 33 | 2.09 to 2.17 | 0.78 | 0.16 | 0.990 | Se 63% |
| 34 | 2.11 to 2.19 | 0.68 | 0.13 | 0.990 | Se 64% |
| 35 | 2.13 to 2.22 | 0.69 | 0.16 | 0.990 | Se 65% |
| 36 | 2.15 to 2.24 | 0.71 | 0.17 | 0.990 | Se 66% |
| 37 | 2.17 to 2.26 | 0.72 | 0.14 | 0.990 | Se 66% |
| 38 | 2.22 to 2.29 | 0.70 | 0.16 | 0.989 | Se 65% |
| 39 | 2.24 to 2.31 | 0.68 | 0.15 | 0.989 | Se 65% |
| 40 | 2.26 to 2.32 | 0.72 | 0.16 | 0.989 | Se 64% |
| 41 | 2.28 to 2.35 | 0.72 | 0.15 | 0.989 | Se 64% |
| 42 | 2.31 to 2.37 | 0.68 | 0.18 | 0.988 | Se 65% |
| 43 | 2.33 to 2.39 | 0.67 | 0.15 | 0.988 | Se 63% |
| 44 | 2.35 to 2.42 | 0.67 | 0.13 | 0.988 | Se 62% |
| 45 | 2.39 to 2.45 | 0.57 | 0.11 | 0.988 | Se 65% |
| 46 | 2.42 to 2.48 | 0.58 | 0.13 | 0.987 | Se 65% |
| 47 | 2.45 to 2.51 | 0.56 | 0.11 | 0.987 | Se 65% |
| 48 | 2.47 to 2.55 | 0.56 | 0.09 | 0.987 | Se 65% |
| 49 | 2.50 to 2.57 | 0.56 | 0.09 | 0.986 | Se 66% |
| 50 | 2.54 to 2.60 | 0.54 | 0.11 | 0.986 | Se 65% |
| 51 | 2.57 to 2.64 | 0.50 | 0.10 | 0.986 | Se 66% |
| 52 | 2.62 to 2.69 | 0.45 | 0.11 | 0.985 | Se 67% |
| 53 | 2.64 to 2.72 | 0.46 | 0.12 | 0.985 | Se 65% |
| 54 | 2.67 to 2.74 | 0.50 | 0.12 | 0.985 | Se 67% |
| 55 | 2.71 to 2.78 | 0.47 | 0.12 | 0.984 | Se 67% |
| 56 | 2.74 to 2.83 | 0.50 | 0.08 | 0.984 | Se 65% |
| 57 | 2.77 to 2.86 | 0.46 | 0.10 | 0.983 | Se 67% |
| 58 | 2.80 to 2.92 | 0.44 | 0.07 | 0.983 | Se 68% |
| 59 | 2.87 to 2.99 | 0.36 | 0.07 | 0.982 | Se 68% |
| 60 | 2.91 to 3.03 | 0.45 | 0.09 | 0.981 | Se 67% |
| 61 | 2.97 to 3.08 | 0.45 | 0.10 | 0.981 | Se 67% |
| 62 | 3.01 to 3.15 | 0.35 | 0.14 | 0.980 | Se 69% |
| 63 | 3.09 to 3.19 | 0.38 | 0.12 | 0.979 | Se 70% |
| 64 | 3.14 to 3.23 | 0.34 | 0.09 | 0.979 | Se 65% |
| 65 | 3.17 to 3.25 | 0.35 | 0.07 | 0.978 | Se 64% |
| 66 | 3.21 to 3.29 | 0.36 | 0.07 | 0.978 | Se 62% |
| 67 | 3.23 to 3.31 | 0.33 | 0.08 | 0.977 | Se 63% |
| 68 | 3.27 to 3.34 | 0.34 | 0.07 | 0.977 | Se 61% |
| 69 | 3.31 to 3.37 | 0.30 | 0.07 | 0.976 | Se 71% |
| 70 | 3.35 to 3.41 | 0.30 | 0.07 | 0.976 | Se 72% |
| 71 | 3.37 to 3.42 | 0.31 | 0.09 | 0.976 | Se 71% |
| 72 | 3.39 to 3.46 | 0.24 | 0.09 | 0.975 | Se 74% |
| 73 | 3.42 to 3.48 | 0.16 | 0.08 | 0.975 | Se 75% |
| 74 | 3.46 to 3.51 | 0.22 | 0.10 | 0.975 | Se 71% |
| 75 | 3.48 to 3.54 | 0.22 | 0.09 | 0.974 | Se 72% |
| 76 | 3.50 to 3.58 | 0.20 | 0.09 | 0.974 | Se 69% |
| 77 | 3.54 to 3.60 | 0.21 | 0.09 | 0.973 | Se 64% |
| 78 | 3.56 to 3.63 | 0.28 | 0.08 | 0.973 | Se 71% |
| 79 | 3.59 to 3.66 | 0.30 | 0.07 | 0.972 | Se 72% |
| 80 | 3.62 to 3.68 | 0.31 | 0.06 | 0.972 | Se 73% |
| 81 | 3.66 to 3.70 | 0.29 | 0.11 | 0.972 | Se 75% |
| 82 | 3.68 to 3.74 | 0.31 | 0.08 | 0.971 | Se 76% |
| 83 | 3.71 to 3.77 | 0.31 | 0.06 | 0.971 | Se 74% |
| 84 | 3.73 to 3.80 | 0.30 | 0.06 | 0.970 | Se 71% |
| 85 | 3.77 to 3.86 | 0.27 | 0.07 | 0.970 | Se 72% |
| 86 | 3.78 to 3.89 | 0.26 | 0.06 | 0.969 | Se 72% |
| 87 | 3.82 to 3.91 | 0.27 | 0.05 | 0.969 | Se 71% |
| 88 | 3.86 to 3.94 | 0.27 | 0.04 | 0.968 | Se 72% |
| 89 | 3.88 to 3.96 | 0.25 | 0.06 | 0.968 | Se 72% |
| 90 | 3.91 to 4.01 | 0.26 | 0.05 | 0.967 | Se 71% |
| 91 | 3.93 to 4.05 | 0.26 | 0.07 | 0.967 | Se 69% |
| 92 | 3.98 to 4.11 | 0.30 | 0.04 | 0.966 | Se 70% |
| 93 | 4.01 to 4.14 | 0.29 | 0.04 | 0.965 | Se 71% |
| 94 | 4.09 to 4.20 | 0.31 | 0.05 | 0.964 | Se 69% |
| 95 | 4.15 to 4.22 | 0.36 | 0.05 | 0.963 | Se 52% |
| 96 | 4.20 to 4.27 | 0.41 | 0.05 | 0.963 | Se 64% |
| 97 | 4.23 to 4.31 | 0.41 | 0.04 | 0.962 | Se 77% |
| 98 | 4.27 to 4.39 | 0.38 | 0.04 | 0.961 | Se 79% |
| 99 | 4.32 to 4.44 | 0.37 | 0.04 | 0.960 | Se 82% |
| 100 | 4.38 to 4.46 | 0.41 | 0.04 | 0.959 | Se 80% |
| 101 | 4.41 to 4.51 | 0.43 | 0.04 | 0.959 | Se 81% |
| 102 | 4.46 to 4.54 | 0.44 | 0.06 | 0.958 | Se 81% |
| 103 | 4.48 to 4.57 | 0.45 | 0.05 | 0.957 | Se 79% |
| 104 | 4.52 to 4.61 | 0.44 | 0.06 | 0.957 | Se 77% |
| 105 | 4.56 to 4.66 | 0.41 | 0.05 | 0.956 | Se 78% |
| 106 | 4.60 to 4.69 | 0.39 | 0.05 | 0.955 | Se 75% |
| 107 | 4.67 to 4.75 | 0.46 | 0.03 | 0.954 | Se 58% |
| 108 | 4.74 to 4.79 | 0.43 | 0.03 | 0.953 | Se 43% |
| 109 | 4.77 to 4.85 | 0.45 | 0.04 | 0.952 | Se 59% |
| 110 | 4.84 to 4.88 | 0.46 | 0.03 | 0.951 | Se 59% |
| 111 | 4.86 to 4.91 | 0.45 | 0.04 | 0.951 | Se 61% |
| 112 | 4.91 to 4.98 | 0.44 | 0.03 | 0.949 | Se 60% |
| 113 | 4.96 to 5.02 | 0.45 | 0.03 | 0.949 | Se 59% |
| 114 | 5.02 to 5.07 | 0.44 | 0.06 | 0.947 | Se 61% |
| 115 | 5.07 to 5.14 | 0.47 | 0.09 | 0.946 | Se 57% |
| 116 | 5.11 to 5.17 | 0.45 | 0.09 | 0.945 | Se 60% |
| 117 | 5.17 to 5.25 | 0.49 | 0.05 | 0.944 | Se 59% |
| 118 | 5.22 to 5.30 | 0.47 | 0.05 | 0.943 | Se 63% |
| 119 | 5.27 to 5.42 | 0.45 | 0.07 | 0.941 | Se 54% |
| 120 | 5.37 to 5.45 | 0.52 | 0.05 | 0.940 | Se 53% |
| 121 | 5.38 to 5.48 | 0.55 | 0.05 | 0.939 | Se 52% |
| 122 | 5.44 to 5.50 | 0.54 | 0.05 | 0.939 | Se 56% |
| 123 | 5.51 to 5.53 | 0.47 | 0.02 | 0.938 | Se 57% |
| 124 | 5.55 to 5.61 | 0.53 | 0.03 | 0.936 | Se 47% |
| 125 | 5.62 to 5.64 | 0.46 | 0.02 | 0.935 | Cl 32% |
| 126 | 5.67 to 5.77 | 0.56 | 0.03 | 0.933 | Se 51% |
| 127 | 5.70 to 5.83 | 0.59 | 0.02 | 0.932 | Se 55% |
| 128 | 5.80 to 5.85 | 0.65 | 0.03 | 0.931 | Se 65% |
| 129 | 5.86 to 5.98 | 0.61 | 0.05 | 0.928 | Se 43% |
| 130 | 5.93 to 6.01 | 0.71 | 0.03 | 0.927 | Se 71% |
| 131 | 5.97 to 6.09 | 0.60 | 0.04 | 0.926 | Se 39% |
| 132 | 6.07 to 6.11 | 0.61 | 0.06 | 0.925 | Se 88% |
| 133 | 6.10 to 6.13 | 0.55 | 0.04 | 0.924 | Se 88% |
| 134 | 6.14 to 6.17 | 0.58 | 0.05 | 0.923 | Se 89% |
| 135 | 6.17 to 6.21 | 0.59 | 0.04 | 0.922 | Se 87% |
| 136 | 6.20 to 6.28 | 0.52 | 0.06 | 0.921 | Se 82% |
| 137 | 6.24 to 6.31 | 0.49 | 0.11 | 0.920 | Se 84% |
| 138 | 6.29 to 6.34 | 0.45 | 0.07 | 0.919 | Se 72% |
| 139 | 6.33 to 6.36 | 0.46 | 0.07 | 0.918 | Se 65% |
| 140 | 6.36 to 6.41 | 0.44 | 0.06 | 0.918 | Se 63% |
| 141 | 6.38 to 6.45 | 0.42 | 0.03 | 0.917 | Se 63% |
| 142 | 6.44 to 6.50 | 0.43 | 0.05 | 0.915 | Se 70% |
| 143 | 6.46 to 6.56 | 0.51 | 0.04 | 0.914 | Se 60% |
| 144 | 6.51 to 6.64 | 0.56 | 0.06 | 0.913 | Se 58% |
| 145 | 6.54 to 6.68 | 0.60 | 0.09 | 0.912 | Se 56% |
| 146 | 6.68 to 6.84 | 0.64 | 0.06 | 0.909 | Se 48% |
| 147 | 6.70 to 6.92 | 0.74 | 0.04 | 0.907 | Se 47% |
| 148 | 6.93 to 6.97 | 0.30 | 0.13 | 0.903 | Li 43% |
| 149 | 6.97 to 7.13 | 0.58 | 0.12 | 0.901 | Ge 40% |
| 150 | 6.99 to 7.23 | 0.61 | 0.06 | 0.899 | Ge 43% |
| 151 | 7.19 to 7.29 | 0.64 | 0.06 | 0.895 | Ge 43% |
| 152 | 7.25 to 7.38 | 0.61 | 0.06 | 0.894 | Ge 44% |
| 153 | 7.34 to 7.42 | 0.61 | 0.02 | 0.892 | Ge 51% |
| 154 | 7.38 to 7.46 | 0.59 | 0.02 | 0.891 | Ge 52% |
| 155 | 7.41 to 7.48 | 0.62 | 0.02 | 0.890 | Ge 57% |
| 156 | 7.45 to 7.55 | 0.62 | 0.02 | 0.888 | Ge 59% |
| 157 | 7.57 to 7.73 | 0.61 | 0.03 | 0.885 | Ge 54% |
| 158 | 7.84 to 7.89 | 0.54 | 0.01 | 0.878 | Ge 59% |
| 159 | 8.02 to 8.10 | 0.50 | 0.07 | 0.872 | Ge 42% |
| 160 | 8.08 to 8.15 | 0.43 | 0.05 | 0.871 | Li 41% |
| 161 | 8.14 to 8.21 | 0.52 | 0.03 | 0.869 | Ge 46% |
| 162 | 8.23 to 8.33 | 0.49 | 0.04 | 0.866 | Ge 45% |
| 163 | 8.28 to 8.37 | 0.43 | 0.07 | 0.865 | Ge 38% |
| 164 | 8.36 to 8.44 | 0.27 | 0.18 | 0.862 | Li 36% |
| 165 | 8.38 to 8.49 | 0.42 | 0.07 | 0.861 | Ge 44% |
| 166 | 8.43 to 8.52 | 0.32 | 0.13 | 0.860 | Li 35% |
| 167 | 8.50 to 8.61 | 0.36 | 0.10 | 0.858 | Ge 36% |
| 168 | 8.61 to 8.78 | 0.40 | 0.04 | 0.853 | Ge 55% |
| 169 | 8.66 to 8.90 | 0.42 | 0.05 | 0.851 | Ge 52% |
| 170 | 8.74 to 8.92 | 0.40 | 0.07 | 0.849 | Ge 54% |
| 171 | 8.91 to 9.02 | 0.32 | 0.06 | 0.845 | Ge 57% |
| 172 | 9.03 to 9.14 | 0.37 | 0.04 | 0.841 | Ge 58% |
| 173 | 9.10 to 9.22 | 0.37 | 0.03 | 0.839 | Ge 57% |
| 174 | 9.17 to 9.27 | 0.34 | 0.04 | 0.837 | Ge 58% |
| 175 | 9.23 to 9.33 | 0.29 | 0.05 | 0.835 | Ge 54% |
| 176 | 9.31 to 9.36 | 0.11 | 0.11 | 0.833 | Ge 36% |
| 177 | 9.34 to 9.40 | 0.24 | 0.09 | 0.832 | Ge 49% |
| 178 | 9.36 to 9.48 | 0.27 | 0.09 | 0.831 | Ge 49% |
| 179 | 9.43 to 9.52 | 0.41 | 0.07 | 0.829 | Ge 47% |
| 180 | 9.53 to 9.60 | 0.34 | 0.05 | 0.825 | Ge 56% |
| 181 | 9.59 to 9.63 | 0.33 | 0.02 | 0.824 | Ge 61% |
| 182 | 9.62 to 9.71 | 0.33 | 0.03 | 0.822 | Ge 58% |
| 183 | 9.68 to 9.76 | 0.32 | 0.02 | 0.821 | Ge 58% |
| 184 | 9.76 to 9.82 | 0.32 | 0.02 | 0.818 | Ge 56% |
| 185 | 9.88 to 9.95 | 0.16 | 0.06 | 0.814 | Li 49% |
| 186 | 9.98 to 10.09 | 0.25 | 0.08 | 0.810 | Ge 50% |
| 187 | 10.06 to 10.27 | 0.23 | 0.04 | 0.806 | Ge 48% |
| 188 | 10.38 to 10.42 | 0.68 | 0.03 | 0.798 | Li 60% |
| 189 | 10.64 to 10.67 | −0.13 | 0.08 | 0.789 | Li 82% |
| 190 | 10.69 to 10.78 | 0.10 | 0.21 | 0.787 | Li 81% |
| 191 | 10.85 to 10.93 | 0.18 | 0.14 | 0.781 | Li 86% |
| 192 | 12.69 to 12.79 | −0.20 | 0.01 | 0.716 | Li 87% |

#### Expansion to first order

Warming at a fixed cell builds up a thermal pressure, positive in compression, whose slope with temperature is Σ c·γᵢ/V over the modes, where c is a mode's heat capacity. Letting the cell yield turns that into α = S·Σ c·γ/V. At 300 K, Cv = 2.8178 k per atom and V = 30.529 Å³ per atom, so Cv/V = 1.2743 MPa/K.

| Direction | γ, weighted by heat capacity | Thermal pressure's slope (MPa/K) | α (10⁻⁶/K) |
| --- | --- | --- | --- |
| xx | 0.425 | 0.542 | 16.91 |
| yy | 0.204 | 0.260 | 1.20 |
| zz | 0.790 | 1.007 | 11.81 |
| yz | 0.011 | 0.014 | 2.62 |
| xz | −0.049 | −0.062 | −2.89 |
| xy | 0.033 | 0.041 | 7.67 |

The first three add up to a volume coefficient of 29.9×10⁻⁶/K, and the shears are engineering strains. The tensor's principal values are 0.1, 11.8, 18.0×10⁻⁶/K. Zero-point motion alone swells the static cell by 0.28% in volume. The heat capacity at constant pressure adds T·V·α·C·α, which is 0.0145 k per atom at 300 K.

| T (K) | γ = αBV/Cv | α along a (10⁻⁶/K) | along b | along c | α volume | Volume over the static one (%) | Cp (J/(K mol of atoms)) |
| --- | --- | --- | --- | --- | --- | --- | --- |
| 30 | 0.644 | 10.01 | 2.38 | 1.60 | 9.32 | 0.288 | 4.392 |
| 40 | 0.583 | 12.30 | 3.76 | 2.56 | 12.85 | 0.299 | 6.691 |
| 50 | 0.537 | 13.73 | 4.72 | 3.59 | 15.62 | 0.313 | 8.822 |
| 75 | 0.471 | 15.45 | 6.04 | 6.02 | 20.46 | 0.359 | 13.193 |
| 100 | 0.438 | 16.12 | 6.70 | 7.84 | 23.54 | 0.414 | 16.318 |
| 125 | 0.420 | 16.44 | 7.09 | 9.09 | 25.57 | 0.476 | 18.499 |
| 150 | 0.409 | 16.62 | 7.34 | 9.94 | 26.94 | 0.542 | 20.024 |
| 200 | 0.397 | 16.79 | 7.63 | 10.95 | 28.56 | 0.681 | 21.896 |
| 250 | 0.391 | 16.87 | 7.78 | 11.48 | 29.42 | 0.826 | 22.928 |
| 300 | 0.387 | 16.91 | 7.87 | 11.79 | 29.93 | 0.974 | 23.549 |
| 350 | 0.385 | 16.93 | 7.92 | 11.99 | 30.24 | 1.125 | 23.952 |
| 400 | 0.384 | 16.95 | 7.96 | 12.12 | 30.46 | 1.277 | 24.229 |
| 450 | 0.383 | 16.96 | 7.98 | 12.21 | 30.60 | 1.429 | 24.430 |
| 500 | 0.382 | 16.96 | 8.00 | 12.27 | 30.71 | 1.583 | 24.583 |
| 600 | 0.381 | 16.97 | 8.03 | 12.36 | 30.85 | 1.891 | 24.799 |
| 700 | 0.381 | 16.98 | 8.04 | 12.41 | 30.94 | 2.200 | 24.948 |
| 800 | 0.380 | 16.98 | 8.05 | 12.45 | 30.99 | 2.509 | 25.061 |
| 900 | 0.380 | 16.98 | 8.06 | 12.47 | 31.03 | 2.819 | 25.153 |
| 1000 | 0.380 | 16.98 | 8.06 | 12.49 | 31.06 | 3.130 | 25.231 |

Under 30 K the mesh is too coarse for the few modes that count.

#### The quasi-harmonic approximation over volume

At each of these volumes the cell's shape and the atoms were relaxed in the static potential, and the phonons were calculated again. Energies are in meV per atom, the static one being measured from the static minimum.

| Change (%) | Volume (Å³/atom) | Static energy | Static pressure (GPa) | Lowest mode (THz) | Mean (THz) | Phonons' free energy at 0 K | 300 K | 600 K | 900 K | In the fit |
| --- | --- | --- | --- | --- | --- | --- | --- | --- | --- | --- |
| −3.5 | 29.461 | 2.12 | 0.670 | 0.10 | 4.883 | 30.29 | −30.81 | −172.95 | −354.84 | yes |
| −2.0 | 29.919 | 0.66 | 0.358 | 0.08 | 4.858 | 30.14 | −31.33 | −173.96 | −356.34 | yes |
| −1.0 | 30.224 | 0.16 | 0.172 | 0.08 | 4.842 | 30.04 | −31.67 | −174.63 | −357.35 | yes |
| 0.0 | 30.529 | 0.00 | 0.000 | 0.07 | 4.828 | 29.95 | −31.98 | −175.23 | −358.24 | yes |
| 1.0 | 30.834 | 0.15 | −0.158 | 0.07 | 4.814 | 29.86 | −32.30 | −175.84 | −359.14 | yes |
| 2.0 | 31.140 | 0.59 | −0.303 | 0.06 | 4.801 | 29.78 | −32.60 | −176.44 | −360.04 | yes |
| 3.5 | 31.598 | 0.71 | −0.435 | 0.05 | 4.780 | 29.65 | −32.83 | −176.87 | −360.67 | no |
| 5.0 | 32.056 | 2.24 | −0.629 | 0.03 | 4.756 | 29.51 | −33.40 | −177.97 | −362.31 | no |
| 7.0 | 32.666 | 5.08 | −0.856 | 0.03i | 4.728 | 29.33 | −34.03 | −179.19 | −364.14 | no |
| 9.5 | 33.429 | 9.75 | −1.100 | 0.05i | 4.697 | 29.14 | −34.55 | −180.19 | −365.62 | no |

Modes that are imaginary or under 0.1 THz are left out of the sums, and take their entropy with them. So the fit uses the longest run of volumes round the static one in which a real lowest mode keeps a third of its frequency, the share that is left out changes by under 0.05%, the cell relaxed, and the results lie on smooth curves.

The static energy is fitted by a third-order Birch–Murnaghan curve, which gives the calculated pressures within 0.01 GPa, and the phonons' free energy by a parabola, which misses it at 300 K by at most 0.010 meV per atom. Their sum F is least at the equilibrium volume. There B = V·∂²F/∂V², α = (∂s/∂V)/B with s the entropy, and Cp = Cv + T·V·B·α².

| T (K) | Volume (Å³/atom) | B (GPa) | α volume (10⁻⁶/K) | The same to first order | Cp (J/(K mol of atoms)) |
| --- | --- | --- | --- | --- | --- |
| 0 | 30.6146 | 16.4 | 0.0 | 0.0 | 0.000 |
| 50 | 30.6272 | 16.3 | 16.7 | 15.6 | 8.832 |
| 75 | 30.6419 | 16.3 | 21.6 | 20.5 | 13.202 |
| 100 | 30.6595 | 16.2 | 24.7 | 23.5 | 16.325 |
| 125 | 30.6797 | 16.2 | 26.7 | 25.6 | 18.502 |
| 150 | 30.7007 | 16.1 | 28.1 | 26.9 | 20.022 |
| 200 | 30.7452 | 16.1 | 29.8 | 28.6 | 21.885 |
| 250 | 30.7918 | 16.0 | 30.7 | 29.4 | 22.909 |
| 300 | 30.8396 | 15.9 | 31.2 | 29.9 | 23.522 |
| 350 | 30.8879 | 15.8 | 31.5 | 30.2 | 23.916 |
| 400 | 30.9366 | 15.7 | 31.7 | 30.5 | 24.186 |
| 450 | 30.9861 | 15.6 | 31.9 | 30.6 | 24.379 |
| 500 | 31.0357 | 15.5 | 32.0 | 30.7 | 24.523 |
| 600 | 31.1352 | 15.3 | 32.1 | 30.9 | 24.723 |

By 700 K the least free energy has left the volumes in the fit, and no value is given.

#### Error bars

The first-order calculation was repeated with a supercell of 768 atoms, a mesh of 6×6×4 and strains of ±1.0%. Its lowest mode is 0.17 THz. At 300 K the two runs give the following.

| Run | α along a (10⁻⁶/K) | along b | along c | α volume | γ = αBV/Cv | Static B (GPa) | Cp (J/(K mol of atoms)) | Entropy (J/(K mol of atoms)) |
| --- | --- | --- | --- | --- | --- | --- | --- | --- |
| Main | 16.91 | 7.87 | 11.79 | 29.93 | 0.39 | 16.49 | 23.55 | 36.82 |
| Repeated | 17.46 | 7.33 | 11.75 | 30.08 | 0.39 | 16.49 | 23.55 | 36.83 |

The fit over volume was repeated without an outer volume.

| Fit | B (GPa) | α volume (10⁻⁶/K) |
| --- | --- | --- |
| All volumes | 15.87 | 31.19 |
| Without the smallest | 15.78 | 31.46 |

| Value | Source | Arithmetic | Change |
| --- | --- | --- | --- |
| Volume expansion, first order (10⁻⁶/K) | supercell, mesh and strain | 30.08 − 29.93 | 0.15 |
| Volume expansion, first order (10⁻⁶/K) | the two theories | 31.19 − 29.93 | 1.26 |
| Volume expansion, quasi-harmonic over volume (10⁻⁶/K) | the two theories | 29.93 − 31.19 | −1.26 |
| Volume expansion, quasi-harmonic over volume (10⁻⁶/K) | the fit's range | 31.46 − 31.19 | 0.27 |
| Grüneisen parameter, αBV/Cv | supercell, mesh and strain | 0.39 − 0.39 | 0.00 |
| Grüneisen parameter, αBV/Cv | the two theories | 1.26 × 0.0129, which is BV/Cv in 10⁶ K | 0.02 |
| Cp (J/(K mol of atoms)) | supercell, mesh and strain | 23.55 − 23.55 | 0.00 |
| Cp (J/(K mol of atoms)) | the expansion's bar | 2 × 1.27/29.93 × 0.12, which is Cp − Cv | 0.01 |
| Vibrational entropy (J/(K mol of atoms)) | supercell, mesh and strain | 36.83 − 36.82 | 0.01 |
| Static bulk modulus (GPa) | supercell, mesh and strain | 16.49 − 16.49 | 0.00 |
| Bulk modulus, quasi-harmonic over volume (GPa) | the fit's range | 15.78 − 15.87 | −0.09 |

A value's bar is the root of the sum of the squares of its changes, and at least one in the last place that is printed.

### The polymorph's values

| At 300 K | Value | Error bar | The bar covers | Spread among orderings |
| --- | --- | --- | --- | --- |
| Volume expansion, first order (10⁻⁶/K) | 30.8 | ±0.9 | supercell, mesh and strain; the two theories | 0.7 |
| Volume expansion, quasi-harmonic over volume (10⁻⁶/K) | 31.7 | ±0.9 | the two theories; the fit's range | 0.4 |
| Grüneisen parameter, αBV/Cv | 0.40 | ±0.02 | supercell, mesh and strain; the two theories | 0.01 |
| Cp (J/(K mol of atoms)) | 23.55 | ±0.01 | supercell, mesh and strain; the expansion's bar | 0.00 |
| Vibrational entropy (J/(K mol of atoms)) | 36.83 | ±0.01 | supercell, mesh and strain | 0.01 |
| Static bulk modulus (GPa) | 16.7 | ±0.1 | supercell, mesh and strain | 0.2 |
| Bulk modulus, quasi-harmonic over volume (GPa) | 16.1 | ±0.1 | the fit's range | 0.2 |
| Cp (J/(g K)) | 0.314 | ±0.001 | supercell, mesh and strain; the expansion's bar | 0.000 |
| Debye temperature of the hot limit, from the mean square frequency (K) | 343 | not calculated | nothing | 0 |

The linear expansion of ordering F2-4 at 300 K, to first order and in 10⁻⁶/K, is:

| Run | Along a | Along b | Along c | Least principal value | Middle | Greatest |
| --- | --- | --- | --- | --- | --- | --- |
| Main | 11.1 | 15.9 | 11.3 | 1.9 | 11.6 | 17.9 |
| Repeated with other settings | 10.5 | 16.8 | 11.2 | 1.8 | 11.7 | 18.3 |

As a test, six supercells were drawn from the harmonic phonons' own distribution of displacements, with zero-point motion. This is the rms force that the harmonic constants miss in them, as a share of the whole, at the first of 100, 300 and 600 K where it passes 40%. The test's supercell is smaller than the phonons', and has harmonic constants of its own. A large share need not shift an element's mean frequency much.

| T (K) | All atoms of ordering F2-4 | Li | Cl | Ge | Se | Y | La |
| --- | --- | --- | --- | --- | --- | --- | --- |
| 300 | 22% | 45% | 34% | 18% | 22% | 24% | 28% |
| 600 | 40% | 84% | 55% | 26% | 39% | 34% | 35% |

| T (K) | All atoms of ordering F2-1 | Li | Cl | Ge | Se | Y | La |
| --- | --- | --- | --- | --- | --- | --- | --- |
| 300 | 23% | 50% | 44% | 19% | 22% | 25% | 25% |

Each error bar is the weighted mean of the orderings' own. No bar covers anharmonicity beyond the quasi-harmonic level or the functional's error. In ordering F2-4 40% of the rms force at 600 K isn't harmonic, so its values at that temperature and above are rough. For Li in ordering F2-4 45% of the rms force isn't harmonic at 300 K, so that element's motion is rough from there. For Li in ordering F2-1 50% of the rms force isn't harmonic at 300 K, so that element's motion is rough from there. No separate long-range electric term is added to the phonons, so the splitting of longitudinal from transverse optical modes is missing at Γ and rough near it. Values above room temperature assume that the phase survives.

## Thermal conductivity of the lattice of polymorph F2

The phonons here are calculated in the learned interatomic potential that was used for the structure search.

Phonons carry heat in two ways. Each mode travels as a particle until it is scattered, which gives κ = Σ c·v·v·τ/V from its heat capacity c, group velocity v and lifetime τ. Where branches lie closer together than their widths, heat also passes between them like a wave. That second part, the coherence, comes from the terms of the Green–Kubo formula that join two different branches at one wave vector, each weighted by a Lorentzian of their difference in frequency with the sum of their widths. It is negligible in simple crystals, but its share grows with temperature, and it can dominate in large or soft cells. Both need the modes' widths, and so the cubic part of the energy.

Polymorph F2 is an ensemble of orderings. The values are for ordering F2-4 (P1, 64 atoms) and ordering F2-1 (P1, 64 atoms), which stand for 63% and 36% of its weight at 300 K, each for itself and for any uncalculated orderings that are assigned to it. Its values are their averages with those weights, scaled to add up to one, at every temperature, and a spread is their weighted standard deviation. Each is a periodic ordering, so disorder within a crystal isn't included.

### Ordering F2-4

The structure (64 atoms in the primitive cell) is at rest in the potential, and its harmonic constants come from a supercell of 1280 atoms.

#### How anharmonic it is

Six supercells were drawn at each temperature from the harmonic phonons' own distribution of displacements, with zero-point motion and without modes under 0.3 THz. The measure is the rms of the force that the harmonic constants miss, over the rms of the whole force. The test's supercell is smaller than the phonons', and has harmonic constants of its own. Perturbation theory is taken here to be rough where that passes 0.4.

| T (K) | All atoms | Li | Cl | Ge | Se | Y | La |
| --- | --- | --- | --- | --- | --- | --- | --- |
| 100 | 0.167 | 0.373 | 0.310 | 0.136 | 0.155 | 0.151 | 0.182 |
| 300 | 0.224 | 0.454 | 0.341 | 0.182 | 0.217 | 0.240 | 0.284 |
| 600 | 0.404 | 0.840 | 0.550 | 0.259 | 0.386 | 0.336 | 0.349 |

#### Third-order force constants

Each atom of the primitive cell was moved by ±0.03 Å along each axis, together with each atom within 6.96 Å of it, in a supercell of 192 atoms. That took 111,384 supercells. From the force F on a third atom, Φ = −[F(+,+) − F(+,−) − F(−,+) + F(−,−)]/(4h²), where h is the step. The constants were kept for the 74,242 ordered sets of three atoms, the first in the primitive cell, that all lie within that range of one another. They should not depend on the order of the three, and averaging over the orders changed them by 1.13%. They should also sum to zero over any one atom, since moving the whole crystal costs nothing. The cut-off breaks that rule slightly, and restoring it changed them by 0.84%.

#### Widths

A mode decays into two others, or merges with one, at a rate given by the golden rule, and its width is that rate over 2π. The sum runs over a mesh of 48 wave vectors, of which 26 are distinct, with tetrahedra for the conservation of energy. Natural isotopes add a width that doesn't depend on temperature. Widths here are full widths in THz, and a lifetime is τ = 1/(2π × width). These are the optical modes at Γ. The rule fails for a mode that is wider than its frequency, and overstates the isotopes' width in a flat branch. No separate long-range electric term is added to the phonons, so the splitting of longitudinal from transverse optical modes is missing at Γ and rough near it.

| Mode | THz | Width at 100 K | 300 K | 600 K | From isotopes | Lifetime at 300 K (ps) |
| --- | --- | --- | --- | --- | --- | --- |
| 4 | 0.81 | 0.0226 | 0.0727 | 0.1468 | 0.0009 | 2.16 |
| 5 | 0.92 | 0.0169 | 0.0541 | 0.1090 | 0.0002 | 2.93 |
| 6 | 1.00 | 0.0185 | 0.0624 | 0.1267 | 0.0001 | 2.55 |
| 7 | 1.06 | 0.0084 | 0.0279 | 0.0565 | 0.0001 | 5.67 |
| 8 | 1.10 | 0.0091 | 0.0300 | 0.0606 | 0.0002 | 5.28 |
| 9 | 1.16 | 0.0102 | 0.0339 | 0.0686 | 0.0001 | 4.68 |
| 10 | 1.18 | 0.0090 | 0.0305 | 0.0620 | 0.0001 | 5.21 |
| 11 | 1.23 | 0.0084 | 0.0286 | 0.0581 | 0.0000 | 5.56 |
| 12 | 1.24 | 0.0088 | 0.0299 | 0.0607 | 0.0000 | 5.32 |
| 13 | 1.33 | 0.0181 | 0.0595 | 0.1201 | 0.0002 | 2.67 |
| 14 | 1.36 | 0.0126 | 0.0426 | 0.0865 | 0.0002 | 3.72 |
| 15 | 1.41 | 0.0159 | 0.0540 | 0.1098 | 0.0002 | 2.93 |
| 16 | 1.46 | 0.0154 | 0.0519 | 0.1053 | 0.0003 | 3.05 |
| 17 | 1.60 | 0.0163 | 0.0678 | 0.1418 | 0.0003 | 2.34 |
| 18 | 1.61 | 0.0147 | 0.0542 | 0.1115 | 0.0003 | 2.92 |
| 19 | 1.65 | 0.0205 | 0.0676 | 0.1367 | 0.0003 | 2.34 |
| 20 | 1.69 | 0.0178 | 0.0585 | 0.1182 | 0.0001 | 2.71 |
| 21 | 1.72 | 0.0193 | 0.0630 | 0.1274 | 0.0007 | 2.50 |
| 22 | 1.79 | 0.0274 | 0.0883 | 0.1779 | 0.0007 | 1.79 |
| 23 | 1.85 | 0.0102 | 0.0354 | 0.0723 | 0.0005 | 4.43 |
| 24 | 1.93 | 0.0215 | 0.0701 | 0.1414 | 0.0009 | 2.24 |
| 25 | 1.96 | 0.0314 | 0.1025 | 0.2070 | 0.0013 | 1.53 |
| 26 | 1.96 | 0.0213 | 0.0692 | 0.1397 | 0.0018 | 2.24 |
| 27 | 1.97 | 0.0134 | 0.0467 | 0.0953 | 0.0014 | 3.31 |
| 28 | 2.04 | 0.0202 | 0.0669 | 0.1354 | 0.0010 | 2.35 |
| 29 | 2.05 | 0.0116 | 0.0406 | 0.0829 | 0.0011 | 3.81 |
| 30 | 2.09 | 0.0159 | 0.0522 | 0.1057 | 0.0010 | 2.99 |
| 31 | 2.10 | 0.0147 | 0.0492 | 0.0997 | 0.0010 | 3.17 |
| 32 | 2.13 | 0.0187 | 0.0605 | 0.1220 | 0.0009 | 2.59 |
| 33 | 2.16 | 0.0174 | 0.0579 | 0.1171 | 0.0013 | 2.69 |
| 34 | 2.17 | 0.0160 | 0.0530 | 0.1072 | 0.0010 | 2.95 |
| 35 | 2.20 | 0.0126 | 0.0446 | 0.0914 | 0.0010 | 3.49 |
| 36 | 2.23 | 0.0153 | 0.0513 | 0.1039 | 0.0013 | 3.03 |
| 37 | 2.26 | 0.0092 | 0.0320 | 0.0652 | 0.0020 | 4.68 |
| 38 | 2.29 | 0.0135 | 0.0451 | 0.0916 | 0.0012 | 3.44 |
| 39 | 2.30 | 0.0197 | 0.0646 | 0.1306 | 0.0014 | 2.41 |
| 40 | 2.32 | 0.0135 | 0.0438 | 0.0883 | 0.0005 | 3.59 |
| 41 | 2.33 | 0.0112 | 0.0381 | 0.0773 | 0.0016 | 4.02 |
| 42 | 2.37 | 0.0147 | 0.0556 | 0.1149 | 0.0015 | 2.79 |
| 43 | 2.38 | 0.0241 | 0.0822 | 0.1675 | 0.0010 | 1.91 |
| 44 | 2.39 | 0.0149 | 0.0571 | 0.1185 | 0.0021 | 2.68 |
| 45 | 2.40 | 0.0152 | 0.0509 | 0.1031 | 0.0010 | 3.07 |
| 46 | 2.42 | 0.0178 | 0.1104 | 0.2425 | 0.0018 | 1.42 |
| 47 | 2.47 | 0.0199 | 0.0664 | 0.1345 | 0.0019 | 2.33 |
| 48 | 2.49 | 0.0213 | 0.0689 | 0.1390 | 0.0012 | 2.27 |
| 49 | 2.54 | 0.0206 | 0.0679 | 0.1373 | 0.0012 | 2.30 |
| 50 | 2.55 | 0.0156 | 0.0510 | 0.1029 | 0.0014 | 3.04 |
| 51 | 2.61 | 0.0154 | 0.0504 | 0.1020 | 0.0007 | 3.11 |
| 52 | 2.64 | 0.0197 | 0.0645 | 0.1304 | 0.0005 | 2.45 |
| 53 | 2.66 | 0.0203 | 0.0659 | 0.1330 | 0.0013 | 2.37 |
| 54 | 2.69 | 0.0233 | 0.0763 | 0.1542 | 0.0023 | 2.03 |
| 55 | 2.74 | 0.0377 | 0.1162 | 0.2333 | 0.0017 | 1.35 |
| 56 | 2.79 | 0.0105 | 0.0350 | 0.0708 | 0.0017 | 4.34 |
| 57 | 2.85 | 0.0244 | 0.0785 | 0.1582 | 0.0014 | 1.99 |
| 58 | 2.94 | 0.0169 | 0.0560 | 0.1134 | 0.0023 | 2.73 |
| 59 | 2.95 | 0.0261 | 0.0825 | 0.1661 | 0.0011 | 1.90 |
| 60 | 2.97 | 0.0209 | 0.0686 | 0.1386 | 0.0027 | 2.23 |
| 61 | 2.97 | 0.0184 | 0.0611 | 0.1238 | 0.0023 | 2.51 |
| 62 | 3.06 | 0.0187 | 0.0634 | 0.1286 | 0.0000 | 2.51 |
| 63 | 3.09 | 0.0164 | 0.0569 | 0.1157 | 0.0019 | 2.71 |
| 64 | 3.18 | 0.0189 | 0.0626 | 0.1269 | 0.0047 | 2.36 |
| 65 | 3.21 | 0.0260 | 0.0830 | 0.1672 | 0.0027 | 1.86 |
| 66 | 3.24 | 0.0200 | 0.0652 | 0.1320 | 0.0044 | 2.29 |
| 67 | 3.27 | 0.0213 | 0.0689 | 0.1392 | 0.0021 | 2.24 |
| 68 | 3.31 | 0.0217 | 0.0700 | 0.1413 | 0.0035 | 2.16 |
| 69 | 3.33 | 0.0180 | 0.0593 | 0.1200 | 0.0030 | 2.56 |
| 70 | 3.35 | 0.0162 | 0.0530 | 0.1072 | 0.0020 | 2.89 |
| 71 | 3.40 | 0.0195 | 0.0624 | 0.1259 | 0.0021 | 2.47 |
| 72 | 3.42 | 0.0301 | 0.0940 | 0.1891 | 0.0021 | 1.66 |
| 73 | 3.45 | 0.0241 | 0.0756 | 0.1522 | 0.0027 | 2.03 |
| 74 | 3.48 | 0.0183 | 0.0593 | 0.1199 | 0.0037 | 2.53 |
| 75 | 3.51 | 0.0274 | 0.0855 | 0.1720 | 0.0036 | 1.79 |
| 76 | 3.54 | 0.0197 | 0.0648 | 0.1311 | 0.0026 | 2.36 |
| 77 | 3.57 | 0.0189 | 0.0625 | 0.1267 | 0.0016 | 2.48 |
| 78 | 3.60 | 0.0180 | 0.0588 | 0.1190 | 0.0046 | 2.51 |
| 79 | 3.62 | 0.0207 | 0.0654 | 0.1317 | 0.0008 | 2.41 |
| 80 | 3.62 | 0.0213 | 0.0677 | 0.1364 | 0.0034 | 2.24 |
| 81 | 3.64 | 0.0244 | 0.0755 | 0.1516 | 0.0025 | 2.04 |
| 82 | 3.69 | 0.0265 | 0.0831 | 0.1673 | 0.0037 | 1.83 |
| 83 | 3.72 | 0.0208 | 0.0654 | 0.1317 | 0.0029 | 2.33 |
| 84 | 3.72 | 0.0257 | 0.0791 | 0.1589 | 0.0021 | 1.96 |
| 85 | 3.77 | 0.0213 | 0.0668 | 0.1344 | 0.0024 | 2.30 |
| 86 | 3.79 | 0.0232 | 0.0733 | 0.1476 | 0.0046 | 2.04 |
| 87 | 3.87 | 0.0342 | 0.1045 | 0.2098 | 0.0040 | 1.47 |
| 88 | 3.91 | 0.0306 | 0.0935 | 0.1878 | 0.0039 | 1.63 |
| 89 | 3.92 | 0.0317 | 0.0968 | 0.1943 | 0.0036 | 1.58 |
| 90 | 3.95 | 0.0298 | 0.0913 | 0.1833 | 0.0057 | 1.64 |
| 91 | 4.02 | 0.0316 | 0.0962 | 0.1930 | 0.0025 | 1.61 |
| 92 | 4.08 | 0.0374 | 0.1112 | 0.2226 | 0.0039 | 1.38 |
| 93 | 4.16 | 0.0233 | 0.0709 | 0.1423 | 0.0035 | 2.14 |
| 94 | 4.18 | 0.0294 | 0.0999 | 0.2031 | 0.0063 | 1.50 |
| 95 | 4.21 | 0.0264 | 0.0838 | 0.1691 | 0.0204 | 1.53 |
| 96 | 4.23 | 0.0239 | 0.0745 | 0.1501 | 0.0047 | 2.01 |
| 97 | 4.31 | 0.0188 | 0.0585 | 0.1176 | 0.0049 | 2.51 |
| 98 | 4.33 | 0.0277 | 0.0875 | 0.1765 | 0.0041 | 1.74 |
| 99 | 4.38 | 0.0336 | 0.1009 | 0.2022 | 0.0086 | 1.45 |
| 100 | 4.46 | 0.0352 | 0.1054 | 0.2111 | 0.0056 | 1.43 |
| 101 | 4.48 | 0.0269 | 0.0810 | 0.1623 | 0.0058 | 1.83 |
| 102 | 4.52 | 0.0180 | 0.0551 | 0.1106 | 0.0086 | 2.50 |
| 103 | 4.57 | 0.0207 | 0.0631 | 0.1266 | 0.0043 | 2.36 |
| 104 | 4.58 | 0.0385 | 0.1156 | 0.2317 | 0.0123 | 1.24 |
| 105 | 4.62 | 0.0339 | 0.1003 | 0.2006 | 0.0047 | 1.52 |
| 106 | 4.64 | 0.0309 | 0.0925 | 0.1853 | 0.0053 | 1.63 |
| 107 | 4.72 | 0.0275 | 0.0823 | 0.1647 | 0.0040 | 1.85 |
| 108 | 4.76 | 0.0445 | 0.1391 | 0.2805 | 0.0160 | 1.03 |
| 109 | 4.79 | 0.0379 | 0.1130 | 0.2263 | 0.0034 | 1.37 |
| 110 | 4.86 | 0.0418 | 0.1255 | 0.2515 | 0.0060 | 1.21 |
| 111 | 4.89 | 0.0435 | 0.1269 | 0.2535 | 0.0096 | 1.17 |
| 112 | 4.90 | 0.0356 | 0.1069 | 0.2144 | 0.0078 | 1.39 |
| 113 | 4.95 | 0.0369 | 0.1102 | 0.2208 | 0.0098 | 1.33 |
| 114 | 5.01 | 0.0553 | 0.1613 | 0.3222 | 0.0050 | 0.957 |
| 115 | 5.05 | 0.0369 | 0.1091 | 0.2182 | 0.0012 | 1.44 |
| 116 | 5.11 | 0.0658 | 0.2038 | 0.4101 | 0.0000 | 0.781 |
| 117 | 5.19 | 0.0364 | 0.1053 | 0.2101 | 0.0047 | 1.45 |
| 118 | 5.24 | 0.0529 | 0.1535 | 0.3064 | 0.0017 | 1.03 |
| 119 | 5.32 | 0.0378 | 0.1086 | 0.2165 | 0.0000 | 1.47 |
| 120 | 5.35 | 0.0509 | 0.1442 | 0.2869 | 0.0232 | 0.951 |
| 121 | 5.46 | 0.0299 | 0.0862 | 0.1720 | 0.0018 | 1.81 |
| 122 | 5.52 | 0.0365 | 0.1062 | 0.2121 | 0.0010 | 1.49 |
| 123 | 5.58 | 0.0423 | 0.1198 | 0.2385 | 0.0213 | 1.13 |
| 124 | 5.65 | 0.0501 | 0.1606 | 0.3250 | 0.0424 | 0.784 |
| 125 | 5.70 | 0.0348 | 0.0994 | 0.1981 | 0.0050 | 1.53 |
| 126 | 5.74 | 0.0352 | 0.1055 | 0.2118 | 0.0055 | 1.43 |
| 127 | 5.76 | 0.0382 | 0.1085 | 0.2165 | 0.0033 | 1.42 |
| 128 | 5.78 | 0.0336 | 0.0972 | 0.1943 | 0.0049 | 1.56 |
| 129 | 5.90 | 0.0313 | 0.0977 | 0.1971 | 0.0050 | 1.55 |
| 130 | 5.93 | 0.0220 | 0.0683 | 0.1376 | 0.0147 | 1.92 |
| 131 | 6.05 | 0.0311 | 0.1009 | 0.2042 | 0.0150 | 1.37 |
| 132 | 6.08 | 0.0215 | 0.0670 | 0.1351 | 0.0393 | 1.50 |
| 133 | 6.09 | 0.0209 | 0.0656 | 0.1323 | 0.0161 | 1.95 |
| 134 | 6.13 | 0.0185 | 0.0565 | 0.1137 | 0.0002 | 2.81 |
| 135 | 6.16 | 0.0226 | 0.0683 | 0.1370 | 0.0272 | 1.67 |
| 136 | 6.18 | 0.0173 | 0.0535 | 0.1076 | 0.0139 | 2.36 |
| 137 | 6.24 | 0.0163 | 0.0505 | 0.1016 | 0.0413 | 1.73 |
| 138 | 6.31 | 0.0188 | 0.0590 | 0.1191 | 0.0455 | 1.52 |
| 139 | 6.33 | 0.0241 | 0.0720 | 0.1446 | 0.0544 | 1.26 |
| 140 | 6.37 | 0.0277 | 0.0801 | 0.1600 | 0.0124 | 1.72 |
| 141 | 6.41 | 0.0352 | 0.1061 | 0.2132 | 0.0096 | 1.38 |
| 142 | 6.43 | 0.0223 | 0.0690 | 0.1389 | 0.0163 | 1.87 |
| 143 | 6.47 | 0.0431 | 0.1212 | 0.2411 | 0.0197 | 1.13 |
| 144 | 6.49 | 0.0201 | 0.0627 | 0.1264 | 0.0029 | 2.43 |
| 145 | 6.53 | 0.0338 | 0.0991 | 0.1984 | 0.0076 | 1.49 |
| 146 | 6.66 | 0.0160 | 0.0500 | 0.1006 | 0.0114 | 2.59 |
| 147 | 6.70 | 0.0436 | 0.1199 | 0.2380 | 0.0031 | 1.29 |
| 148 | 6.97 | 0.0869 | 0.2689 | 0.5420 | the rule fails | none |
| 149 | 7.08 | 0.0404 | 0.1220 | 0.2449 | 0.0267 | 1.07 |
| 150 | 7.14 | 0.0277 | 0.0838 | 0.1681 | 0.0153 | 1.61 |
| 151 | 7.18 | 0.0202 | 0.0610 | 0.1224 | 0.0000 | 2.61 |
| 152 | 7.27 | 0.0381 | 0.1070 | 0.2128 | 0.0570 | 0.970 |
| 153 | 7.33 | 0.0254 | 0.0759 | 0.1522 | 0.0160 | 1.73 |
| 154 | 7.38 | 0.0204 | 0.0599 | 0.1198 | 0.0060 | 2.42 |
| 155 | 7.45 | 0.0289 | 0.0807 | 0.1603 | 0.0198 | 1.58 |
| 156 | 7.51 | 0.0254 | 0.0741 | 0.1481 | 0.0000 | 2.15 |
| 157 | 7.68 | 0.0658 | 0.2177 | 0.4415 | 0.0052 | 0.714 |
| 158 | 7.81 | 0.5868 | 2.0825 | 4.2512 | the rule fails | none |
| 159 | 7.87 | 0.0778 | 0.2626 | 0.5336 | 0.0987 | 0.441 |
| 160 | 8.03 | 0.0414 | 0.1206 | 0.2412 | 0.0001 | 1.32 |
| 161 | 8.12 | 0.0358 | 0.0935 | 0.1842 | 0.0000 | 1.70 |
| 162 | 8.32 | 0.0387 | 0.1075 | 0.2136 | 0.0339 | 1.13 |
| 163 | 8.36 | 0.0879 | 0.2620 | 0.5253 | 0.0370 | 0.532 |
| 164 | 8.41 | 0.0888 | 0.2694 | 0.5408 | 0.4282 | 0.228 |
| 165 | 8.48 | 0.0509 | 0.1515 | 0.3034 | 0.0405 | 0.829 |
| 166 | 8.51 | 0.0414 | 0.1218 | 0.2437 | 0.0548 | 0.901 |
| 167 | 8.57 | 0.0471 | 0.1329 | 0.2645 | 0.0199 | 1.04 |
| 168 | 8.60 | 0.0374 | 0.1092 | 0.2182 | 0.0061 | 1.38 |
| 169 | 8.65 | 0.0565 | 0.1676 | 0.3357 | 0.0056 | 0.919 |
| 170 | 8.71 | 0.0304 | 0.0823 | 0.1629 | 0.0263 | 1.47 |
| 171 | 8.96 | 0.0253 | 0.0641 | 0.1258 | 0.1021 | 0.958 |
| 172 | 9.04 | 0.0350 | 0.0907 | 0.1785 | 0.0000 | 1.75 |
| 173 | 9.13 | 0.0308 | 0.0799 | 0.1572 | 0.0055 | 1.86 |
| 174 | 9.20 | 0.0239 | 0.0600 | 0.1175 | 0.2522 | 0.510 |
| 175 | 9.23 | 0.1998 | 0.5322 | 1.0504 | 0.0617 | 0.268 |
| 176 | 9.29 | 0.1682 | 0.4392 | 0.8646 | 0.1874 | 0.254 |
| 177 | 9.33 | 0.0432 | 0.1107 | 0.2175 | 0.2101 | 0.496 |
| 178 | 9.34 | 0.0299 | 0.0749 | 0.1467 | 0.0343 | 1.46 |
| 179 | 9.39 | 0.6276 | 1.6183 | 3.1796 | 0.0965 | 0.0928 |
| 180 | 9.51 | 0.0305 | 0.0755 | 0.1478 | 0.0441 | 1.33 |
| 181 | 9.63 | 0.0304 | 0.0758 | 0.1485 | 0.0913 | 0.953 |
| 182 | 9.69 | 0.0472 | 0.1173 | 0.2294 | 0.2668 | 0.414 |
| 183 | 9.71 | 0.0453 | 0.1110 | 0.2168 | 0.0518 | 0.977 |
| 184 | 9.78 | 0.0311 | 0.0739 | 0.1437 | 0.0000 | 2.15 |
| 185 | 9.86 | 0.2124 | 0.5757 | 1.1391 | 0.0000 | 0.276 |
| 186 | 10.02 | 0.1336 | 0.3444 | 0.6770 | 0.1861 | 0.300 |
| 187 | 10.10 | 0.0553 | 0.1330 | 0.2590 | 0.0558 | 0.843 |
| 188 | 10.25 | 0.7095 | 1.7156 | 3.3415 | 0.0000 | 0.0928 |
| 189 | 10.63 | 0.1333 | 0.3332 | 0.6519 | the rule fails | none |
| 190 | 10.68 | 0.1204 | 0.3174 | 0.6272 | 0.0000 | 0.501 |
| 191 | 10.86 | 0.1208 | 0.3242 | 0.6411 | 0.5303 | 0.186 |
| 192 | 12.70 | 0.1922 | 0.4114 | 0.7860 | 0.0000 | 0.387 |

Over the whole mesh at 300 K, with the branches numbered by frequency and the means weighted by heat capacity:

| Branch | Mean THz | Heat capacity (kJ/(m³ K)) | Mean speed (km/s) | Mean width (THz) | Particle conductivity (mW/(m K)) |
| --- | --- | --- | --- | --- | --- |
| 1 | 0.51 | 6.9 | 0.914 | 0.0239 | 45.9 |
| 2 | 0.64 | 6.9 | 1.028 | 0.0215 | 73.4 |
| 3 | 0.75 | 6.9 | 0.708 | 0.0344 | 18.5 |
| 4 | 0.84 | 7.1 | 0.446 | 0.0410 | 2.9 |
| 5 | 0.91 | 7.1 | 0.399 | 0.0373 | 2.4 |
| 6 | 0.98 | 7.1 | 0.485 | 0.0379 | 3.4 |
| 7 | 1.05 | 7.1 | 0.568 | 0.0396 | 6.0 |
| 8 | 1.11 | 7.1 | 0.535 | 0.0394 | 6.3 |
| 9 | 1.16 | 7.0 | 0.484 | 0.0393 | 4.7 |
| 10 | 1.21 | 7.0 | 0.414 | 0.0365 | 3.6 |
| 11 | 1.26 | 7.0 | 0.338 | 0.0423 | 1.5 |
| 12 | 1.32 | 7.0 | 0.307 | 0.0402 | 1.2 |
| 13 | 1.37 | 7.0 | 0.516 | 0.0482 | 3.5 |
| 14 | 1.44 | 7.0 | 0.467 | 0.0552 | 2.7 |
| 15 | 1.48 | 7.0 | 0.348 | 0.0589 | 1.0 |
| 16 | 1.54 | 7.0 | 0.404 | 0.0598 | 1.4 |
| 17 | 1.58 | 7.0 | 0.300 | 0.0691 | 0.6 |
| 18 | 1.62 | 7.0 | 0.234 | 0.0668 | 0.5 |
| 19 | 1.67 | 7.0 | 0.225 | 0.0678 | 0.4 |
| 20 | 1.72 | 7.0 | 0.214 | 0.0632 | 0.5 |
| 21 | 1.76 | 7.0 | 0.258 | 0.0606 | 0.5 |
| 22 | 1.80 | 7.0 | 0.316 | 0.0586 | 1.1 |
| 23 | 1.84 | 7.0 | 0.232 | 0.0606 | 0.5 |
| 24 | 1.88 | 7.0 | 0.258 | 0.0628 | 0.6 |
| 25 | 1.91 | 7.0 | 0.287 | 0.0742 | 0.6 |
| 26 | 1.94 | 7.0 | 0.238 | 0.0615 | 0.4 |
| 27 | 1.97 | 7.0 | 0.204 | 0.0623 | 0.3 |
| 28 | 1.99 | 7.0 | 0.211 | 0.0588 | 0.4 |
| 29 | 2.01 | 7.0 | 0.206 | 0.0560 | 0.4 |
| 30 | 2.04 | 7.0 | 0.192 | 0.0562 | 0.3 |
| 31 | 2.07 | 7.0 | 0.202 | 0.0544 | 0.4 |
| 32 | 2.09 | 7.0 | 0.240 | 0.0545 | 0.5 |
| 33 | 2.12 | 7.0 | 0.226 | 0.0495 | 0.5 |
| 34 | 2.14 | 7.0 | 0.235 | 0.0501 | 0.5 |
| 35 | 2.17 | 7.0 | 0.225 | 0.0512 | 0.5 |
| 36 | 2.20 | 7.0 | 0.269 | 0.0496 | 0.7 |
| 37 | 2.22 | 7.0 | 0.179 | 0.0479 | 0.3 |
| 38 | 2.25 | 7.0 | 0.211 | 0.0527 | 0.4 |
| 39 | 2.26 | 7.0 | 0.266 | 0.0527 | 0.9 |
| 40 | 2.28 | 7.0 | 0.193 | 0.0538 | 0.3 |
| 41 | 2.31 | 7.0 | 0.195 | 0.0539 | 0.4 |
| 42 | 2.33 | 7.0 | 0.147 | 0.0546 | 0.2 |
| 43 | 2.36 | 7.0 | 0.205 | 0.0565 | 0.4 |
| 44 | 2.38 | 7.0 | 0.204 | 0.0584 | 0.4 |
| 45 | 2.41 | 7.0 | 0.184 | 0.0619 | 0.3 |
| 46 | 2.43 | 7.0 | 0.229 | 0.0632 | 0.5 |
| 47 | 2.46 | 7.0 | 0.148 | 0.0621 | 0.2 |
| 48 | 2.49 | 7.0 | 0.170 | 0.0616 | 0.2 |
| 49 | 2.52 | 7.0 | 0.204 | 0.0591 | 0.3 |
| 50 | 2.54 | 7.0 | 0.232 | 0.0584 | 0.4 |
| 51 | 2.58 | 7.0 | 0.204 | 0.0572 | 0.3 |
| 52 | 2.62 | 7.0 | 0.223 | 0.0600 | 0.4 |
| 53 | 2.68 | 7.0 | 0.288 | 0.0748 | 0.5 |
| 54 | 2.71 | 7.0 | 0.323 | 0.0750 | 0.7 |
| 55 | 2.74 | 7.0 | 0.325 | 0.0821 | 0.7 |
| 56 | 2.78 | 7.0 | 0.232 | 0.0711 | 0.4 |
| 57 | 2.84 | 6.9 | 0.246 | 0.0858 | 0.3 |
| 58 | 2.89 | 6.9 | 0.524 | 0.0616 | 2.4 |
| 59 | 2.93 | 6.9 | 0.649 | 0.0728 | 3.1 |
| 60 | 2.97 | 6.9 | 0.471 | 0.0640 | 1.9 |
| 61 | 3.01 | 6.9 | 0.657 | 0.0679 | 3.3 |
| 62 | 3.08 | 6.9 | 0.295 | 0.0686 | 0.9 |
| 63 | 3.12 | 6.9 | 0.235 | 0.0566 | 0.5 |
| 64 | 3.18 | 6.9 | 0.309 | 0.0666 | 0.7 |
| 65 | 3.21 | 6.9 | 0.276 | 0.0687 | 0.6 |
| 66 | 3.24 | 6.9 | 0.369 | 0.0703 | 0.9 |
| 67 | 3.27 | 6.9 | 0.322 | 0.0687 | 0.8 |
| 68 | 3.30 | 6.9 | 0.223 | 0.0710 | 0.4 |
| 69 | 3.34 | 6.9 | 0.194 | 0.0717 | 0.3 |
| 70 | 3.37 | 6.9 | 0.169 | 0.0706 | 0.2 |
| 71 | 3.40 | 6.9 | 0.173 | 0.0682 | 0.2 |
| 72 | 3.43 | 6.9 | 0.189 | 0.0707 | 0.3 |
| 73 | 3.46 | 6.9 | 0.181 | 0.0743 | 0.2 |
| 74 | 3.49 | 6.9 | 0.182 | 0.0768 | 0.2 |
| 75 | 3.52 | 6.9 | 0.215 | 0.0807 | 0.3 |
| 76 | 3.54 | 6.9 | 0.185 | 0.0825 | 0.2 |
| 77 | 3.58 | 6.9 | 0.150 | 0.0812 | 0.1 |
| 78 | 3.60 | 6.9 | 0.250 | 0.0826 | 0.4 |
| 79 | 3.63 | 6.9 | 0.175 | 0.0823 | 0.2 |
| 80 | 3.66 | 6.9 | 0.159 | 0.0870 | 0.1 |
| 81 | 3.69 | 6.9 | 0.172 | 0.0780 | 0.2 |
| 82 | 3.72 | 6.9 | 0.177 | 0.0828 | 0.2 |
| 83 | 3.74 | 6.9 | 0.191 | 0.0820 | 0.2 |
| 84 | 3.77 | 6.9 | 0.205 | 0.0824 | 0.2 |
| 85 | 3.80 | 6.9 | 0.214 | 0.0868 | 0.3 |
| 86 | 3.84 | 6.9 | 0.211 | 0.0829 | 0.3 |
| 87 | 3.87 | 6.8 | 0.185 | 0.0964 | 0.2 |
| 88 | 3.90 | 6.8 | 0.243 | 0.0945 | 0.4 |
| 89 | 3.92 | 6.8 | 0.232 | 0.0927 | 0.4 |
| 90 | 3.95 | 6.8 | 0.280 | 0.0990 | 0.4 |
| 91 | 4.00 | 6.8 | 0.219 | 0.0919 | 0.3 |
| 92 | 4.05 | 6.8 | 0.447 | 0.0932 | 1.4 |
| 93 | 4.10 | 6.8 | 0.286 | 0.0941 | 0.5 |
| 94 | 4.16 | 6.8 | 0.196 | 0.0941 | 0.2 |
| 95 | 4.21 | 6.8 | 0.170 | 0.0993 | 0.2 |
| 96 | 4.25 | 6.8 | 0.157 | 0.0901 | 0.2 |
| 97 | 4.30 | 6.8 | 0.240 | 0.0859 | 0.3 |
| 98 | 4.34 | 6.8 | 0.277 | 0.0799 | 0.4 |
| 99 | 4.39 | 6.8 | 0.254 | 0.0952 | 0.3 |
| 100 | 4.44 | 6.8 | 0.229 | 0.0855 | 0.3 |
| 101 | 4.47 | 6.8 | 0.218 | 0.0891 | 0.2 |
| 102 | 4.51 | 6.8 | 0.122 | 0.0937 | 0.1 |
| 103 | 4.54 | 6.8 | 0.215 | 0.0942 | 0.2 |
| 104 | 4.58 | 6.8 | 0.173 | 0.1006 | 0.1 |
| 105 | 4.63 | 6.8 | 0.148 | 0.1005 | 0.1 |
| 106 | 4.69 | 6.7 | 0.182 | 0.1048 | 0.1 |
| 107 | 4.74 | 6.7 | 0.157 | 0.1171 | 0.1 |
| 108 | 4.78 | 6.7 | 0.201 | 0.1357 | 0.1 |
| 109 | 4.83 | 6.7 | 0.192 | 0.1221 | 0.2 |
| 110 | 4.86 | 6.7 | 0.161 | 0.1255 | 0.1 |
| 111 | 4.90 | 6.7 | 0.157 | 0.1404 | 0.1 |
| 112 | 4.94 | 6.7 | 0.166 | 0.1245 | 0.1 |
| 113 | 4.97 | 6.7 | 0.181 | 0.1338 | 0.1 |
| 114 | 5.03 | 6.7 | 0.207 | 0.1553 | 0.2 |
| 115 | 5.08 | 6.7 | 0.102 | 0.2413 | 0.0 |
| 116 | 5.15 | 6.7 | 0.214 | 0.1148 | 0.2 |
| 117 | 5.21 | 6.7 | 0.166 | 0.1191 | 0.1 |
| 118 | 5.27 | 6.7 | 0.098 | 0.1481 | 0.0 |
| 119 | 5.35 | 6.7 | 0.106 | 0.1455 | 0.0 |
| 120 | 5.38 | 6.6 | 0.133 | 0.1348 | 0.1 |
| 121 | 5.48 | 6.6 | 0.105 | 0.1018 | 0.0 |
| 122 | 5.54 | 6.6 | 0.180 | 0.1109 | 0.2 |
| 123 | 5.59 | 6.6 | 0.121 | 0.1433 | 0.1 |
| 124 | 5.62 | 6.6 | 0.135 | 0.1474 | 0.1 |
| 125 | 5.68 | 6.6 | 0.181 | 0.1066 | 0.1 |
| 126 | 5.73 | 6.6 | 0.229 | 0.1539 | 0.1 |
| 127 | 5.77 | 6.6 | 0.122 | 0.1051 | 0.1 |
| 128 | 5.83 | 6.6 | 0.158 | 0.1053 | 0.1 |
| 129 | 5.90 | 6.6 | 0.278 | 0.0951 | 0.5 |
| 130 | 5.95 | 6.6 | 0.158 | 0.1187 | 0.1 |
| 131 | 6.02 | 6.5 | 0.102 | 0.1785 | 0.0 |
| 132 | 6.09 | 6.5 | 0.116 | 0.0861 | 0.1 |
| 133 | 6.12 | 6.5 | 0.125 | 0.0871 | 0.1 |
| 134 | 6.15 | 6.5 | 0.187 | 0.0879 | 0.2 |
| 135 | 6.19 | 6.5 | 0.206 | 0.0863 | 0.2 |
| 136 | 6.22 | 6.5 | 0.273 | 0.0845 | 0.4 |
| 137 | 6.26 | 6.5 | 0.285 | 0.0878 | 0.5 |
| 138 | 6.31 | 6.5 | 0.108 | 0.0967 | 0.1 |
| 139 | 6.33 | 6.5 | 0.144 | 0.1047 | 0.1 |
| 140 | 6.36 | 6.5 | 0.139 | 0.1123 | 0.1 |
| 141 | 6.40 | 6.5 | 0.146 | 0.1148 | 0.1 |
| 142 | 6.44 | 6.5 | 0.123 | 0.1119 | 0.1 |
| 143 | 6.48 | 6.5 | 0.140 | 0.1365 | 0.1 |
| 144 | 6.54 | 6.5 | 0.626 | 0.1029 | 1.6 |
| 145 | 6.61 | 6.4 | 0.101 | 0.1201 | 0.0 |
| 146 | 6.71 | 6.4 | 0.827 | 0.0823 | 3.9 |
| 147 | 6.80 | 6.4 | 0.375 | 0.0992 | 1.1 |
| 148 | 6.96 | 6.4 | 0.191 | the rule fails | 0.1 |
| 149 | 7.03 | 6.4 | 0.217 | 0.1877 | 0.1 |
| 150 | 7.11 | 6.4 | 0.562 | 0.1040 | 1.5 |
| 151 | 7.23 | 6.3 | 0.227 | 0.1174 | 0.2 |
| 152 | 7.29 | 6.3 | 0.251 | 0.1475 | 0.3 |
| 153 | 7.36 | 6.3 | 0.141 | 0.1425 | 0.1 |
| 154 | 7.40 | 6.3 | 0.138 | 0.1540 | 0.1 |
| 155 | 7.43 | 6.3 | 0.135 | 0.1753 | 0.1 |
| 156 | 7.48 | 6.3 | 0.131 | 0.1616 | 0.0 |
| 157 | 7.60 | 6.3 | 0.267 | 0.1722 | 0.2 |
| 158 | 7.82 | 6.2 | 0.071 | the rule fails | 0.0 |
| 159 | 7.89 | 6.2 | 0.272 | 1.6830 | 0.0 |
| 160 | 8.07 | 6.2 | 0.244 | 0.2967 | 0.1 |
| 161 | 8.18 | 6.1 | 0.211 | 0.1821 | 0.1 |
| 162 | 8.26 | 6.1 | 0.361 | 0.1914 | 0.3 |
| 163 | 8.32 | 6.1 | 0.110 | 0.2337 | 0.0 |
| 164 | 8.39 | 6.1 | 0.259 | 0.3229 | 0.2 |
| 165 | 8.43 | 6.1 | 0.324 | 0.2408 | 0.2 |
| 166 | 8.47 | 6.1 | 0.126 | 0.4249 | 0.0 |
| 167 | 8.53 | 6.1 | 0.229 | 0.3531 | 0.1 |
| 168 | 8.69 | 6.0 | 0.381 | 0.1420 | 0.4 |
| 169 | 8.76 | 6.0 | 0.783 | 0.1861 | 1.5 |
| 170 | 8.85 | 6.0 | 0.119 | 0.1878 | 0.0 |
| 171 | 8.96 | 6.0 | 0.684 | 0.1700 | 1.4 |
| 172 | 9.08 | 5.9 | 0.424 | 0.1656 | 0.5 |
| 173 | 9.17 | 5.9 | 0.325 | 0.2125 | 0.3 |
| 174 | 9.21 | 5.9 | 0.117 | 0.2958 | 0.0 |
| 175 | 9.25 | 5.9 | 0.271 | 0.4894 | 0.1 |
| 176 | 9.29 | 5.9 | 0.150 | 0.8472 | 0.0 |
| 177 | 9.33 | 5.9 | 0.113 | 0.4343 | 0.0 |
| 178 | 9.36 | 5.9 | 0.146 | 0.5921 | 0.0 |
| 179 | 9.42 | 5.9 | 0.220 | 0.5654 | 0.1 |
| 180 | 9.54 | 5.8 | 0.253 | 0.2438 | 0.1 |
| 181 | 9.64 | 5.8 | 0.195 | 0.5161 | 0.1 |
| 182 | 9.67 | 5.8 | 0.286 | 0.3118 | 0.2 |
| 183 | 9.71 | 5.8 | 0.096 | 0.2604 | 0.0 |
| 184 | 9.81 | 5.8 | 0.102 | 0.4577 | 0.0 |
| 185 | 9.90 | 5.8 | 0.124 | 0.8100 | 0.0 |
| 186 | 10.02 | 5.7 | 0.200 | 0.3774 | 0.0 |
| 187 | 10.14 | 5.7 | 0.376 | 0.4648 | 0.1 |
| 188 | 10.28 | 5.7 | 0.115 | 1.9375 | 0.0 |
| 189 | 10.64 | 5.6 | 0.032 | the rule fails | 0.0 |
| 190 | 10.72 | 5.6 | 0.170 | 1.2288 | 0.0 |
| 191 | 10.89 | 5.5 | 0.150 | 1.3088 | 0.0 |
| 192 | 12.74 | 5.1 | 0.178 | 1.5766 | 0.0 |

The heat capacity comes to 1.27 MJ/(m³ K), and the last column to 0.243 W/(m K). The mean mode moves at 0.25 km/s and has a width of 0.19 THz, against a mean spacing between branches of 12.79/192 = 0.067 THz. Weighted by the particle conductivity, the median speed is 1.28 km/s, the median lifetime 9.6 ps and the median mean free path 13 nm.

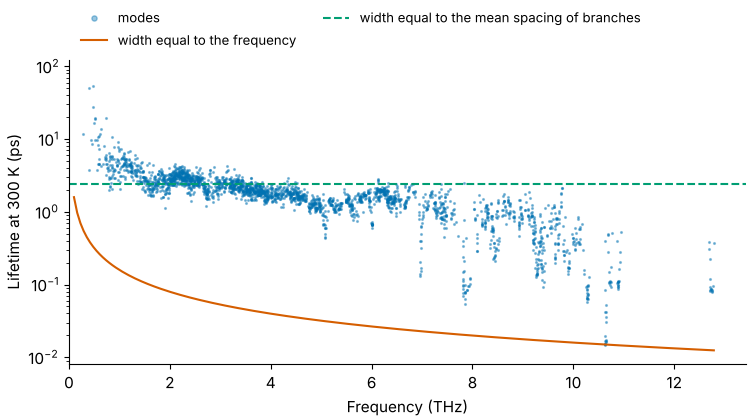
The lifetimes at 300 K of 2,500 modes of ordering F2-4, picked at random from the mesh's distinct wave vectors. Modes below the dashed line overlap their neighbours, as do some above it where branches crowd. Below the solid line a mode would hardly oscillate, and 1 of those drawn lies there. The short lifetimes in flat branches from 7.0 THz up are probably artefacts of the rule for isotopes, which fails there.

#### The conductivity

Conductivities are in W/(m K). x, y and z are the Cartesian axes in which the conventional cell's unit vectors are a = (1.000, 0.000, 0.000), b = (0.470, 0.883, 0.000), c = (0.001, 0.006, 1.000).

| T (K) | xx | yy | zz | yz | xz | xy | Mean as particles | Mean between branches | Mean in total | Width ÷ frequency, capped at 100%, mean by heat capacity |
| --- | --- | --- | --- | --- | --- | --- | --- | --- | --- | --- |
| 50 | 1.302 | 1.109 | 2.406 | −0.117 | 0.023 | −0.105 | 1.541 | 0.065 | 1.606 | 0.4% |
| 100 | 0.625 | 0.559 | 1.439 | −0.047 | 0.009 | −0.037 | 0.720 | 0.154 | 0.875 | 0.8% |
| 150 | 0.453 | 0.419 | 1.170 | −0.029 | 0.006 | −0.022 | 0.479 | 0.202 | 0.681 | 1.2% |
| 200 | 0.375 | 0.356 | 1.032 | −0.021 | 0.004 | −0.014 | 0.361 | 0.227 | 0.588 | 1.7% |
| 300 | 0.304 | 0.298 | 0.879 | −0.013 | 0.004 | −0.008 | 0.243 | 0.250 | 0.493 | 2.5% |
| 400 | 0.270 | 0.271 | 0.790 | −0.010 | 0.003 | −0.005 | 0.184 | 0.260 | 0.444 | 3.3% |
| 500 | 0.252 | 0.257 | 0.729 | −0.008 | 0.003 | −0.003 | 0.148 | 0.265 | 0.413 | 4.2% |
| 600 | 0.241 | 0.248 | 0.684 | −0.006 | 0.002 | −0.001 | 0.124 | 0.267 | 0.391 | 5.0% |
| 750 | 0.231 | 0.241 | 0.633 | −0.005 | 0.002 | 0.000 | 0.099 | 0.269 | 0.368 | 6.3% |
| 900 | 0.226 | 0.238 | 0.594 | −0.004 | 0.002 | 0.001 | 0.083 | 0.269 | 0.352 | 7.6% |

At 300 K the principal values are 0.292, 0.309 and 0.879, and the terms between branches give 51% of the mean. From 300 to 600 K the mean goes as T to the power −0.34, where particles with a classical heat capacity would give −1. The value at 50 K hangs on few modes, and is the least sure.

With the heat capacity C, the mean conductivity gives the diffusivity κ/C, which sets how fast a change of temperature spreads, and the effusivity √(κC), which sets how much heat a surface takes up.

| T (K) | κ (W/(m K)) | C (MJ/(m³ K)) | Diffusivity (mm²/s) | Effusivity (W √s/(m² K)) |
| --- | --- | --- | --- | --- |
| 100 | 0.875 | 0.886 | 0.987 | 880 |
| 300 | 0.493 | 1.27 | 0.387 | 790 |
| 600 | 0.391 | 1.34 | 0.293 | 720 |

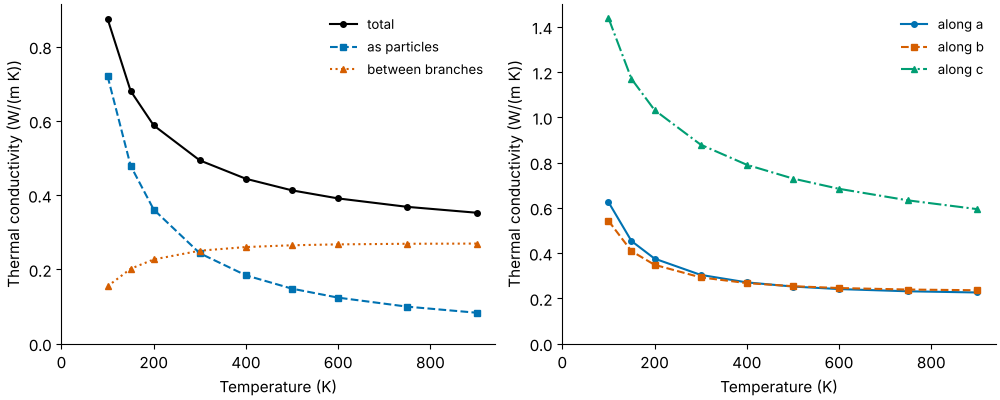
The lattice's thermal conductivity of ordering F2-4, from the first run (on a mesh, with Lorentzian lines), as the mean over directions with its two parts (left), and in total along the conventional cell's axes (right).

#### Which phonons carry it

| Frequency (THz) | Particle conductivity at 300 K (mW/(m K)) |
| --- | --- |
| 0.00 to 0.64 | 121.3 |
| 0.64 to 1.28 | 47.0 |
| 1.28 to 1.92 | 15.2 |
| 1.92 to 2.56 | 10.3 |
| 2.56 to 3.20 | 16.5 |
| 3.20 to 3.84 | 6.6 |
| 3.84 to 4.48 | 5.6 |
| 4.48 to 5.12 | 1.8 |
| 5.12 to 5.75 | 1.0 |
| 5.75 to 6.39 | 2.4 |
| 6.39 to 7.03 | 7.4 |
| 7.03 to 7.67 | 2.0 |
| 7.67 to 8.31 | 0.5 |
| 8.31 to 8.95 | 3.1 |
| 8.95 to 9.59 | 1.8 |
| 9.59 to 10.23 | 0.5 |
| 10.23 to 10.87 | 0.0 |
| 10.87 to 11.51 | 0.0 |
| 11.51 to 12.15 | 0.0 |
| 12.15 to 12.79 | 0.0 |

| Mean free path up to (nm) | Share of the particle conductivity |
| --- | --- |
| 0.24 | 0.9% |
| 0.48 | 4.0% |
| 0.96 | 12.7% |
| 1.9 | 23.7% |
| 3.9 | 35.8% |
| 7.7 | 42.1% |
| 15 | 52.8% |
| 31 | 65.5% |
| 62 | 74.1% |

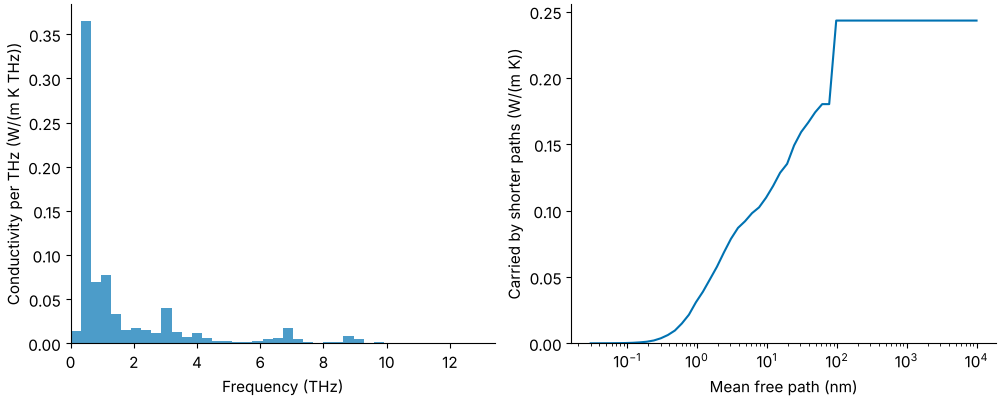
Which phonons of ordering F2-4 carry the particle part of the conductivity at 300 K, by frequency (left) and accumulated over mean free path (right). Half of it comes from under 0.6 THz, and half from paths shorter than 13 nm.

Walls a distance L apart add a rate of about v/L to each mode. This is the mean conductivity with them, taking the terms between branches as unchanged, beside that of an isotopically pure crystal.

| T (K) | Large crystal | L = 10 nm | L = 30 nm | L = 100 nm | L = 1,000 nm | No isotopes |
| --- | --- | --- | --- | --- | --- | --- |
| 100 | 0.875 | 0.358 | 0.465 | 0.596 | 0.806 | 0.907 |
| 300 | 0.493 | 0.368 | 0.407 | 0.447 | 0.486 | 0.503 |
| 600 | 0.391 | 0.341 | 0.360 | 0.377 | 0.389 | 0.394 |

#### Convergence

At 300 K, as means over directions in W/(m K):

| Run | Wave vectors | Range of the constants (Å) | As particles | Between branches | Total |
| --- | --- | --- | --- | --- | --- |
| Main | 48 | 6.96 | 0.243 | 0.250 | 0.493 |
| Coarser mesh | 18 | 6.96 | 0.114 | 0.277 | 0.391 |
| Coarser mesh and shorter range | 18 | 5.71 | 0.099 | 0.278 | 0.377 |

The runs' differences give an error bar on the mean at 300 K. Where the finer mesh gives more, what a mesh misses is taken to go as its spacing.

| Source | Arithmetic | Change (W/(m K)) |
| --- | --- | --- |
| Mesh, carried on to an endless one | (0.493 − 0.391)/(∛(48/18) − 1) | 0.264 |
| Range of the constants | 0.377 − 0.391 | −0.014 |

The root of the sum of their squares is 0.264 W/(m K).

A finite mesh misses the longest sound waves, and relaxation times treat collisions that keep the crystal momentum as if they resisted the flow. Both tend to make the value too low, and leaving out four-phonon scattering and defects makes it too high.

### Ordering F2-1

The structure (64 atoms in the primitive cell) is at rest in the potential, and its harmonic constants come from a supercell of 1280 atoms.

#### How anharmonic it is

Six supercells were drawn at each temperature from the harmonic phonons' own distribution of displacements, with zero-point motion and without modes under 0.3 THz. The measure is the rms of the force that the harmonic constants miss, over the rms of the whole force. The test's supercell is smaller than the phonons', and has harmonic constants of its own. Perturbation theory is taken here to be rough where that passes 0.4.

| T (K) | All atoms | Li | Cl | Ge | Se | Y | La |
| --- | --- | --- | --- | --- | --- | --- | --- |
| 100 | 0.155 | 0.315 | 0.253 | 0.141 | 0.148 | 0.133 | 0.159 |
| 300 | 0.233 | 0.503 | 0.440 | 0.189 | 0.217 | 0.251 | 0.253 |
| 600 | 0.365 | 0.618 | 0.498 | 0.279 | 0.361 | 0.412 | 0.464 |

#### Third-order force constants

Each atom of the primitive cell was moved by ±0.03 Å along each axis, together with each atom within 6.56 Å of it, in a supercell of 192 atoms. That took 90,936 supercells. From the force F on a third atom, Φ = −[F(+,+) − F(+,−) − F(−,+) + F(−,−)]/(4h²), where h is the step. The constants were kept for the 49,564 ordered sets of three atoms, the first in the primitive cell, that all lie within that range of one another. They should not depend on the order of the three, and averaging over the orders changed them by 0.92%. They should also sum to zero over any one atom, since moving the whole crystal costs nothing. The cut-off breaks that rule slightly, and restoring it changed them by 0.96%.

#### Widths

A mode decays into two others, or merges with one, at a rate given by the golden rule, and its width is that rate over 2π. The sum runs over a mesh of 48 wave vectors, of which 26 are distinct, with tetrahedra for the conservation of energy. Natural isotopes add a width that doesn't depend on temperature. Widths here are full widths in THz, and a lifetime is τ = 1/(2π × width). These are the optical modes at Γ. The rule fails for a mode that is wider than its frequency, and overstates the isotopes' width in a flat branch. No separate long-range electric term is added to the phonons, so the splitting of longitudinal from transverse optical modes is missing at Γ and rough near it.

| Mode | THz | Width at 100 K | 300 K | 600 K | From isotopes | Lifetime at 300 K (ps) |
| --- | --- | --- | --- | --- | --- | --- |
| 4 | 0.79 | 0.0221 | 0.0713 | 0.1440 | 0.0006 | 2.21 |
| 5 | 0.92 | 0.0185 | 0.0587 | 0.1182 | 0.0002 | 2.70 |
| 6 | 0.99 | 0.0150 | 0.0500 | 0.1013 | 0.0001 | 3.18 |
| 7 | 1.05 | 0.0111 | 0.0364 | 0.0736 | 0.0002 | 4.35 |
| 8 | 1.11 | 0.0121 | 0.0399 | 0.0806 | 0.0001 | 3.98 |
| 9 | 1.16 | 0.0089 | 0.0302 | 0.0614 | 0.0001 | 5.25 |
| 10 | 1.17 | 0.0113 | 0.0375 | 0.0758 | 0.0001 | 4.24 |
| 11 | 1.22 | 0.0089 | 0.0295 | 0.0598 | 0.0001 | 5.37 |
| 12 | 1.23 | 0.0089 | 0.0299 | 0.0606 | 0.0001 | 5.31 |
| 13 | 1.32 | 0.0226 | 0.0737 | 0.1488 | 0.0001 | 2.16 |
| 14 | 1.37 | 0.0166 | 0.0559 | 0.1135 | 0.0002 | 2.84 |
| 15 | 1.40 | 0.0168 | 0.0558 | 0.1130 | 0.0002 | 2.84 |
| 16 | 1.48 | 0.0128 | 0.0421 | 0.0851 | 0.0002 | 3.77 |
| 17 | 1.59 | 0.0129 | 0.0428 | 0.0866 | 0.0003 | 3.69 |
| 18 | 1.60 | 0.0152 | 0.0566 | 0.1168 | 0.0002 | 2.80 |
| 19 | 1.67 | 0.0172 | 0.0563 | 0.1136 | 0.0007 | 2.79 |
| 20 | 1.71 | 0.0185 | 0.0621 | 0.1262 | 0.0001 | 2.56 |
| 21 | 1.75 | 0.0212 | 0.0687 | 0.1386 | 0.0001 | 2.31 |
| 22 | 1.80 | 0.0285 | 0.0919 | 0.1853 | 0.0018 | 1.70 |
| 23 | 1.85 | 0.0151 | 0.0530 | 0.1084 | 0.0011 | 2.95 |
| 24 | 1.91 | 0.0251 | 0.0818 | 0.1652 | 0.0008 | 1.93 |
| 25 | 1.95 | 0.0142 | 0.0476 | 0.0966 | 0.0008 | 3.29 |
| 26 | 1.98 | 0.0106 | 0.0367 | 0.0748 | 0.0008 | 4.25 |
| 27 | 2.01 | 0.0282 | 0.0922 | 0.1863 | 0.0010 | 1.71 |
| 28 | 2.06 | 0.0173 | 0.0577 | 0.1171 | 0.0008 | 2.72 |
| 29 | 2.08 | 0.0135 | 0.0443 | 0.0895 | 0.0010 | 3.52 |
| 30 | 2.09 | 0.0099 | 0.0343 | 0.0699 | 0.0009 | 4.52 |
| 31 | 2.11 | 0.0123 | 0.0423 | 0.0861 | 0.0013 | 3.65 |
| 32 | 2.14 | 0.0280 | 0.0902 | 0.1817 | 0.0010 | 1.75 |
| 33 | 2.15 | 0.0148 | 0.0494 | 0.1002 | 0.0015 | 3.13 |
| 34 | 2.19 | 0.0167 | 0.0547 | 0.1104 | 0.0011 | 2.85 |
| 35 | 2.21 | 0.0112 | 0.0418 | 0.0861 | 0.0010 | 3.72 |
| 36 | 2.23 | 0.0136 | 0.0456 | 0.0923 | 0.0012 | 3.40 |
| 37 | 2.24 | 0.0112 | 0.0379 | 0.0768 | 0.0023 | 3.96 |
| 38 | 2.28 | 0.0107 | 0.0369 | 0.0751 | 0.0010 | 4.21 |
| 39 | 2.31 | 0.0118 | 0.0395 | 0.0800 | 0.0011 | 3.92 |
| 40 | 2.33 | 0.0136 | 0.0455 | 0.0921 | 0.0013 | 3.40 |
| 41 | 2.34 | 0.0150 | 0.0530 | 0.1086 | 0.0009 | 2.95 |
| 42 | 2.36 | 0.0127 | 0.0467 | 0.0962 | 0.0007 | 3.36 |
| 43 | 2.39 | 0.0179 | 0.0598 | 0.1210 | 0.0012 | 2.61 |
| 44 | 2.39 | 0.0245 | 0.0804 | 0.1625 | 0.0016 | 1.94 |
| 45 | 2.42 | 0.0198 | 0.0643 | 0.1299 | 0.0018 | 2.41 |
| 46 | 2.43 | 0.0177 | 0.0588 | 0.1191 | 0.0006 | 2.68 |
| 47 | 2.46 | 0.0171 | 0.0620 | 0.1275 | 0.0025 | 2.47 |
| 48 | 2.52 | 0.0235 | 0.0774 | 0.1565 | 0.0014 | 2.02 |
| 49 | 2.55 | 0.0190 | 0.0629 | 0.1271 | 0.0017 | 2.47 |
| 50 | 2.59 | 0.0177 | 0.0583 | 0.1179 | 0.0006 | 2.70 |
| 51 | 2.60 | 0.0185 | 0.0607 | 0.1227 | 0.0019 | 2.54 |
| 52 | 2.63 | 0.0182 | 0.0603 | 0.1222 | 0.0012 | 2.59 |
| 53 | 2.65 | 0.0191 | 0.0631 | 0.1278 | 0.0013 | 2.47 |
| 54 | 2.69 | 0.0203 | 0.0661 | 0.1334 | 0.0020 | 2.34 |
| 55 | 2.78 | 0.0247 | 0.0778 | 0.1566 | 0.0012 | 2.02 |
| 56 | 2.78 | 0.0244 | 0.0770 | 0.1549 | 0.0013 | 2.03 |
| 57 | 2.86 | 0.0256 | 0.0817 | 0.1646 | 0.0015 | 1.91 |
| 58 | 2.92 | 0.0152 | 0.0506 | 0.1024 | 0.0001 | 3.14 |
| 59 | 2.95 | 0.0185 | 0.0616 | 0.1248 | 0.0011 | 2.54 |
| 60 | 2.98 | 0.0318 | 0.1002 | 0.2016 | 0.0021 | 1.56 |
| 61 | 3.01 | 0.0163 | 0.0534 | 0.1081 | 0.0024 | 2.85 |
| 62 | 3.05 | 0.0172 | 0.0574 | 0.1162 | 0.0006 | 2.74 |
| 63 | 3.11 | 0.0185 | 0.0634 | 0.1288 | 0.0017 | 2.44 |
| 64 | 3.19 | 0.0193 | 0.0643 | 0.1302 | 0.0038 | 2.34 |
| 65 | 3.22 | 0.0263 | 0.0847 | 0.1710 | 0.0061 | 1.75 |
| 66 | 3.24 | 0.0332 | 0.1057 | 0.2131 | 0.0035 | 1.46 |
| 67 | 3.29 | 0.0183 | 0.0589 | 0.1189 | 0.0022 | 2.60 |
| 68 | 3.30 | 0.0228 | 0.0725 | 0.1461 | 0.0019 | 2.14 |
| 69 | 3.35 | 0.0209 | 0.0680 | 0.1375 | 0.0036 | 2.22 |
| 70 | 3.40 | 0.0196 | 0.0635 | 0.1282 | 0.0045 | 2.34 |
| 71 | 3.42 | 0.0202 | 0.0653 | 0.1320 | 0.0022 | 2.36 |
| 72 | 3.43 | 0.0191 | 0.0626 | 0.1267 | 0.0030 | 2.43 |
| 73 | 3.44 | 0.0214 | 0.0680 | 0.1372 | 0.0031 | 2.24 |
| 74 | 3.46 | 0.0179 | 0.0586 | 0.1186 | 0.0024 | 2.61 |
| 75 | 3.49 | 0.0161 | 0.0519 | 0.1048 | 0.0027 | 2.92 |
| 76 | 3.52 | 0.0172 | 0.0550 | 0.1109 | 0.0038 | 2.71 |
| 77 | 3.53 | 0.0129 | 0.0431 | 0.0876 | 0.0031 | 3.44 |
| 78 | 3.58 | 0.0178 | 0.0591 | 0.1199 | 0.0019 | 2.61 |
| 79 | 3.61 | 0.0200 | 0.0638 | 0.1287 | 0.0019 | 2.42 |
| 80 | 3.65 | 0.0158 | 0.0506 | 0.1022 | 0.0062 | 2.80 |
| 81 | 3.66 | 0.0218 | 0.0690 | 0.1391 | 0.0037 | 2.19 |
| 82 | 3.68 | 0.0313 | 0.0962 | 0.1933 | 0.0028 | 1.61 |
| 83 | 3.72 | 0.0219 | 0.0684 | 0.1377 | 0.0028 | 2.23 |
| 84 | 3.72 | 0.0260 | 0.0798 | 0.1603 | 0.0020 | 1.94 |
| 85 | 3.76 | 0.0187 | 0.0579 | 0.1164 | 0.0032 | 2.60 |
| 86 | 3.77 | 0.0262 | 0.0832 | 0.1678 | 0.0031 | 1.84 |
| 87 | 3.86 | 0.0302 | 0.0913 | 0.1832 | 0.0041 | 1.67 |
| 88 | 3.91 | 0.0319 | 0.0988 | 0.1985 | 0.0046 | 1.54 |
| 89 | 3.94 | 0.0325 | 0.0966 | 0.1933 | 0.0047 | 1.57 |
| 90 | 3.97 | 0.0248 | 0.0752 | 0.1507 | 0.0035 | 2.02 |
| 91 | 4.00 | 0.0281 | 0.0874 | 0.1758 | 0.0035 | 1.75 |
| 92 | 4.11 | 0.0275 | 0.0827 | 0.1656 | 0.0019 | 1.88 |
| 93 | 4.14 | 0.0236 | 0.0723 | 0.1450 | 0.0023 | 2.13 |
| 94 | 4.15 | 0.0248 | 0.0787 | 0.1586 | 0.0047 | 1.91 |
| 95 | 4.19 | 0.0282 | 0.0919 | 0.1860 | 0.0023 | 1.69 |
| 96 | 4.21 | 0.0282 | 0.0876 | 0.1764 | 0.0300 | 1.35 |
| 97 | 4.26 | 0.0183 | 0.0570 | 0.1146 | 0.0074 | 2.47 |
| 98 | 4.33 | 0.0289 | 0.0893 | 0.1796 | 0.0032 | 1.72 |
| 99 | 4.40 | 0.0229 | 0.0709 | 0.1426 | 0.0068 | 2.05 |
| 100 | 4.43 | 0.0379 | 0.1130 | 0.2261 | 0.0055 | 1.34 |
| 101 | 4.45 | 0.0227 | 0.0693 | 0.1391 | 0.0058 | 2.12 |
| 102 | 4.47 | 0.0377 | 0.1118 | 0.2237 | 0.0037 | 1.38 |
| 103 | 4.52 | 0.0342 | 0.1019 | 0.2040 | 0.0053 | 1.49 |
| 104 | 4.52 | 0.0221 | 0.0665 | 0.1333 | 0.0064 | 2.18 |
| 105 | 4.59 | 0.0260 | 0.0779 | 0.1560 | 0.0047 | 1.93 |
| 106 | 4.64 | 0.0285 | 0.0859 | 0.1723 | 0.0057 | 1.74 |
| 107 | 4.72 | 0.0338 | 0.1008 | 0.2020 | 0.0071 | 1.47 |
| 108 | 4.76 | 0.0520 | 0.1656 | 0.3348 | 0.0443 | 0.758 |
| 109 | 4.84 | 0.0541 | 0.1597 | 0.3194 | 0.0058 | 0.962 |
| 110 | 4.84 | 0.0536 | 0.1585 | 0.3170 | 0.0002 | 1.00 |
| 111 | 4.86 | 0.0478 | 0.1397 | 0.2790 | 0.0093 | 1.07 |
| 112 | 4.94 | 0.0423 | 0.1225 | 0.2444 | 0.0093 | 1.21 |
| 113 | 4.98 | 0.0373 | 0.1095 | 0.2188 | 0.0114 | 1.32 |
| 114 | 5.05 | 0.0660 | 0.2008 | 0.4037 | 0.0306 | 0.688 |
| 115 | 5.09 | 0.0425 | 0.1230 | 0.2453 | 0.0057 | 1.24 |
| 116 | 5.13 | 0.0354 | 0.1035 | 0.2067 | 0.0019 | 1.51 |
| 117 | 5.15 | 0.0477 | 0.1366 | 0.2721 | 0.0124 | 1.07 |
| 118 | 5.23 | 0.0522 | 0.1504 | 0.3000 | 0.0061 | 1.02 |
| 119 | 5.27 | 0.0539 | 0.1547 | 0.3084 | 0.0053 | 0.994 |
| 120 | 5.37 | 0.0353 | 0.1012 | 0.2017 | 0.0008 | 1.56 |
| 121 | 5.37 | 0.0370 | 0.1054 | 0.2099 | 0.0011 | 1.49 |
| 122 | 5.45 | 0.0276 | 0.0794 | 0.1583 | 0.0024 | 1.95 |
| 123 | 5.51 | 0.0330 | 0.0952 | 0.1900 | 0.0234 | 1.34 |
| 124 | 5.55 | 0.0293 | 0.0847 | 0.1689 | 0.0038 | 1.80 |
| 125 | 5.64 | 0.0653 | 0.2090 | 0.4229 | 0.0000 | 0.762 |
| 126 | 5.72 | 0.0535 | 0.1532 | 0.3058 | 0.0073 | 0.991 |
| 127 | 5.78 | 0.0271 | 0.0799 | 0.1598 | 0.0029 | 1.92 |
| 128 | 5.81 | 0.0263 | 0.0779 | 0.1560 | 0.0010 | 2.02 |
| 129 | 5.93 | 0.0309 | 0.1022 | 0.2077 | 0.0277 | 1.22 |
| 130 | 5.98 | 0.0208 | 0.0643 | 0.1293 | 0.0136 | 2.04 |
| 131 | 6.06 | 0.0317 | 0.0974 | 0.1960 | 0.0047 | 1.56 |
| 132 | 6.08 | 0.0176 | 0.0545 | 0.1097 | 0.0344 | 1.79 |
| 133 | 6.10 | 0.0196 | 0.0603 | 0.1213 | 0.0094 | 2.28 |
| 134 | 6.14 | 0.0173 | 0.0533 | 0.1072 | 0.0005 | 2.96 |
| 135 | 6.16 | 0.0228 | 0.0685 | 0.1373 | 0.0496 | 1.35 |
| 136 | 6.20 | 0.0171 | 0.0534 | 0.1075 | 0.0100 | 2.51 |
| 137 | 6.25 | 0.0176 | 0.0543 | 0.1092 | 0.0238 | 2.04 |
| 138 | 6.32 | 0.0183 | 0.0570 | 0.1149 | 0.0487 | 1.51 |
| 139 | 6.34 | 0.0299 | 0.0897 | 0.1802 | 0.0376 | 1.25 |
| 140 | 6.37 | 0.0311 | 0.0909 | 0.1819 | 0.0172 | 1.47 |
| 141 | 6.42 | 0.0342 | 0.1034 | 0.2080 | 0.0136 | 1.36 |
| 142 | 6.44 | 0.0249 | 0.0741 | 0.1486 | 0.0000 | 2.15 |
| 143 | 6.49 | 0.0362 | 0.1028 | 0.2048 | 0.0064 | 1.46 |
| 144 | 6.50 | 0.0191 | 0.0572 | 0.1147 | 0.0049 | 2.56 |
| 145 | 6.53 | 0.0373 | 0.1079 | 0.2155 | 0.0079 | 1.37 |
| 146 | 6.68 | 0.0177 | 0.0545 | 0.1097 | 0.0039 | 2.72 |
| 147 | 6.73 | 0.0383 | 0.1049 | 0.2080 | 0.0081 | 1.41 |
| 148 | 6.97 | 0.0767 | 0.2514 | 0.5109 | the rule fails | none |
| 149 | 7.09 | 0.0392 | 0.1155 | 0.2313 | 0.0282 | 1.11 |
| 150 | 7.15 | 0.0259 | 0.0759 | 0.1517 | 0.0147 | 1.76 |
| 151 | 7.19 | 0.0204 | 0.0600 | 0.1201 | 0.0000 | 2.65 |
| 152 | 7.27 | 0.0362 | 0.1031 | 0.2055 | 0.0209 | 1.28 |
| 153 | 7.35 | 0.0216 | 0.0647 | 0.1296 | 0.0269 | 1.74 |
| 154 | 7.39 | 0.0196 | 0.0576 | 0.1151 | 0.0065 | 2.49 |
| 155 | 7.45 | 0.0287 | 0.0787 | 0.1562 | 0.0545 | 1.19 |
| 156 | 7.52 | 0.0210 | 0.0596 | 0.1188 | 0.0000 | 2.67 |
| 157 | 7.71 | 0.0321 | 0.0945 | 0.1891 | 0.0042 | 1.61 |
| 158 | 7.89 | 0.0274 | 0.0827 | 0.1659 | 0.0000 | 1.92 |
| 159 | 8.02 | 0.0945 | 0.3224 | 0.6565 | 0.0000 | 0.494 |
| 160 | 8.08 | 0.3814 | 1.4084 | 2.8909 | 0.0000 | 0.113 |
| 161 | 8.13 | 0.0787 | 0.2482 | 0.5009 | 0.0358 | 0.560 |
| 162 | 8.33 | 0.0381 | 0.1073 | 0.2136 | 0.0496 | 1.01 |
| 163 | 8.37 | 0.0953 | 0.3122 | 0.6330 | 0.0163 | 0.484 |
| 164 | 8.42 | 0.0869 | 0.2591 | 0.5192 | 0.3857 | 0.247 |
| 165 | 8.49 | 0.0467 | 0.1396 | 0.2799 | 0.0404 | 0.884 |
| 166 | 8.52 | 0.0383 | 0.1114 | 0.2225 | 0.0360 | 1.08 |
| 167 | 8.58 | 0.0384 | 0.1073 | 0.2135 | 0.0271 | 1.18 |
| 168 | 8.61 | 0.0302 | 0.0846 | 0.1682 | 0.0022 | 1.83 |
| 169 | 8.67 | 0.1166 | 0.3911 | 0.7943 | 0.0044 | 0.402 |
| 170 | 8.71 | 0.0319 | 0.0887 | 0.1763 | 0.0282 | 1.36 |
| 171 | 8.95 | 0.0271 | 0.0697 | 0.1371 | 0.1104 | 0.884 |
| 172 | 9.02 | 0.0253 | 0.0644 | 0.1265 | 0.0000 | 2.47 |
| 173 | 9.13 | 0.0338 | 0.0886 | 0.1746 | 0.0105 | 1.61 |
| 174 | 9.21 | 0.0219 | 0.0554 | 0.1086 | 0.1028 | 1.01 |
| 175 | 9.24 | 0.0268 | 0.0694 | 0.1366 | 0.0904 | 0.996 |
| 176 | 9.31 | 0.1441 | 0.3837 | 0.7576 | 0.0210 | 0.393 |
| 177 | 9.34 | 0.0267 | 0.0681 | 0.1338 | 0.0329 | 1.58 |
| 178 | 9.38 | 0.0304 | 0.0760 | 0.1488 | 0.0535 | 1.23 |
| 179 | 9.50 | 0.1909 | 0.5021 | 0.9892 | 0.0289 | 0.300 |
| 180 | 9.54 | 0.0604 | 0.1582 | 0.3118 | 0.0075 | 0.960 |
| 181 | 9.62 | 0.0250 | 0.0620 | 0.1213 | the rule fails | none |
| 182 | 9.69 | 0.0787 | 0.2003 | 0.3930 | 0.2079 | 0.390 |
| 183 | 9.71 | 0.0379 | 0.0934 | 0.1826 | 0.0389 | 1.20 |
| 184 | 9.76 | 0.0335 | 0.0814 | 0.1588 | 0.0127 | 1.69 |
| 185 | 9.88 | 0.2009 | 0.5550 | 1.1008 | 0.0000 | 0.287 |
| 186 | 10.04 | 0.1218 | 0.3135 | 0.6159 | 0.1629 | 0.334 |
| 187 | 10.11 | 0.0593 | 0.1439 | 0.2806 | 0.0415 | 0.858 |
| 188 | 10.38 | 0.6554 | 1.6143 | 3.1515 | 0.0002 | 0.0986 |
| 189 | 10.66 | 0.0998 | 0.2512 | 0.4920 | the rule fails | none |
| 190 | 10.69 | 0.3398 | 0.8366 | 1.6352 | 0.0000 | 0.190 |
| 191 | 10.86 | 0.1074 | 0.2816 | 0.5552 | 0.0782 | 0.442 |
| 192 | 12.70 | 0.2123 | 0.4579 | 0.8758 | 0.2625 | 0.221 |

Over the whole mesh at 300 K, with the branches numbered by frequency and the means weighted by heat capacity:

| Branch | Mean THz | Heat capacity (kJ/(m³ K)) | Mean speed (km/s) | Mean width (THz) | Particle conductivity (mW/(m K)) |
| --- | --- | --- | --- | --- | --- |
| 1 | 0.51 | 6.9 | 0.888 | 0.0231 | 45.8 |
| 2 | 0.63 | 6.9 | 1.011 | 0.0209 | 74.4 |
| 3 | 0.75 | 6.9 | 0.677 | 0.0328 | 16.1 |
| 4 | 0.83 | 7.1 | 0.438 | 0.0391 | 3.3 |
| 5 | 0.91 | 7.1 | 0.462 | 0.0364 | 3.3 |
| 6 | 0.98 | 7.1 | 0.452 | 0.0365 | 3.1 |
| 7 | 1.04 | 7.0 | 0.546 | 0.0371 | 5.3 |
| 8 | 1.11 | 7.0 | 0.483 | 0.0410 | 5.0 |
| 9 | 1.16 | 7.0 | 0.408 | 0.0395 | 3.5 |
| 10 | 1.20 | 7.0 | 0.368 | 0.0387 | 2.5 |
| 11 | 1.25 | 7.0 | 0.383 | 0.0417 | 3.8 |
| 12 | 1.31 | 7.0 | 0.511 | 0.0424 | 4.2 |
| 13 | 1.38 | 7.0 | 0.546 | 0.0477 | 3.8 |
| 14 | 1.44 | 7.0 | 0.444 | 0.0542 | 2.3 |
| 15 | 1.49 | 7.0 | 0.348 | 0.0559 | 1.0 |
| 16 | 1.54 | 7.0 | 0.406 | 0.0574 | 1.4 |
| 17 | 1.59 | 7.0 | 0.296 | 0.0635 | 0.7 |
| 18 | 1.63 | 7.0 | 0.267 | 0.0540 | 0.7 |
| 19 | 1.68 | 7.0 | 0.207 | 0.0630 | 0.3 |
| 20 | 1.73 | 7.0 | 0.203 | 0.0646 | 0.3 |
| 21 | 1.77 | 7.0 | 0.368 | 0.0567 | 1.6 |
| 22 | 1.81 | 7.0 | 0.303 | 0.0617 | 1.1 |
| 23 | 1.85 | 7.0 | 0.255 | 0.0702 | 0.6 |
| 24 | 1.89 | 7.0 | 0.312 | 0.0658 | 0.8 |
| 25 | 1.91 | 7.0 | 0.286 | 0.0616 | 0.7 |
| 26 | 1.95 | 7.0 | 0.230 | 0.0545 | 0.5 |
| 27 | 1.98 | 7.0 | 0.242 | 0.0572 | 0.6 |
| 28 | 2.00 | 7.0 | 0.292 | 0.0570 | 0.7 |
| 29 | 2.03 | 7.0 | 0.245 | 0.0532 | 0.6 |
| 30 | 2.05 | 7.0 | 0.237 | 0.0497 | 0.6 |
| 31 | 2.08 | 7.0 | 0.220 | 0.0511 | 0.5 |
| 32 | 2.10 | 7.0 | 0.187 | 0.0519 | 0.3 |
| 33 | 2.13 | 7.0 | 0.234 | 0.0478 | 0.6 |
| 34 | 2.15 | 7.0 | 0.239 | 0.0456 | 0.6 |
| 35 | 2.17 | 7.0 | 0.248 | 0.0514 | 0.6 |
| 36 | 2.19 | 7.0 | 0.231 | 0.0548 | 0.5 |
| 37 | 2.22 | 7.0 | 0.195 | 0.0515 | 0.4 |
| 38 | 2.24 | 7.0 | 0.219 | 0.0504 | 0.4 |
| 39 | 2.27 | 7.0 | 0.211 | 0.0594 | 0.4 |
| 40 | 2.29 | 7.0 | 0.199 | 0.0613 | 0.4 |
| 41 | 2.31 | 7.0 | 0.188 | 0.0625 | 0.3 |
| 42 | 2.34 | 7.0 | 0.164 | 0.0618 | 0.2 |
| 43 | 2.36 | 7.0 | 0.232 | 0.0582 | 0.5 |
| 44 | 2.39 | 7.0 | 0.180 | 0.0581 | 0.3 |
| 45 | 2.42 | 7.0 | 0.215 | 0.0553 | 0.4 |
| 46 | 2.45 | 7.0 | 0.191 | 0.0570 | 0.3 |
| 47 | 2.48 | 7.0 | 0.233 | 0.0616 | 0.4 |
| 48 | 2.51 | 7.0 | 0.209 | 0.0588 | 0.3 |
| 49 | 2.53 | 7.0 | 0.174 | 0.0640 | 0.3 |
| 50 | 2.57 | 7.0 | 0.186 | 0.0662 | 0.3 |
| 51 | 2.60 | 7.0 | 0.245 | 0.0630 | 0.5 |
| 52 | 2.64 | 7.0 | 0.214 | 0.0687 | 0.3 |
| 53 | 2.67 | 7.0 | 0.197 | 0.0651 | 0.3 |
| 54 | 2.71 | 7.0 | 0.257 | 0.0779 | 0.4 |
| 55 | 2.74 | 7.0 | 0.254 | 0.0801 | 0.4 |
| 56 | 2.79 | 6.9 | 0.377 | 0.0666 | 1.1 |
| 57 | 2.84 | 6.9 | 0.251 | 0.0700 | 0.5 |
| 58 | 2.88 | 6.9 | 0.239 | 0.0791 | 0.4 |
| 59 | 2.94 | 6.9 | 0.513 | 0.0688 | 2.2 |
| 60 | 2.97 | 6.9 | 0.619 | 0.0753 | 2.8 |
| 61 | 3.01 | 6.9 | 0.573 | 0.0685 | 2.6 |
| 62 | 3.08 | 6.9 | 0.462 | 0.0727 | 1.8 |
| 63 | 3.14 | 6.9 | 0.374 | 0.0599 | 1.1 |
| 64 | 3.20 | 6.9 | 0.241 | 0.0648 | 0.5 |
| 65 | 3.23 | 6.9 | 0.307 | 0.0684 | 0.6 |
| 66 | 3.25 | 6.9 | 0.349 | 0.0676 | 0.8 |
| 67 | 3.28 | 6.9 | 0.285 | 0.0697 | 0.5 |
| 68 | 3.31 | 6.9 | 0.217 | 0.0719 | 0.3 |
| 69 | 3.35 | 6.9 | 0.185 | 0.0712 | 0.2 |
| 70 | 3.38 | 6.9 | 0.163 | 0.0687 | 0.2 |
| 71 | 3.40 | 6.9 | 0.168 | 0.0699 | 0.2 |
| 72 | 3.43 | 6.9 | 0.175 | 0.0700 | 0.2 |
| 73 | 3.45 | 6.9 | 0.174 | 0.0660 | 0.2 |
| 74 | 3.48 | 6.9 | 0.152 | 0.0738 | 0.2 |
| 75 | 3.51 | 6.9 | 0.144 | 0.0675 | 0.1 |
| 76 | 3.54 | 6.9 | 0.191 | 0.0732 | 0.2 |
| 77 | 3.57 | 6.9 | 0.156 | 0.0737 | 0.2 |
| 78 | 3.60 | 6.9 | 0.216 | 0.0720 | 0.3 |
| 79 | 3.63 | 6.9 | 0.279 | 0.0725 | 0.6 |
| 80 | 3.65 | 6.9 | 0.254 | 0.0713 | 0.6 |
| 81 | 3.67 | 6.9 | 0.160 | 0.0756 | 0.2 |
| 82 | 3.71 | 6.9 | 0.149 | 0.0777 | 0.1 |
| 83 | 3.74 | 6.9 | 0.146 | 0.0807 | 0.1 |
| 84 | 3.77 | 6.9 | 0.152 | 0.0824 | 0.1 |
| 85 | 3.81 | 6.9 | 0.232 | 0.0830 | 0.3 |
| 86 | 3.84 | 6.8 | 0.240 | 0.0882 | 0.3 |
| 87 | 3.87 | 6.8 | 0.181 | 0.0875 | 0.2 |
| 88 | 3.90 | 6.8 | 0.247 | 0.0904 | 0.3 |
| 89 | 3.92 | 6.8 | 0.187 | 0.0915 | 0.2 |
| 90 | 3.95 | 6.8 | 0.228 | 0.0866 | 0.3 |
| 91 | 4.00 | 6.8 | 0.365 | 0.0836 | 1.1 |
| 92 | 4.04 | 6.8 | 0.412 | 0.0786 | 1.2 |
| 93 | 4.08 | 6.8 | 0.339 | 0.0861 | 0.7 |
| 94 | 4.14 | 6.8 | 0.233 | 0.0824 | 0.3 |
| 95 | 4.20 | 6.8 | 0.135 | 0.1226 | 0.1 |
| 96 | 4.23 | 6.8 | 0.167 | 0.0906 | 0.1 |
| 97 | 4.27 | 6.8 | 0.177 | 0.0817 | 0.2 |
| 98 | 4.32 | 6.8 | 0.269 | 0.0777 | 0.4 |
| 99 | 4.38 | 6.8 | 0.325 | 0.0827 | 0.6 |
| 100 | 4.42 | 6.8 | 0.191 | 0.0875 | 0.2 |
| 101 | 4.46 | 6.8 | 0.227 | 0.0878 | 0.3 |
| 102 | 4.49 | 6.8 | 0.170 | 0.0939 | 0.2 |
| 103 | 4.53 | 6.8 | 0.178 | 0.1088 | 0.1 |
| 104 | 4.55 | 6.8 | 0.202 | 0.1073 | 0.2 |
| 105 | 4.60 | 6.8 | 0.233 | 0.1030 | 0.2 |
| 106 | 4.65 | 6.7 | 0.226 | 0.1019 | 0.2 |
| 107 | 4.71 | 6.7 | 0.136 | 0.1392 | 0.1 |
| 108 | 4.76 | 6.7 | 0.109 | 0.1683 | 0.0 |
| 109 | 4.82 | 6.7 | 0.175 | 0.1500 | 0.1 |
| 110 | 4.86 | 6.7 | 0.074 | 0.1633 | 0.0 |
| 111 | 4.89 | 6.7 | 0.119 | 0.1525 | 0.0 |
| 112 | 4.95 | 6.7 | 0.164 | 0.1441 | 0.1 |
| 113 | 4.99 | 6.7 | 0.090 | 0.1423 | 0.0 |
| 114 | 5.04 | 6.7 | 0.113 | 0.1552 | 0.0 |
| 115 | 5.10 | 6.7 | 0.197 | 0.1285 | 0.1 |
| 116 | 5.14 | 6.7 | 0.136 | 0.1521 | 0.1 |
| 117 | 5.21 | 6.7 | 0.149 | 0.1546 | 0.1 |
| 118 | 5.28 | 6.7 | 0.205 | 0.1528 | 0.1 |
| 119 | 5.36 | 6.6 | 0.509 | 0.1259 | 1.1 |
| 120 | 5.41 | 6.6 | 0.253 | 0.1063 | 0.4 |
| 121 | 5.44 | 6.6 | 0.236 | 0.0956 | 0.3 |
| 122 | 5.48 | 6.6 | 0.258 | 0.1136 | 0.3 |
| 123 | 5.51 | 6.6 | 0.064 | 0.1269 | 0.0 |
| 124 | 5.59 | 6.6 | 0.229 | 0.1640 | 0.2 |
| 125 | 5.65 | 6.6 | 0.245 | 0.2010 | 0.4 |
| 126 | 5.70 | 6.6 | 0.270 | 0.1135 | 0.4 |
| 127 | 5.75 | 6.6 | 0.360 | 0.1478 | 0.4 |
| 128 | 5.83 | 6.6 | 0.122 | 0.1019 | 0.1 |
| 129 | 5.92 | 6.6 | 0.409 | 0.1204 | 1.0 |
| 130 | 5.97 | 6.6 | 0.177 | 0.0905 | 0.2 |
| 131 | 6.02 | 6.5 | 0.149 | 0.1777 | 0.1 |
| 132 | 6.09 | 6.5 | 0.087 | 0.1016 | 0.0 |
| 133 | 6.12 | 6.5 | 0.094 | 0.0940 | 0.0 |
| 134 | 6.16 | 6.5 | 0.148 | 0.1063 | 0.1 |
| 135 | 6.18 | 6.5 | 0.257 | 0.0946 | 0.3 |
| 136 | 6.23 | 6.5 | 0.300 | 0.0928 | 0.4 |
| 137 | 6.27 | 6.5 | 0.251 | 0.0928 | 0.4 |
| 138 | 6.31 | 6.5 | 0.157 | 0.0997 | 0.1 |
| 139 | 6.34 | 6.5 | 0.139 | 0.1151 | 0.1 |
| 140 | 6.38 | 6.5 | 0.160 | 0.1072 | 0.1 |
| 141 | 6.41 | 6.5 | 0.198 | 0.1185 | 0.2 |
| 142 | 6.46 | 6.5 | 0.198 | 0.1138 | 0.2 |
| 143 | 6.51 | 6.5 | 0.401 | 0.1233 | 0.6 |
| 144 | 6.57 | 6.5 | 0.632 | 0.0937 | 1.8 |
| 145 | 6.62 | 6.4 | 0.221 | 0.1103 | 0.2 |
| 146 | 6.73 | 6.4 | 0.860 | 0.0840 | 4.2 |
| 147 | 6.82 | 6.4 | 0.383 | 0.0950 | 1.0 |
| 148 | 6.96 | 6.4 | 0.159 | the rule fails | 0.1 |
| 149 | 7.04 | 6.4 | 0.237 | 0.1542 | 0.2 |
| 150 | 7.12 | 6.3 | 0.575 | 0.0931 | 1.7 |
| 151 | 7.23 | 6.3 | 0.218 | 0.1245 | 0.2 |
| 152 | 7.29 | 6.3 | 0.269 | 0.1269 | 0.4 |
| 153 | 7.37 | 6.3 | 0.148 | 0.1209 | 0.1 |
| 154 | 7.41 | 6.3 | 0.156 | 0.1296 | 0.1 |
| 155 | 7.45 | 6.3 | 0.136 | 0.1561 | 0.1 |
| 156 | 7.49 | 6.3 | 0.131 | 0.1476 | 0.1 |
| 157 | 7.62 | 6.3 | 0.281 | 0.1371 | 0.3 |
| 158 | 7.86 | 6.2 | 0.082 | 0.5802 | 0.0 |
| 159 | 8.05 | 6.2 | 0.194 | 0.5327 | 0.1 |
| 160 | 8.11 | 6.2 | 0.143 | 1.2737 | 0.0 |
| 161 | 8.19 | 6.1 | 0.162 | 0.4322 | 0.0 |
| 162 | 8.27 | 6.1 | 0.352 | 0.2208 | 0.2 |
| 163 | 8.33 | 6.1 | 0.117 | 0.2785 | 0.0 |
| 164 | 8.41 | 6.1 | 0.257 | 0.3328 | 0.1 |
| 165 | 8.44 | 6.1 | 0.289 | 0.2173 | 0.2 |
| 166 | 8.48 | 6.1 | 0.155 | 0.3737 | 0.0 |
| 167 | 8.55 | 6.1 | 0.211 | 0.4046 | 0.1 |
| 168 | 8.69 | 6.0 | 0.369 | 0.1573 | 0.4 |
| 169 | 8.78 | 6.0 | 0.815 | 0.2452 | 1.3 |
| 170 | 8.84 | 6.0 | 0.185 | 0.2204 | 0.1 |
| 171 | 8.95 | 6.0 | 0.744 | 0.1969 | 1.6 |
| 172 | 9.08 | 5.9 | 0.470 | 0.1249 | 0.8 |
| 173 | 9.17 | 5.9 | 0.356 | 0.1316 | 0.4 |
| 174 | 9.22 | 5.9 | 0.302 | 0.1644 | 0.3 |
| 175 | 9.26 | 5.9 | 0.220 | 0.2269 | 0.2 |
| 176 | 9.33 | 5.9 | 0.107 | 0.5526 | 0.0 |
| 177 | 9.36 | 5.9 | 0.158 | 0.4113 | 0.0 |
| 178 | 9.40 | 5.9 | 0.231 | 0.3140 | 0.1 |
| 179 | 9.46 | 5.9 | 0.190 | 0.5278 | 0.0 |
| 180 | 9.58 | 5.8 | 0.120 | 0.3200 | 0.0 |
| 181 | 9.62 | 5.8 | 0.088 | the rule fails | 0.0 |
| 182 | 9.67 | 5.8 | 0.444 | 0.2783 | 0.4 |
| 183 | 9.71 | 5.8 | 0.065 | 0.2832 | 0.0 |
| 184 | 9.79 | 5.8 | 0.125 | 0.3673 | 0.0 |
| 185 | 9.91 | 5.8 | 0.127 | 0.8880 | 0.0 |
| 186 | 10.04 | 5.7 | 0.198 | 0.3463 | 0.0 |
| 187 | 10.16 | 5.7 | 0.440 | 0.3188 | 0.2 |
| 188 | 10.40 | 5.6 | 0.069 | 3.3921 | 0.0 |
| 189 | 10.66 | 5.6 | 0.050 | the rule fails | 0.0 |
| 190 | 10.73 | 5.6 | 0.186 | 1.2757 | 0.0 |
| 191 | 10.88 | 5.5 | 0.134 | 1.3949 | 0.0 |
| 192 | 12.74 | 5.1 | 0.181 | 1.6648 | 0.0 |

The heat capacity comes to 1.27 MJ/(m³ K), and the last column to 0.250 W/(m K). The mean mode moves at 0.26 km/s and has a width of 0.18 THz, against a mean spacing between branches of 12.79/192 = 0.067 THz. Weighted by the particle conductivity, the median speed is 1.26 km/s, the median lifetime 8.0 ps and the median mean free path 12 nm.

#### The conductivity

Conductivities are in W/(m K). x, y and z are the Cartesian axes in which the conventional cell's unit vectors are a = (1.000, 0.000, 0.000), b = (0.471, 0.882, 0.000), c = (0.006, −0.002, 1.000).

| T (K) | xx | yy | zz | yz | xz | xy | Mean as particles | Mean between branches | Mean in total | Width ÷ frequency, capped at 100%, mean by heat capacity |
| --- | --- | --- | --- | --- | --- | --- | --- | --- | --- | --- |
| 50 | 1.045 | 1.276 | 2.530 | 0.127 | −0.096 | 0.001 | 1.547 | 0.070 | 1.617 | 0.4% |
| 100 | 0.532 | 0.613 | 1.530 | 0.053 | −0.039 | −0.001 | 0.731 | 0.161 | 0.892 | 0.8% |
| 150 | 0.400 | 0.444 | 1.247 | 0.035 | −0.024 | −0.002 | 0.490 | 0.207 | 0.697 | 1.2% |
| 200 | 0.341 | 0.368 | 1.099 | 0.026 | −0.017 | −0.002 | 0.370 | 0.232 | 0.603 | 1.6% |
| 300 | 0.286 | 0.298 | 0.933 | 0.018 | −0.011 | −0.003 | 0.250 | 0.255 | 0.506 | 2.4% |
| 400 | 0.262 | 0.266 | 0.835 | 0.014 | −0.008 | −0.003 | 0.190 | 0.265 | 0.454 | 3.2% |
| 500 | 0.249 | 0.248 | 0.767 | 0.011 | −0.006 | −0.003 | 0.153 | 0.269 | 0.422 | 4.1% |
| 600 | 0.241 | 0.238 | 0.717 | 0.010 | −0.005 | −0.004 | 0.128 | 0.271 | 0.399 | 4.9% |
| 750 | 0.235 | 0.229 | 0.660 | 0.008 | −0.004 | −0.004 | 0.103 | 0.272 | 0.375 | 6.1% |
| 900 | 0.232 | 0.224 | 0.617 | 0.007 | −0.004 | −0.004 | 0.086 | 0.272 | 0.358 | 7.3% |

At 300 K the principal values are 0.286, 0.298 and 0.933, and the terms between branches give 50% of the mean. From 300 to 600 K the mean goes as T to the power −0.34, where particles with a classical heat capacity would give −1. The value at 50 K hangs on few modes, and is the least sure.

With the heat capacity C, the mean conductivity gives the diffusivity κ/C, which sets how fast a change of temperature spreads, and the effusivity √(κC), which sets how much heat a surface takes up.

| T (K) | κ (W/(m K)) | C (MJ/(m³ K)) | Diffusivity (mm²/s) | Effusivity (W √s/(m² K)) |
| --- | --- | --- | --- | --- |
| 100 | 0.892 | 0.886 | 1.01 | 890 |
| 300 | 0.506 | 1.27 | 0.397 | 800 |
| 600 | 0.399 | 1.33 | 0.299 | 730 |

#### Which phonons carry it

| Frequency (THz) | Particle conductivity at 300 K (mW/(m K)) |
| --- | --- |
| 0.00 to 0.64 | 128.8 |
| 0.64 to 1.28 | 37.1 |
| 1.28 to 1.92 | 19.7 |
| 1.92 to 2.56 | 10.6 |
| 2.56 to 3.20 | 15.2 |
| 3.20 to 3.84 | 6.8 |
| 3.84 to 4.47 | 6.3 |
| 4.47 to 5.11 | 1.5 |
| 5.11 to 5.75 | 3.6 |
| 5.75 to 6.39 | 2.9 |
| 6.39 to 7.03 | 8.3 |
| 7.03 to 7.67 | 2.8 |
| 7.67 to 8.31 | 0.4 |
| 8.31 to 8.95 | 3.2 |
| 8.95 to 9.59 | 2.4 |
| 9.59 to 10.23 | 0.8 |
| 10.23 to 10.87 | 0.0 |
| 10.87 to 11.51 | 0.0 |
| 11.51 to 12.15 | 0.0 |
| 12.15 to 12.78 | 0.0 |

| Mean free path up to (nm) | Share of the particle conductivity |
| --- | --- |
| 0.24 | 0.8% |
| 0.48 | 3.7% |
| 0.96 | 12.6% |
| 1.9 | 26.4% |
| 3.9 | 36.7% |
| 7.7 | 45.3% |
| 15 | 56.3% |
| 31 | 68.4% |
| 62 | 73.4% |

Walls a distance L apart add a rate of about v/L to each mode. This is the mean conductivity with them, taking the terms between branches as unchanged, beside that of an isotopically pure crystal.

| T (K) | Large crystal | L = 10 nm | L = 30 nm | L = 100 nm | L = 1,000 nm | No isotopes |
| --- | --- | --- | --- | --- | --- | --- |
| 100 | 0.892 | 0.373 | 0.482 | 0.613 | 0.821 | 0.926 |
| 300 | 0.506 | 0.380 | 0.419 | 0.458 | 0.498 | 0.517 |
| 600 | 0.399 | 0.348 | 0.367 | 0.384 | 0.397 | 0.402 |

#### Convergence

At 300 K, as means over directions in W/(m K):

| Run | Wave vectors | Range of the constants (Å) | As particles | Between branches | Total |
| --- | --- | --- | --- | --- | --- |
| Main | 48 | 6.56 | 0.250 | 0.255 | 0.506 |
| Coarser mesh | 18 | 6.56 | 0.116 | 0.281 | 0.397 |
| Coarser mesh and shorter range | 18 | 5.38 | 0.097 | 0.285 | 0.381 |

The runs' differences give an error bar on the mean at 300 K. Where the finer mesh gives more, what a mesh misses is taken to go as its spacing.

| Source | Arithmetic | Change (W/(m K)) |
| --- | --- | --- |
| Mesh, carried on to an endless one | (0.506 − 0.397)/(∛(48/18) − 1) | 0.282 |
| Range of the constants | 0.381 − 0.397 | −0.016 |

The root of the sum of their squares is 0.282 W/(m K).

A finite mesh misses the longest sound waves, and relaxation times treat collisions that keep the crystal momentum as if they resisted the flow. Both tend to make the value too low, and leaving out four-phonon scattering and defects makes it too high.

### The polymorph's values

| T (K) | Mean over directions (W/(m K)) | Share from coherence between branches | Spread among orderings |
| --- | --- | --- | --- |
| 100 | 0.881 | 18% | 0.0083 |
| 200 | 0.593 | 39% | 0.0072 |
| 300 | 0.498 | 51% | 0.0059 |
| 600 | 0.394 | 68% | 0.0037 |
| 900 | 0.354 | 76% | 0.0025 |

At 300 K the mean is 0.5 ± 0.3 W/(m K). That bar is the mean's alone, and covers the mesh and the range of the third-order constants, but those constants weren't tested against DFT for ordering F2-4 or ordering F2-1. It doesn't cover the harmonic supercell's size, four-phonon scattering, the shift of frequencies with temperature or defects, which may matter more.

At 300 K ordering F2-4 conducts 0.304, 0.293 and 0.879 W/(m K) along its conventional axes a, b and c. Half of its particle part comes from mean free paths under 13 nm, and grains of 30 nm would bring the average over the orderings down to 0.411 W/(m K).

The error bar is the weighted mean of the orderings' own, which are 0.264 for ordering F2-4 and 0.282 for ordering F2-1. In ordering F2-4 a coarser mesh changes the value at 300 K by −21%, so it isn't converged to better than that. In ordering F2-1 a coarser mesh changes the value at 300 K by −21%, so it isn't converged to better than that. In ordering F2-4 40% of the rms force at 600 K isn't harmonic, so its values at that temperature and above are rough. For Li in ordering F2-4 45% of the rms force isn't harmonic at 300 K, so that element's motion is rough from there. For Li in ordering F2-1 50% of the rms force isn't harmonic at 300 K, so that element's motion is rough from there. No separate long-range electric term is added to the phonons, so the splitting of longitudinal from transverse optical modes is missing at Γ and rough near it. The values are for a perfect crystal, and assume that the phase survives at each temperature.



## Inelastic neutron scattering of polymorph F2

The phonons here are calculated in the learned interatomic potential that was used for the structure search.

A neutron that creates a phonon loses that phonon's energy, so the scattering at each momentum transfer Q maps the spectrum. For one mode of angular frequency ω and eigenvector e, the strength is |Σ b·exp(−Q·U·Q/2)·(Q·e)/√m|²·(n + 1)·ħ/(2ω). Σ runs over the primitive cell's N atoms, b is the natural element's coherent scattering length in pymatgen's table, U the atom's mean square displacement, m its mass and n the mode's occupation. The dynamical matrix is taken at Q with the atoms' positions in its phases, so e already holds the phase factor through which the atoms interfere. S(Q, E) is the sum of the strengths in an energy bin, averaged over the directions of Q, and divided by N and by the bin's width. Modes under 0.1 THz are left out.

Polymorph F2 is an ensemble of orderings. This covers ordering F2-4 (P1, 64 atoms) and ordering F2-1 (P1, 64 atoms), which stand for 63% and 36% of its weight at 300 K, each for itself and for any uncalculated orderings that are assigned to it.

### Ordering F2-4

The phonons are the learned potential's, from a supercell of 1280 atoms. In each of 40 shells of Q, 0.25 1/Å thick, 100 vectors were drawn at random. The table gives S(Q, E) in thousandths of fm² per meV and atom, averaged over ranges of Q in 1/Å. Empty rows are skipped. Below the optical modes the scattering comes from few of the vectors, and is the least sure. Warming fills the low modes, but its thermal factor also weakens every one-phonon line, so the warm spectrum can lie under the cold one at high energies.

| Energy (meV) | 20 K, Q 0 to 2 | 20 K, Q 2 to 4 | 20 K, Q 4 to 6 | 20 K, Q 6 to 8 | 20 K, Q 8 to 10 | 300 K, Q 2 to 10 |
| --- | --- | --- | --- | --- | --- | --- |
| 0.0 to 1.4 | 0.8 | 53.3 | 44.4 | 121.2 | 131.8 | 543.0 |
| 1.4 to 2.8 | 6.6 | 77.7 | 167.2 | 318.5 | 435.9 | 925.0 |
| 2.8 to 4.1 | 13.2 | 128.5 | 298.3 | 495.0 | 731.8 | 967.0 |
| 4.1 to 5.5 | 8.8 | 91.9 | 218.9 | 381.5 | 597.2 | 775.1 |
| 5.5 to 6.9 | 6.8 | 74.9 | 180.3 | 310.6 | 488.8 | 545.1 |
| 6.9 to 8.3 | 8.6 | 83.1 | 207.4 | 357.0 | 554.4 | 535.0 |
| 8.3 to 9.6 | 9.5 | 101.0 | 234.5 | 429.1 | 662.3 | 594.3 |
| 9.6 to 11.0 | 6.9 | 70.2 | 164.5 | 311.0 | 477.8 | 388.8 |
| 11.0 to 12.4 | 3.6 | 38.5 | 92.6 | 172.3 | 265.6 | 200.1 |
| 12.4 to 13.8 | 4.4 | 44.7 | 107.1 | 195.3 | 297.5 | 189.6 |
| 13.8 to 15.1 | 5.3 | 54.0 | 133.2 | 236.2 | 364.5 | 216.6 |
| 15.1 to 16.5 | 4.6 | 44.9 | 114.3 | 201.4 | 314.7 | 181.6 |
| 16.5 to 17.9 | 4.1 | 27.2 | 71.4 | 128.7 | 185.4 | 90.4 |
| 17.9 to 19.3 | 3.8 | 24.4 | 65.9 | 123.0 | 183.9 | 96.3 |
| 19.3 to 20.6 | 4.7 | 25.2 | 66.3 | 119.1 | 172.9 | 80.8 |
| 20.6 to 22.0 | 2.4 | 13.2 | 33.2 | 60.6 | 93.2 | 44.5 |
| 22.0 to 23.4 | 3.3 | 16.8 | 42.7 | 77.2 | 120.6 | 50.9 |
| 23.4 to 24.8 | 2.9 | 15.1 | 39.8 | 73.6 | 111.8 | 47.5 |
| 24.8 to 26.1 | 3.6 | 20.0 | 57.8 | 103.4 | 148.6 | 63.6 |
| 26.1 to 27.5 | 3.2 | 16.4 | 46.2 | 82.6 | 119.6 | 49.5 |
| 27.5 to 28.9 | 1.5 | 7.6 | 20.2 | 38.5 | 56.4 | 22.3 |
| 28.9 to 30.3 | 1.8 | 8.7 | 24.2 | 45.8 | 70.3 | 26.6 |
| 30.3 to 31.6 | 2.6 | 9.6 | 29.5 | 58.0 | 83.7 | 34.6 |
| 31.6 to 33.0 | 0.7 | 3.0 | 9.2 | 17.4 | 23.8 | 9.4 |
| 33.0 to 34.4 | 1.7 | 5.6 | 16.5 | 33.3 | 45.9 | 18.1 |
| 34.4 to 35.8 | 1.5 | 7.4 | 20.8 | 35.5 | 51.9 | 17.7 |
| 35.8 to 37.1 | 1.2 | 5.2 | 17.0 | 28.3 | 38.5 | 15.8 |
| 37.1 to 38.5 | 1.7 | 7.6 | 21.5 | 42.6 | 58.6 | 22.4 |
| 38.5 to 39.9 | 1.8 | 7.1 | 21.0 | 38.3 | 55.4 | 20.6 |
| 39.9 to 41.3 | 1.2 | 5.5 | 16.7 | 27.6 | 41.5 | 14.9 |
| 41.3 to 42.6 | 0.8 | 3.6 | 10.9 | 18.3 | 27.2 | 9.5 |
| 42.6 to 44.0 | 0.1 | 1.3 | 2.6 | 4.3 | 5.6 | 1.1 |
| 44.0 to 45.4 | 0.2 | 2.7 | 5.4 | 8.4 | 11.1 | 2.0 |
| 52.3 to 53.6 | 0.1 | 1.1 | 2.1 | 3.5 | 4.7 | 0.7 |

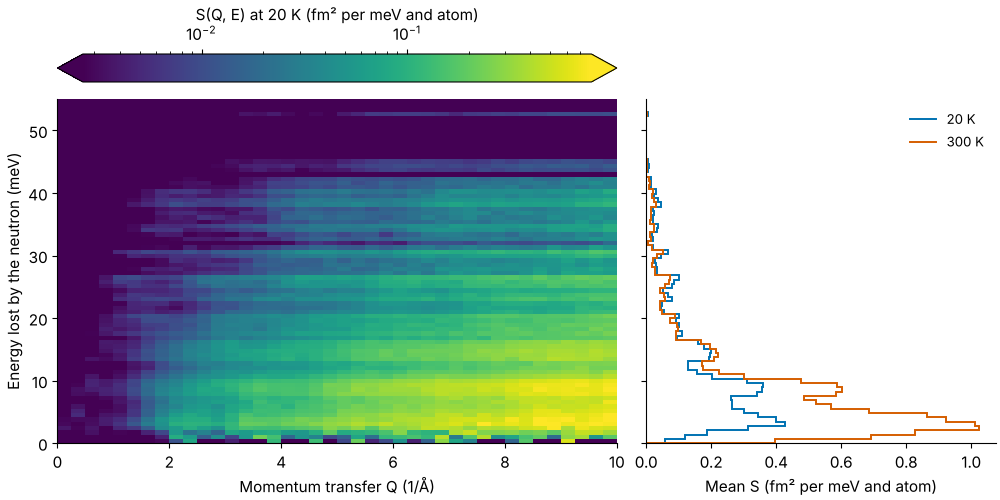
The coherent one-phonon scattering by a powder of ordering F2-4 at 20 K (left, on a logarithmic scale), and its mean over Q from 2 to 10 1/Å at two temperatures (right). The speckle comes from sampling 100 vectors in each shell of Q.

These are the peaks of the mean spectrum at 20 K. A peak is a bin, 0.69 meV wide, that stands over three combined standard errors above the dip between it and any higher one. The search starts after the first bin that lies wholly above 0.1 THz, and at most the ten highest are listed.

| Energy (meV) | THz | S (fm² per meV and atom) | Standard error of S over ten batches of directions |
| --- | --- | --- | --- |
| 3.1 | 0.75 | 0.4281 | ±0.0123 |
| 9.3 | 2.24 | 0.3587 | ±0.0023 |
| 14.8 | 3.57 | 0.1979 | ±0.0017 |
| 17.5 | 4.24 | 0.1116 | ±0.0013 |
| 20.3 | 4.90 | 0.1008 | ±0.0013 |
| 23.0 | 5.57 | 0.0795 | ±0.0010 |
| 26.5 | 6.40 | 0.0999 | ±0.0011 |
| 30.6 | 7.40 | 0.0684 | ±0.0016 |
| 34.7 | 8.40 | 0.0375 | ±0.0006 |
| 38.2 | 9.23 | 0.0447 | ±0.0012 |

### Ordering F2-1

The phonons are the learned potential's, from a supercell of 1280 atoms. In each of 40 shells of Q, 0.25 1/Å thick, 100 vectors were drawn at random. The table gives S(Q, E) in thousandths of fm² per meV and atom, averaged over ranges of Q in 1/Å. Empty rows are skipped. Below the optical modes the scattering comes from few of the vectors, and is the least sure. Warming fills the low modes, but its thermal factor also weakens every one-phonon line, so the warm spectrum can lie under the cold one at high energies.

| Energy (meV) | 20 K, Q 0 to 2 | 20 K, Q 2 to 4 | 20 K, Q 4 to 6 | 20 K, Q 6 to 8 | 20 K, Q 8 to 10 | 300 K, Q 2 to 10 |
| --- | --- | --- | --- | --- | --- | --- |
| 0.0 to 1.4 | 1.1 | 44.3 | 34.1 | 128.2 | 99.1 | 509.3 |
| 1.4 to 2.7 | 6.2 | 82.0 | 181.4 | 317.3 | 479.8 | 993.6 |
| 2.7 to 4.1 | 12.9 | 129.5 | 294.4 | 515.2 | 739.5 | 991.8 |
| 4.1 to 5.5 | 8.4 | 90.0 | 221.7 | 383.9 | 612.2 | 785.3 |
| 5.5 to 6.9 | 6.3 | 70.6 | 170.4 | 295.2 | 465.0 | 516.9 |
| 6.9 to 8.2 | 7.9 | 82.2 | 200.5 | 350.2 | 553.7 | 528.3 |
| 8.2 to 9.6 | 10.0 | 103.1 | 240.6 | 447.0 | 682.0 | 615.2 |
| 9.6 to 11.0 | 7.0 | 69.1 | 163.0 | 292.1 | 466.2 | 374.6 |
| 11.0 to 12.4 | 3.8 | 40.0 | 97.9 | 181.2 | 283.6 | 211.6 |
| 12.4 to 13.7 | 4.4 | 43.1 | 107.5 | 192.6 | 292.4 | 184.8 |
| 13.7 to 15.1 | 5.5 | 54.7 | 136.9 | 243.9 | 370.7 | 221.6 |
| 15.1 to 16.5 | 4.7 | 46.1 | 113.1 | 202.7 | 305.3 | 180.2 |
| 16.5 to 17.9 | 4.3 | 29.2 | 75.5 | 132.8 | 192.9 | 95.8 |
| 17.9 to 19.2 | 3.8 | 24.4 | 66.5 | 122.3 | 184.3 | 96.8 |
| 19.2 to 20.6 | 4.0 | 22.0 | 58.3 | 106.4 | 150.4 | 69.1 |
| 20.6 to 22.0 | 2.9 | 15.0 | 39.3 | 72.0 | 106.7 | 52.0 |
| 22.0 to 23.4 | 3.7 | 18.0 | 46.4 | 84.7 | 127.6 | 55.4 |
| 23.4 to 24.7 | 2.5 | 15.0 | 36.7 | 69.1 | 100.2 | 40.7 |
| 24.7 to 26.1 | 3.3 | 17.6 | 51.2 | 92.3 | 141.2 | 60.5 |
| 26.1 to 27.5 | 3.5 | 17.4 | 49.1 | 86.9 | 124.0 | 52.1 |
| 27.5 to 28.9 | 1.5 | 8.0 | 20.5 | 37.8 | 54.9 | 22.3 |
| 28.9 to 30.2 | 2.0 | 8.4 | 24.2 | 46.5 | 70.7 | 26.3 |
| 30.2 to 31.6 | 2.5 | 9.5 | 28.9 | 57.4 | 85.0 | 34.4 |
| 31.6 to 33.0 | 0.6 | 2.0 | 6.3 | 13.1 | 17.4 | 7.6 |
| 33.0 to 34.4 | 1.8 | 6.4 | 19.1 | 35.5 | 47.6 | 18.8 |
| 34.4 to 35.7 | 1.6 | 7.6 | 21.4 | 38.2 | 53.5 | 18.7 |
| 35.7 to 37.1 | 1.2 | 4.9 | 17.0 | 29.0 | 41.9 | 16.2 |
| 37.1 to 38.5 | 1.3 | 6.1 | 18.3 | 34.5 | 48.0 | 18.7 |
| 38.5 to 39.9 | 2.3 | 9.1 | 26.7 | 48.2 | 68.7 | 25.9 |
| 39.9 to 41.2 | 1.1 | 5.0 | 14.7 | 25.5 | 37.5 | 13.2 |
| 41.2 to 42.6 | 0.5 | 2.6 | 7.5 | 13.0 | 21.3 | 7.1 |
| 42.6 to 44.0 | 0.2 | 1.1 | 2.7 | 4.7 | 6.4 | 2.1 |
| 44.0 to 45.4 | 0.4 | 3.9 | 7.8 | 11.8 | 16.8 | 2.9 |
| 52.2 to 53.6 | 0.1 | 1.2 | 2.1 | 3.4 | 4.9 | 0.7 |

These are the peaks of the mean spectrum at 20 K. A peak is a bin, 0.69 meV wide, that stands over three combined standard errors above the dip between it and any higher one. The search starts after the first bin that lies wholly above 0.1 THz, and at most the ten highest are listed.

| Energy (meV) | THz | S (fm² per meV and atom) | Standard error of S over ten batches of directions |
| --- | --- | --- | --- |
| 3.1 | 0.75 | 0.4382 | ±0.0101 |
| 8.6 | 2.08 | 0.3773 | ±0.0057 |
| 13.4 | 3.24 | 0.2045 | ±0.0022 |
| 17.5 | 4.24 | 0.1241 | ±0.0010 |
| 18.9 | 4.57 | 0.1060 | ±0.0012 |
| 20.3 | 4.90 | 0.0889 | ±0.0012 |
| 23.0 | 5.57 | 0.0746 | ±0.0016 |
| 26.5 | 6.40 | 0.0955 | ±0.0012 |
| 30.6 | 7.40 | 0.0649 | ±0.0011 |
| 38.8 | 9.39 | 0.0437 | ±0.0010 |

### Limits

As a test, six supercells were drawn from the harmonic phonons' own distribution of displacements, with zero-point motion. This is the rms force that the harmonic constants miss in them, as a share of the whole, at the first of 100, 300 and 600 K where it passes 40%. The test's supercell is smaller than the phonons', and has harmonic constants of its own. A large share need not shift an element's mean frequency much.

| T (K) | All atoms of ordering F2-4 | Li | Cl | Ge | Se | Y | La |
| --- | --- | --- | --- | --- | --- | --- | --- |
| 300 | 22% | 45% | 34% | 18% | 22% | 24% | 28% |
| 600 | 40% | 84% | 55% | 26% | 39% | 34% | 35% |

| T (K) | All atoms of ordering F2-1 | Li | Cl | Ge | Se | Y | La |
| --- | --- | --- | --- | --- | --- | --- | --- |
| 300 | 23% | 50% | 44% | 19% | 22% | 25% | 25% |

The bars cover the sampling alone. Incoherent scattering, absorption, scattering by several phonons and the modes' widths are left out, as is which Q and E an instrument can reach. In ordering F2-4 40% of the rms force at 600 K isn't harmonic, so its values at that temperature and above are rough. For Li in ordering F2-4 45% of the rms force isn't harmonic at 300 K, so that element's motion is rough from there. For Li in ordering F2-1 50% of the rms force isn't harmonic at 300 K, so that element's motion is rough from there. No separate long-range electric term is added to the phonons, so the splitting of longitudinal from transverse optical modes is missing at Γ and rough near it.

## Powder patterns and thermal motion of polymorph F2

DFT here is VASP in r²SCAN+rVV10.

The phonons here are calculated in the learned interatomic potential that was used for the structure search.

A powder pattern is how a laboratory would recognise the phase. The lines' places follow from the cell by Bragg's law, λ = 2d sin θ, and their strengths from the structure factor F = Σ f·exp(−2π² g·U·g)·exp(2πi g·r), summed over the atoms. Here g is the reciprocal vector of length 1/d, r an atom's place, U its tensor of mean square displacements, and f its scattering strength. For X-rays f starts at the atomic number and falls with sin θ/λ, and for neutrons it's a fixed length, which doesn't grow with the atomic number. Both come from standard tables for neutral, natural atoms. The wavelength is set to λ = 1.5406 Å (copper Kα₁) throughout.

Polymorph F2 is an ensemble of orderings. Patterns were simulated for ordering F2-4 (P1, 64 atoms) and ordering F2-1 (P1, 64 atoms), which stand for 63% and 36% of its weight at 300 K, each for itself and for any uncalculated orderings that are assigned to it. The drawn pattern is their sum with those weights. Each is a periodic ordering, so disorder within a crystal isn't included.

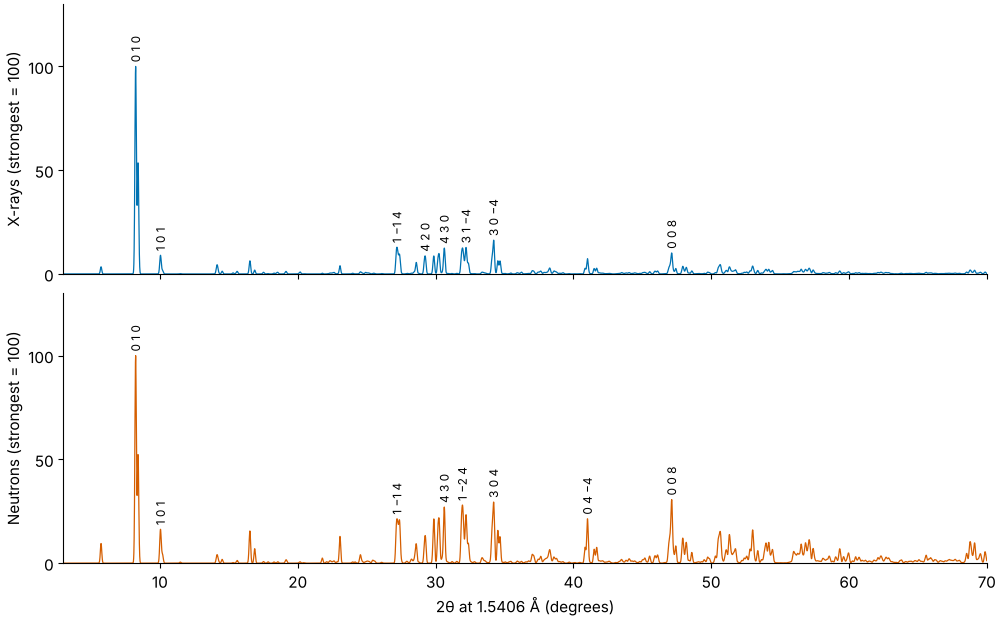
The calculated powder pattern of ordering F2-4 and ordering F2-1, added by their weights as separate crystallites, for X-rays (top) and neutrons (bottom). Lines are given a full width of 0.12°, and some strong peaks are labelled, in the conventional cell of ordering F2-4, by the reflection that adds the most at their top.

### Ordering F2-4

DFT's static cell, in P1, has a = 12.154, b = 12.176 and c = 15.357 Å, with α = 89.6°, β = 89.9° and γ = 61.6°. The thermal strain comes from the learned potential's phonons in twelve strained cells. To first order it is the elastic compliance times Σ E·γ/V, where E is a mode's energy with its zero-point part, γ its Grüneisen tensor and V the volume. At 300 K that gives 0.35%, 0.48% and 0.39% along a, b and c. The cell then has a = 12.196, b = 12.234 and c = 15.416 Å, with α = 89.7°, β = 89.9° and γ = 61.4°, which is 1.0% larger in volume. The fractional coordinates are left as DFT's.

#### Thermal motion

An atom of mass m has U = Σ E·e·e*/(m·ω²), averaged over the mesh's wave vectors and summed over the branches, where E is a mode's energy with its zero-point part and e the atom's part of its eigenvector. These come from the learned potential's harmonic phonons, on a mesh of 8×8×6. A finite mesh misses a little of the longest waves' motion. At 300 K the distinct sites have the following, in Å², with B = 8π²U for the mean.

| Element and Wyckoff letter | x | y | z | Least U | Middle | Greatest | Mean U | B |
| --- | --- | --- | --- | --- | --- | --- | --- | --- |
| Li a | 0.0900 | 0.9669 | 0.2868 | 0.0309 | 0.0615 | 0.1004 | 0.0643 | 5.07 |
| Li a | 0.8137 | 0.1296 | 0.3512 | 0.0242 | 0.0398 | 0.1510 | 0.0717 | 5.66 |
| Li a | 0.4218 | 0.2432 | 0.4349 | 0.0204 | 0.0317 | 0.0915 | 0.0479 | 3.78 |
| Li a | 0.0444 | 0.0645 | 0.4672 | 0.0322 | 0.0575 | 0.0925 | 0.0607 | 4.80 |
| Cl a | 0.9853 | 0.1670 | 0.3354 | 0.0164 | 0.0421 | 0.1263 | 0.0616 | 4.86 |
| Cl a | 0.1679 | 0.8581 | 0.4195 | 0.0146 | 0.0257 | 0.0997 | 0.0467 | 3.69 |
| Cl a | 0.8701 | 0.0337 | 0.5004 | 0.0168 | 0.0422 | 0.1057 | 0.0549 | 4.33 |
| Cl a | 0.9148 | 0.9344 | 0.2730 | 0.0179 | 0.0290 | 0.1068 | 0.0512 | 4.04 |
| Ge a | 0.0102 | 0.5227 | 0.8107 | 0.0087 | 0.0097 | 0.0170 | 0.0118 | 0.93 |
| Ge a | 0.0073 | 0.5225 | 0.5597 | 0.0086 | 0.0121 | 0.0172 | 0.0126 | 1.00 |
| Ge a | 0.4816 | 0.9926 | 0.3076 | 0.0089 | 0.0106 | 0.0157 | 0.0117 | 0.93 |
| Ge a | 0.4814 | 0.9945 | 0.0602 | 0.0086 | 0.0098 | 0.0163 | 0.0116 | 0.91 |
| Ge a | 0.5339 | 0.4684 | 0.8098 | 0.0093 | 0.0103 | 0.0175 | 0.0123 | 0.97 |
| Ge a | 0.5430 | 0.4613 | 0.5604 | 0.0091 | 0.0113 | 0.0154 | 0.0119 | 0.94 |
| Ge a | 0.0119 | 0.5080 | 0.3145 | 0.0086 | 0.0120 | 0.0169 | 0.0125 | 0.99 |
| Ge a | 0.0116 | 0.5192 | 0.0630 | 0.0088 | 0.0097 | 0.0162 | 0.0115 | 0.91 |
| Ge a | 0.4804 | 0.9962 | 0.8090 | 0.0086 | 0.0099 | 0.0169 | 0.0118 | 0.93 |
| Ge a | 0.4801 | 0.9934 | 0.5615 | 0.0090 | 0.0105 | 0.0171 | 0.0122 | 0.96 |
| Ge a | 0.5457 | 0.4616 | 0.3117 | 0.0093 | 0.0107 | 0.0152 | 0.0117 | 0.92 |
| Ge a | 0.5342 | 0.4672 | 0.0612 | 0.0093 | 0.0102 | 0.0174 | 0.0123 | 0.97 |
| Se a | 0.6190 | 0.9676 | 0.1835 | 0.0098 | 0.0134 | 0.0187 | 0.0140 | 1.10 |
| Se a | 0.0393 | 0.3872 | 0.6846 | 0.0095 | 0.0146 | 0.0170 | 0.0137 | 1.08 |
| Se a | 0.4208 | 0.5977 | 0.9356 | 0.0095 | 0.0151 | 0.0226 | 0.0157 | 1.24 |
| Se a | 0.4102 | 0.5854 | 0.6831 | 0.0096 | 0.0136 | 0.0243 | 0.0158 | 1.25 |
| Se a | 0.0089 | 0.3912 | 0.4422 | 0.0112 | 0.0154 | 0.0224 | 0.0164 | 1.29 |
| Se a | 0.6168 | 0.9693 | 0.4331 | 0.0092 | 0.0137 | 0.0261 | 0.0163 | 1.29 |
| Se a | 0.8171 | 0.7135 | 0.5563 | 0.0109 | 0.0122 | 0.0164 | 0.0132 | 1.04 |
| Se a | 0.8256 | 0.7108 | 0.8017 | 0.0107 | 0.0146 | 0.0175 | 0.0143 | 1.13 |
| Se a | 0.1577 | 0.5877 | 0.5578 | 0.0120 | 0.0157 | 0.0379 | 0.0219 | 1.73 |
| Se a | 0.1849 | 0.5522 | 0.8156 | 0.0123 | 0.0136 | 0.0163 | 0.0141 | 1.11 |
| Se a | 0.5704 | 0.2617 | 0.3101 | 0.0117 | 0.0135 | 0.0227 | 0.0160 | 1.26 |
| Se a | 0.5552 | 0.2685 | 0.5617 | 0.0121 | 0.0139 | 0.0265 | 0.0175 | 1.38 |
| Se a | 0.7282 | 0.4745 | 0.5632 | 0.0117 | 0.0125 | 0.0174 | 0.0139 | 1.10 |
| Se a | 0.7245 | 0.4690 | 0.8019 | 0.0121 | 0.0132 | 0.0166 | 0.0140 | 1.10 |
| Se a | 0.4558 | 0.8148 | 0.3084 | 0.0116 | 0.0131 | 0.0171 | 0.0139 | 1.10 |
| Se a | 0.4536 | 0.8162 | 0.5588 | 0.0124 | 0.0134 | 0.0162 | 0.0140 | 1.11 |
| Se a | 0.2938 | 0.1799 | 0.0610 | 0.0109 | 0.0146 | 0.0167 | 0.0141 | 1.11 |
| Se a | 0.2979 | 0.1740 | 0.3180 | 0.0115 | 0.0146 | 0.0230 | 0.0164 | 1.29 |
| Se a | 0.6185 | 0.9666 | 0.6848 | 0.0096 | 0.0144 | 0.0193 | 0.0144 | 1.14 |
| Se a | 0.0403 | 0.3792 | 0.1875 | 0.0096 | 0.0136 | 0.0180 | 0.0137 | 1.08 |
| Se a | 0.4341 | 0.5907 | 0.4350 | 0.0103 | 0.0129 | 0.0163 | 0.0131 | 1.04 |
| Se a | 0.4083 | 0.5783 | 0.1892 | 0.0096 | 0.0133 | 0.0218 | 0.0149 | 1.18 |
| Se a | 0.0296 | 0.3887 | 0.9364 | 0.0096 | 0.0145 | 0.0218 | 0.0153 | 1.21 |
| Se a | 0.6163 | 0.9668 | 0.9346 | 0.0094 | 0.0149 | 0.0170 | 0.0138 | 1.09 |
| Se a | 0.8283 | 0.7093 | 0.0666 | 0.0106 | 0.0150 | 0.0164 | 0.0140 | 1.11 |
| Se a | 0.8231 | 0.7012 | 0.3136 | 0.0112 | 0.0124 | 0.0141 | 0.0126 | 0.99 |
| Se a | 0.1871 | 0.5477 | 0.0582 | 0.0121 | 0.0136 | 0.0160 | 0.0139 | 1.10 |
| Se a | 0.1688 | 0.5641 | 0.3195 | 0.0117 | 0.0153 | 0.0395 | 0.0222 | 1.75 |
| Se a | 0.5282 | 0.2811 | 0.8148 | 0.0117 | 0.0128 | 0.0165 | 0.0137 | 1.08 |
| Se a | 0.5323 | 0.2782 | 0.0546 | 0.0116 | 0.0128 | 0.0164 | 0.0136 | 1.07 |
| Se a | 0.7240 | 0.4688 | 0.0698 | 0.0121 | 0.0132 | 0.0164 | 0.0139 | 1.10 |
| Se a | 0.7280 | 0.4782 | 0.3070 | 0.0118 | 0.0125 | 0.0156 | 0.0133 | 1.05 |
| Se a | 0.4478 | 0.8224 | 0.8041 | 0.0126 | 0.0138 | 0.0169 | 0.0144 | 1.14 |
| Se a | 0.4486 | 0.8207 | 0.0655 | 0.0125 | 0.0136 | 0.0165 | 0.0142 | 1.12 |
| Se a | 0.2956 | 0.1754 | 0.5535 | 0.0115 | 0.0160 | 0.0221 | 0.0165 | 1.30 |
| Se a | 0.2934 | 0.1823 | 0.8096 | 0.0111 | 0.0146 | 0.0170 | 0.0142 | 1.12 |
| Y a | 0.6507 | 0.6839 | 0.6833 | 0.0076 | 0.0147 | 0.0212 | 0.0145 | 1.15 |
| Y a | 0.3208 | 0.3460 | 0.9354 | 0.0086 | 0.0141 | 0.0208 | 0.0145 | 1.14 |
| Y a | 0.6484 | 0.6732 | 0.4352 | 0.0075 | 0.0130 | 0.0196 | 0.0134 | 1.05 |
| Y a | 0.6541 | 0.6841 | 0.1856 | 0.0077 | 0.0142 | 0.0191 | 0.0137 | 1.08 |
| La a | 0.3252 | 0.3591 | 0.6737 | 0.0093 | 0.0127 | 0.0148 | 0.0123 | 0.97 |
| La a | 0.6547 | 0.6751 | 0.9348 | 0.0074 | 0.0131 | 0.0188 | 0.0131 | 1.03 |
| La a | 0.9736 | 0.7956 | 0.4285 | 0.0151 | 0.0160 | 0.0210 | 0.0174 | 1.37 |
| La a | 0.3323 | 0.3495 | 0.1963 | 0.0092 | 0.0123 | 0.0146 | 0.0120 | 0.95 |

| T (K) | Mean U of Li | Mean U of Cl | Mean U of Ge | Mean U of Se | Mean U of Y | Mean U of La |
| --- | --- | --- | --- | --- | --- | --- |
| 0 | 0.0120 | 0.0056 | 0.0018 | 0.0021 | 0.0019 | 0.0015 |
| 100 | 0.0244 | 0.0188 | 0.0044 | 0.0054 | 0.0050 | 0.0048 |
| 200 | 0.0422 | 0.0360 | 0.0081 | 0.0101 | 0.0095 | 0.0092 |
| 300 | 0.0611 | 0.0536 | 0.0120 | 0.0149 | 0.0140 | 0.0137 |
| 400 | 0.0804 | 0.0712 | 0.0159 | 0.0198 | 0.0186 | 0.0182 |
| 600 | 0.1195 | 0.1066 | 0.0237 | 0.0296 | 0.0278 | 0.0272 |
| 900 | 0.1784 | 0.1598 | 0.0355 | 0.0443 | 0.0416 | 0.0408 |

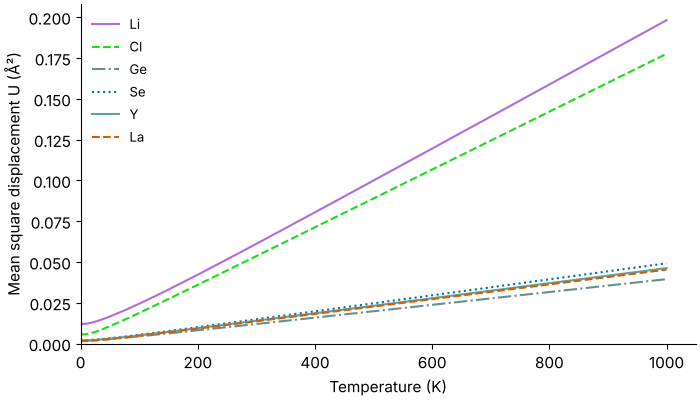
The harmonic mean square displacement along one direction in ordering F2-4, averaged over directions and over each element's atoms. What remains at 0 K is zero-point motion.

#### The strongest X-ray line, worked through

For 0 1 0, d = 10.7419 Å, so 2θ = 8.22° and sin θ/λ = 0.0465 per Å. Each element's sum is over its atoms in the calculated cell of 64, and holds their phases and thermal factors.

| Element | f (electrons) | Sum, real part | Imaginary part |
| --- | --- | --- | --- |
| Li | 2.74 | 2.606 | 1.896 |
| Cl | 16.57 | 3.001 | −0.100 |
| Ge | 31.37 | −3.862 | 0.281 |
| Se | 33.37 | −8.265 | −1.085 |
| Y | 37.98 | −1.832 | −1.888 |
| La | 55.57 | −1.386 | −0.265 |

Adding f times each sum gives |F| = 499.0 electrons. The line's strength is |F|² times the number of equivalent reflections, 2, times the Lorentz and polarisation factor (1 + cos²2θ)/(sin²θ·cos θ) = 385.9. Neutrons have the same form without the factor 1 + cos²2θ.

#### Lines

From 2θ = 3.1° to 70°, 300 distinct reflections reach 1% of the strongest for X-rays or for neutrons. These are the 150 strongest. Reflections that overlap are listed apart.

| h k l | d (Å) | 2θ (°) | Equivalents | X-ray F (electrons) | X-ray strength (strongest = 100) | Neutron F (fm) | Neutron strength (strongest = 100) |
| --- | --- | --- | --- | --- | --- | --- | --- |
| 0 0 1 | 15.4157 | 5.73 | 2 | 85.9 | 6.1 | 29.5 | 16.8 |
| 0 1 0 | 10.7419 | 8.22 | 2 | 499.0 | 100.0 | 103.1 | 100.0 |
| 1 0 0 | 10.7086 | 8.25 | 2 | 454.7 | 82.5 | 92.9 | 80.6 |
| 1 1 0 | 10.5029 | 8.41 | 2 | 495.6 | 94.3 | 101.1 | 92.0 |
| 0 1 1 | 8.8324 | 10.01 | 2 | 125.8 | 4.3 | 36.7 | 8.6 |
| 1 0 1 | 8.7949 | 10.05 | 2 | 135.4 | 4.9 | 39.8 | 10.0 |
| 1 0 −1 | 8.7948 | 10.05 | 2 | 132.0 | 4.7 | 35.6 | 8.0 |
| 0 1 −1 | 8.7943 | 10.05 | 2 | 92.3 | 2.3 | 27.3 | 4.7 |
| 1 1 1 | 8.6981 | 10.16 | 2 | 86.0 | 1.9 | 26.2 | 4.2 |
| 1 1 −1 | 8.6616 | 10.20 | 2 | 76.1 | 1.5 | 25.1 | 3.9 |
| 0 2 0 | 5.3710 | 16.49 | 2 | 187.5 | 3.4 | 69.8 | 11.6 |
| 2 0 0 | 5.3543 | 16.54 | 2 | 298.2 | 8.7 | 88.5 | 18.5 |
| 2 2 0 | 5.2514 | 16.87 | 2 | 188.5 | 3.3 | 73.5 | 12.3 |
| 2 −1 0 | 4.0760 | 21.79 | 2 | 94.3 | 0.5 | 49.6 | 3.4 |
| 0 0 4 | 3.8539 | 23.06 | 2 | 362.2 | 6.4 | 131.9 | 21.4 |
| −1 1 4 | 3.2824 | 27.14 | 2 | 632.9 | 13.9 | 160.5 | 23.2 |
| 1 −1 4 | 3.2746 | 27.21 | 2 | 618.6 | 13.3 | 151.8 | 20.7 |
| 1 2 4 | 3.2682 | 27.27 | 2 | 428.2 | 6.3 | 118.6 | 12.6 |
| 2 1 4 | 3.2615 | 27.32 | 2 | 416.9 | 6.0 | 120.7 | 13.0 |
| 2 1 −4 | 3.2537 | 27.39 | 2 | 430.1 | 6.3 | 124.9 | 13.8 |
| 1 2 −4 | 3.2527 | 27.40 | 2 | 454.9 | 7.1 | 131.6 | 15.3 |
| 2 0 −4 | 3.1279 | 28.51 | 2 | 132.0 | 0.5 | 65.9 | 3.6 |
| 2 −2 0 | 3.1184 | 28.60 | 2 | 527.7 | 8.7 | 127.8 | 13.3 |
| 2 4 0 | 3.0575 | 29.18 | 2 | 626.5 | 11.7 | 139.2 | 15.2 |
| 4 2 0 | 3.0483 | 29.27 | 2 | 556.8 | 9.2 | 141.4 | 15.6 |
| 1 −3 0 | 2.9923 | 29.83 | 2 | 549.5 | 8.6 | 154.8 | 18.1 |
| 3 −1 0 | 2.9865 | 29.89 | 2 | 541.5 | 8.3 | 173.1 | 22.5 |
| 1 4 0 | 2.9605 | 30.16 | 2 | 667.0 | 12.4 | 197.0 | 28.6 |
| 4 1 0 | 2.9500 | 30.27 | 2 | 680.8 | 12.8 | 193.7 | 27.5 |
| 3 4 0 | 2.9199 | 30.59 | 2 | 627.4 | 10.6 | 186.5 | 25.0 |
| 4 3 0 | 2.9152 | 30.64 | 2 | 730.1 | 14.3 | 202.2 | 29.3 |
| −1 2 4 | 2.8070 | 31.85 | 2 | 576.7 | 8.2 | 161.0 | 17.3 |
| −2 1 4 | 2.8028 | 31.90 | 2 | 561.7 | 7.8 | 166.8 | 18.5 |
| 2 −1 4 | 2.7979 | 31.96 | 2 | 556.3 | 7.6 | 159.5 | 16.8 |
| 1 −2 4 | 2.7973 | 31.97 | 2 | 601.9 | 8.9 | 174.2 | 20.1 |
| 1 3 4 | 2.7906 | 32.05 | 2 | 525.5 | 6.7 | 133.8 | 11.8 |
| 3 1 4 | 2.7811 | 32.16 | 2 | 559.6 | 7.6 | 147.7 | 14.3 |
| 2 3 4 | 2.7777 | 32.20 | 2 | 396.8 | 3.8 | 95.4 | 5.9 |
| 3 1 −4 | 2.7763 | 32.22 | 2 | 543.2 | 7.1 | 149.5 | 14.6 |
| 1 3 −4 | 2.7762 | 32.22 | 2 | 479.6 | 5.6 | 115.8 | 8.7 |
| 3 2 4 | 2.7724 | 32.26 | 2 | 389.2 | 3.6 | 92.8 | 5.6 |
| 2 3 −4 | 2.7635 | 32.37 | 2 | 416.3 | 4.1 | 105.8 | 7.2 |
| 3 2 −4 | 2.7629 | 32.38 | 2 | 424.7 | 4.3 | 110.9 | 7.9 |
| 0 4 0 | 2.6855 | 33.34 | 2 | 248.9 | 1.4 | 84.0 | 4.3 |
| 0 3 4 | 2.6292 | 34.07 | 2 | 639.0 | 8.7 | 170.6 | 17.1 |
| 4 4 0 | 2.6257 | 34.12 | 2 | 541.2 | 6.2 | 159.7 | 15.0 |
| 3 0 4 | 2.6188 | 34.21 | 2 | 680.3 | 9.8 | 174.8 | 17.8 |
| 3 0 −4 | 2.6188 | 34.21 | 2 | 689.5 | 10.1 | 162.1 | 15.3 |
| 0 3 −4 | 2.6172 | 34.23 | 2 | 642.6 | 8.7 | 173.9 | 17.6 |
| 3 3 4 | 2.5972 | 34.51 | 2 | 750.2 | 11.7 | 224.6 | 29.0 |
| 3 3 −4 | 2.5856 | 34.67 | 2 | 713.2 | 10.5 | 193.8 | 21.4 |
| −2 2 4 | 2.4274 | 37.00 | 2 | 360.1 | 2.3 | 110.0 | 6.1 |
| 2 −2 4 | 2.4211 | 37.10 | 2 | 333.6 | 2.0 | 97.0 | 4.7 |
| 1 −4 0 | 2.3527 | 38.22 | 2 | 462.2 | 3.5 | 124.2 | 7.3 |
| 4 −1 0 | 2.3474 | 38.31 | 2 | 427.4 | 3.0 | 122.7 | 7.1 |
| 0 4 4 | 2.2081 | 40.83 | 2 | 587.6 | 5.0 | 183.5 | 14.2 |
| 4 0 4 | 2.1987 | 41.02 | 2 | 557.2 | 4.4 | 176.5 | 13.1 |
| 4 0 −4 | 2.1987 | 41.02 | 2 | 537.4 | 4.1 | 168.6 | 11.9 |
| 0 4 −4 | 2.1986 | 41.02 | 2 | 590.1 | 4.9 | 182.4 | 14.0 |
| 4 4 4 | 2.1745 | 41.49 | 2 | 596.6 | 4.9 | 174.2 | 12.5 |
| 4 4 −4 | 2.1654 | 41.68 | 2 | 608.8 | 5.1 | 184.8 | 13.9 |
| 4 5 4 | 1.9766 | 45.87 | 2 | 360.9 | 1.4 | 104.7 | 3.8 |
| 4 5 −4 | 1.9680 | 46.09 | 2 | 370.0 | 1.5 | 115.1 | 4.5 |
| 1 −5 0 | 1.9353 | 46.91 | 2 | 720.9 | 5.5 | 225.1 | 16.8 |
| 5 −1 0 | 1.9306 | 47.03 | 2 | 689.6 | 5.0 | 216.2 | 15.4 |
| 0 0 8 | 1.9270 | 47.12 | 2 | 1322.0 | 18.2 | 407.1 | 54.6 |
| 1 6 0 | 1.9217 | 47.26 | 2 | 514.5 | 2.7 | 173.5 | 9.9 |
| 6 1 0 | 1.9150 | 47.44 | 2 | 642.9 | 4.2 | 199.1 | 12.9 |
| 0 1 8 | 1.8982 | 47.88 | 2 | 429.3 | 1.8 | 141.4 | 6.4 |
| 1 1 8 | 1.8969 | 47.92 | 2 | 388.5 | 1.5 | 125.6 | 5.1 |
| 1 0 8 | 1.8965 | 47.93 | 2 | 374.7 | 1.4 | 120.2 | 4.6 |
| 1 0 −8 | 1.8965 | 47.93 | 2 | 336.6 | 1.1 | 105.2 | 3.5 |
| 1 1 −8 | 1.8938 | 48.00 | 2 | 358.0 | 1.3 | 107.5 | 3.7 |
| 5 6 0 | 1.8886 | 48.14 | 2 | 578.5 | 3.3 | 184.5 | 10.8 |
| 6 5 0 | 1.8866 | 48.20 | 2 | 606.1 | 3.6 | 186.3 | 11.0 |
| 5 0 −4 | 1.8721 | 48.59 | 2 | 324.1 | 1.0 | 116.8 | 4.3 |
| −3 3 4 | 1.8318 | 49.74 | 2 | 376.7 | 1.3 | 116.7 | 4.1 |
| 3 −3 4 | 1.8277 | 49.85 | 2 | 366.7 | 1.2 | 118.3 | 4.2 |
| −2 4 4 | 1.8061 | 50.49 | 2 | 634.7 | 3.6 | 209.3 | 12.8 |
| −4 2 4 | 1.8029 | 50.59 | 2 | 642.6 | 3.7 | 200.6 | 11.8 |
| 2 −4 4 | 1.8009 | 50.65 | 2 | 607.9 | 3.3 | 195.7 | 11.2 |
| 4 −2 4 | 1.8003 | 50.66 | 2 | 644.9 | 3.7 | 202.0 | 11.9 |
| 0 6 0 | 1.7903 | 50.97 | 2 | 353.5 | 1.1 | 114.4 | 3.8 |
| 2 6 4 | 1.7874 | 51.06 | 2 | 528.9 | 2.4 | 183.9 | 9.7 |
| 6 0 0 | 1.7848 | 51.14 | 2 | 390.2 | 1.3 | 119.1 | 4.1 |
| 6 2 4 | 1.7800 | 51.29 | 2 | 560.0 | 2.7 | 200.1 | 11.4 |
| 2 6 −4 | 1.7798 | 51.29 | 2 | 523.0 | 2.3 | 184.5 | 9.7 |
| 6 2 −4 | 1.7775 | 51.36 | 2 | 556.1 | 2.6 | 189.9 | 10.3 |
| 4 6 4 | 1.7739 | 51.47 | 2 | 488.3 | 2.0 | 154.3 | 6.8 |
| 6 4 4 | 1.7697 | 51.61 | 2 | 449.9 | 1.7 | 150.9 | 6.4 |
| 4 6 −4 | 1.7665 | 51.71 | 2 | 494.3 | 2.1 | 159.0 | 7.1 |
| 6 4 −4 | 1.7647 | 51.76 | 2 | 452.0 | 1.7 | 148.2 | 6.2 |
| 3 7 0 | 1.7451 | 52.39 | 2 | 484.1 | 1.9 | 146.5 | 5.9 |
| 7 3 0 | 1.7393 | 52.57 | 2 | 388.5 | 1.2 | 119.5 | 3.9 |
| −1 5 4 | 1.7324 | 52.80 | 2 | 545.5 | 2.4 | 197.5 | 10.6 |
| 2 −5 0 | 1.7284 | 52.93 | 2 | 440.8 | 1.6 | 127.2 | 4.4 |
| −5 1 4 | 1.7267 | 52.99 | 2 | 462.1 | 1.7 | 169.2 | 7.8 |
| 1 −5 4 | 1.7266 | 52.99 | 2 | 556.3 | 2.5 | 207.1 | 11.6 |
| 5 −1 4 | 1.7256 | 53.03 | 2 | 493.2 | 1.9 | 179.9 | 8.8 |
| 1 6 4 | 1.7232 | 53.11 | 2 | 366.0 | 1.1 | 118.1 | 3.8 |
| 1 6 −4 | 1.7164 | 53.33 | 2 | 367.9 | 1.1 | 112.3 | 3.4 |
| 6 1 4 | 1.7156 | 53.36 | 2 | 350.6 | 1.0 | 111.0 | 3.3 |
| 6 1 −4 | 1.7144 | 53.40 | 2 | 362.8 | 1.0 | 126.6 | 4.3 |
| 2 7 0 | 1.7074 | 53.64 | 2 | 357.9 | 1.0 | 115.1 | 3.5 |
| 7 2 0 | 1.7014 | 53.84 | 2 | 403.5 | 1.2 | 142.0 | 5.3 |
| 5 6 4 | 1.6992 | 53.91 | 2 | 565.9 | 2.4 | 197.0 | 10.2 |
| 6 5 4 | 1.6972 | 53.98 | 2 | 543.4 | 2.3 | 203.6 | 10.9 |
| 5 6 −4 | 1.6927 | 54.14 | 2 | 537.7 | 2.2 | 180.0 | 8.5 |
| 6 5 −4 | 1.6918 | 54.17 | 2 | 538.8 | 2.2 | 203.4 | 10.8 |
| 5 7 0 | 1.6869 | 54.34 | 2 | 521.4 | 2.0 | 175.9 | 8.0 |
| 7 5 0 | 1.6838 | 54.45 | 2 | 528.5 | 2.1 | 170.1 | 7.5 |
| 1 −6 0 | 1.6426 | 55.93 | 2 | 388.6 | 1.1 | 148.2 | 5.5 |
| −2 2 8 | 1.6412 | 55.98 | 2 | 410.8 | 1.2 | 147.1 | 5.4 |
| 6 −1 0 | 1.6384 | 56.09 | 2 | 355.2 | 0.9 | 127.3 | 4.0 |
| 2 −2 8 | 1.6373 | 56.13 | 2 | 408.7 | 1.2 | 132.9 | 4.4 |
| 2 4 8 | 1.6341 | 56.25 | 2 | 485.7 | 1.6 | 154.2 | 5.9 |
| 4 2 8 | 1.6307 | 56.38 | 2 | 420.6 | 1.2 | 132.2 | 4.3 |
| 7 1 0 | 1.6271 | 56.51 | 2 | 374.4 | 1.0 | 121.5 | 3.6 |
| 4 2 −8 | 1.6269 | 56.52 | 2 | 459.9 | 1.5 | 158.8 | 6.2 |
| 2 4 −8 | 1.6264 | 56.54 | 2 | 496.2 | 1.7 | 154.2 | 5.8 |
| −1 3 8 | 1.6229 | 56.67 | 2 | 398.9 | 1.1 | 127.9 | 4.0 |
| −3 1 8 | 1.6201 | 56.78 | 2 | 375.8 | 1.0 | 127.0 | 3.9 |
| 1 4 8 | 1.6188 | 56.83 | 2 | 497.2 | 1.7 | 174.4 | 7.4 |
| 3 −1 8 | 1.6182 | 56.85 | 2 | 361.2 | 0.9 | 129.3 | 4.0 |
| 1 −3 8 | 1.6173 | 56.89 | 2 | 416.5 | 1.2 | 144.1 | 5.0 |
| 4 1 8 | 1.6142 | 57.00 | 2 | 516.0 | 1.8 | 178.2 | 7.7 |
| 4 1 −8 | 1.6123 | 57.08 | 2 | 459.4 | 1.4 | 148.1 | 5.3 |
| 3 4 8 | 1.6120 | 57.09 | 2 | 447.1 | 1.3 | 145.4 | 5.1 |
| 1 4 −8 | 1.6112 | 57.12 | 2 | 479.6 | 1.5 | 169.5 | 6.9 |
| 4 3 8 | 1.6103 | 57.16 | 2 | 500.3 | 1.7 | 159.1 | 6.1 |
| 4 3 −8 | 1.6047 | 57.37 | 2 | 515.4 | 1.8 | 162.1 | 6.3 |
| 3 4 −8 | 1.6046 | 57.38 | 2 | 463.3 | 1.4 | 154.7 | 5.7 |
| 2 7 4 | 1.5640 | 59.01 | 2 | 375.3 | 0.9 | 119.8 | 3.3 |
| 4 4 8 | 1.5569 | 59.31 | 2 | 462.2 | 1.3 | 180.4 | 7.4 |
| 4 4 −8 | 1.5502 | 59.59 | 2 | 399.5 | 1.0 | 151.0 | 5.1 |
| 5 −3 0 | 1.5415 | 59.96 | 2 | 319.3 | 0.6 | 123.6 | 3.4 |
| 7 0 0 | 1.5298 | 60.47 | 2 | 306.6 | 0.6 | 125.3 | 3.5 |
| 8 4 0 | 1.5241 | 60.72 | 2 | 387.4 | 0.9 | 128.6 | 3.6 |
| −1 5 8 | 1.3684 | 68.52 | 2 | 578.3 | 1.5 | 211.4 | 8.2 |
| −5 1 8 | 1.3644 | 68.74 | 2 | 557.6 | 1.4 | 201.3 | 7.4 |
| 1 6 8 | 1.3641 | 68.76 | 2 | 418.8 | 0.8 | 167.7 | 5.2 |
| 5 −1 8 | 1.3633 | 68.81 | 2 | 510.1 | 1.2 | 183.4 | 6.2 |
| 1 −5 8 | 1.3627 | 68.84 | 2 | 555.6 | 1.4 | 205.6 | 7.7 |
| 6 1 8 | 1.3589 | 69.06 | 2 | 524.9 | 1.2 | 192.1 | 6.7 |
| 6 1 −8 | 1.3578 | 69.13 | 2 | 521.1 | 1.2 | 196.0 | 7.0 |
| 1 6 −8 | 1.3574 | 69.15 | 2 | 375.9 | 0.6 | 144.0 | 3.8 |
| 5 6 8 | 1.3521 | 69.46 | 2 | 470.4 | 1.0 | 169.7 | 5.2 |
| 6 5 8 | 1.3508 | 69.53 | 2 | 466.3 | 1.0 | 170.4 | 5.2 |
| 5 6 −8 | 1.3455 | 69.85 | 2 | 455.0 | 0.9 | 171.6 | 5.3 |
| 6 5 −8 | 1.3454 | 69.86 | 2 | 480.0 | 1.0 | 184.7 | 6.1 |

### Ordering F2-1

DFT's static cell, in P1, has a = 12.151, b = 12.163 and c = 15.342 Å, with α = 89.9°, β = 89.6° and γ = 61.6°. The thermal strain comes from the learned potential's phonons in twelve strained cells. To first order it is the elastic compliance times Σ E·γ/V, where E is a mode's energy with its zero-point part, γ its Grüneisen tensor and V the volume. At 300 K that gives 0.51%, 0.25% and 0.40% along a, b and c. The cell then has a = 12.213, b = 12.193 and c = 15.404 Å, with α = 89.9°, β = 89.7° and γ = 61.4°, which is 1.0% larger in volume. The fractional coordinates are left as DFT's.

#### Thermal motion

An atom of mass m has U = Σ E·e·e*/(m·ω²), averaged over the mesh's wave vectors and summed over the branches, where E is a mode's energy with its zero-point part and e the atom's part of its eigenvector. These come from the learned potential's harmonic phonons, on a mesh of 8×8×6. A finite mesh misses a little of the longest waves' motion. At 300 K the distinct sites have the following, in Å², with B = 8π²U for the mean.

| Element and Wyckoff letter | x | y | z | Least U | Middle | Greatest | Mean U | B |
| --- | --- | --- | --- | --- | --- | --- | --- | --- |
| Li a | 0.0326 | 0.9122 | 0.7156 | 0.0309 | 0.0611 | 0.1023 | 0.0648 | 5.11 |
| Li a | 0.8695 | 0.1865 | 0.6495 | 0.0246 | 0.0404 | 0.1498 | 0.0716 | 5.65 |
| Li a | 0.7516 | 0.5852 | 0.5655 | 0.0194 | 0.0306 | 0.1062 | 0.0521 | 4.11 |
| Li a | 0.9362 | 0.9545 | 0.5346 | 0.0324 | 0.0582 | 0.0914 | 0.0607 | 4.79 |
| Cl a | 0.8326 | 0.0149 | 0.6663 | 0.0165 | 0.0424 | 0.1237 | 0.0609 | 4.81 |
| Cl a | 0.1425 | 0.8326 | 0.5833 | 0.0148 | 0.0259 | 0.1028 | 0.0478 | 3.78 |
| Cl a | 0.9659 | 0.1291 | 0.5002 | 0.0170 | 0.0429 | 0.1040 | 0.0547 | 4.32 |
| Cl a | 0.0645 | 0.0877 | 0.7279 | 0.0180 | 0.0290 | 0.1097 | 0.0522 | 4.12 |
| Ge a | 0.4772 | 0.9902 | 0.1890 | 0.0087 | 0.0100 | 0.0172 | 0.0119 | 0.94 |
| Ge a | 0.4779 | 0.9922 | 0.4402 | 0.0085 | 0.0121 | 0.0174 | 0.0127 | 1.00 |
| Ge a | 0.0078 | 0.5181 | 0.6925 | 0.0089 | 0.0106 | 0.0158 | 0.0118 | 0.93 |
| Ge a | 0.0065 | 0.5192 | 0.9399 | 0.0086 | 0.0097 | 0.0163 | 0.0115 | 0.91 |
| Ge a | 0.5331 | 0.4642 | 0.1897 | 0.0093 | 0.0104 | 0.0176 | 0.0124 | 0.98 |
| Ge a | 0.5393 | 0.4564 | 0.4393 | 0.0091 | 0.0113 | 0.0155 | 0.0119 | 0.94 |
| Ge a | 0.4932 | 0.9881 | 0.6856 | 0.0086 | 0.0121 | 0.0171 | 0.0126 | 1.00 |
| Ge a | 0.4810 | 0.9886 | 0.9368 | 0.0087 | 0.0098 | 0.0164 | 0.0117 | 0.92 |
| Ge a | 0.0046 | 0.5199 | 0.1909 | 0.0087 | 0.0098 | 0.0170 | 0.0118 | 0.93 |
| Ge a | 0.0063 | 0.5201 | 0.4385 | 0.0090 | 0.0105 | 0.0172 | 0.0123 | 0.97 |
| Ge a | 0.5388 | 0.4543 | 0.6880 | 0.0092 | 0.0107 | 0.0152 | 0.0117 | 0.93 |
| Ge a | 0.5344 | 0.4642 | 0.9386 | 0.0093 | 0.0102 | 0.0174 | 0.0123 | 0.97 |
| Se a | 0.0343 | 0.3807 | 0.8170 | 0.0097 | 0.0136 | 0.0180 | 0.0138 | 1.09 |
| Se a | 0.6127 | 0.9617 | 0.3153 | 0.0095 | 0.0146 | 0.0179 | 0.0140 | 1.10 |
| Se a | 0.4177 | 0.5926 | 0.0640 | 0.0096 | 0.0150 | 0.0234 | 0.0160 | 1.26 |
| Se a | 0.4147 | 0.5878 | 0.3164 | 0.0096 | 0.0137 | 0.0234 | 0.0155 | 1.23 |
| Se a | 0.6098 | 0.9910 | 0.5576 | 0.0112 | 0.0155 | 0.0225 | 0.0164 | 1.30 |
| Se a | 0.0333 | 0.3826 | 0.5668 | 0.0092 | 0.0138 | 0.0259 | 0.0163 | 1.29 |
| Se a | 0.2869 | 0.1825 | 0.4427 | 0.0110 | 0.0124 | 0.0165 | 0.0133 | 1.05 |
| Se a | 0.2892 | 0.1776 | 0.1925 | 0.0110 | 0.0146 | 0.0183 | 0.0147 | 1.16 |
| Se a | 0.4128 | 0.8417 | 0.4439 | 0.0118 | 0.0156 | 0.0380 | 0.0218 | 1.72 |
| Se a | 0.4394 | 0.8209 | 0.1911 | 0.0130 | 0.0149 | 0.0166 | 0.0148 | 1.17 |
| Se a | 0.7387 | 0.4306 | 0.6869 | 0.0119 | 0.0134 | 0.0218 | 0.0157 | 1.24 |
| Se a | 0.7316 | 0.4461 | 0.4412 | 0.0121 | 0.0137 | 0.0262 | 0.0173 | 1.37 |
| Se a | 0.5258 | 0.2716 | 0.4340 | 0.0118 | 0.0131 | 0.0170 | 0.0139 | 1.10 |
| Se a | 0.5185 | 0.2800 | 0.1881 | 0.0120 | 0.0121 | 0.0164 | 0.0135 | 1.06 |
| Se a | 0.1859 | 0.5439 | 0.6932 | 0.0117 | 0.0135 | 0.0171 | 0.0141 | 1.11 |
| Se a | 0.1839 | 0.5465 | 0.4397 | 0.0125 | 0.0139 | 0.0163 | 0.0142 | 1.12 |
| Se a | 0.8236 | 0.7070 | 0.9339 | 0.0106 | 0.0151 | 0.0162 | 0.0140 | 1.10 |
| Se a | 0.8267 | 0.7024 | 0.6812 | 0.0116 | 0.0143 | 0.0218 | 0.0159 | 1.26 |
| Se a | 0.0353 | 0.3813 | 0.3149 | 0.0095 | 0.0146 | 0.0187 | 0.0143 | 1.13 |
| Se a | 0.6213 | 0.9616 | 0.8126 | 0.0096 | 0.0136 | 0.0195 | 0.0142 | 1.12 |
| Se a | 0.4086 | 0.5644 | 0.5646 | 0.0102 | 0.0129 | 0.0161 | 0.0130 | 1.03 |
| Se a | 0.4217 | 0.5901 | 0.8109 | 0.0096 | 0.0134 | 0.0211 | 0.0147 | 1.16 |
| Se a | 0.6134 | 0.9648 | 0.0634 | 0.0096 | 0.0148 | 0.0182 | 0.0142 | 1.12 |
| Se a | 0.0300 | 0.3848 | 0.0653 | 0.0093 | 0.0146 | 0.0194 | 0.0144 | 1.14 |
| Se a | 0.2911 | 0.1746 | 0.9389 | 0.0109 | 0.0145 | 0.0175 | 0.0143 | 1.13 |
| Se a | 0.2998 | 0.1767 | 0.6871 | 0.0112 | 0.0127 | 0.0141 | 0.0127 | 1.00 |
| Se a | 0.4444 | 0.8184 | 0.9347 | 0.0126 | 0.0149 | 0.0164 | 0.0147 | 1.16 |
| Se a | 0.4368 | 0.8313 | 0.6803 | 0.0116 | 0.0155 | 0.0397 | 0.0223 | 1.76 |
| Se a | 0.7262 | 0.4569 | 0.1937 | 0.0126 | 0.0135 | 0.0166 | 0.0142 | 1.12 |
| Se a | 0.7295 | 0.4528 | 0.9364 | 0.0123 | 0.0136 | 0.0164 | 0.0141 | 1.11 |
| Se a | 0.5188 | 0.2806 | 0.9399 | 0.0119 | 0.0121 | 0.0160 | 0.0134 | 1.05 |
| Se a | 0.5222 | 0.2723 | 0.6951 | 0.0118 | 0.0129 | 0.0153 | 0.0133 | 1.05 |
| Se a | 0.1833 | 0.5455 | 0.1886 | 0.0124 | 0.0129 | 0.0168 | 0.0140 | 1.11 |
| Se a | 0.1853 | 0.5446 | 0.9415 | 0.0122 | 0.0128 | 0.0164 | 0.0138 | 1.09 |
| Se a | 0.8242 | 0.7048 | 0.4476 | 0.0116 | 0.0156 | 0.0212 | 0.0161 | 1.27 |
| Se a | 0.8208 | 0.7072 | 0.1955 | 0.0108 | 0.0148 | 0.0167 | 0.0141 | 1.11 |
| Y a | 0.3154 | 0.3436 | 0.0651 | 0.0078 | 0.0140 | 0.0224 | 0.0147 | 1.16 |
| Y a | 0.3150 | 0.3498 | 0.3139 | 0.0077 | 0.0144 | 0.0214 | 0.0145 | 1.14 |
| Y a | 0.3275 | 0.3516 | 0.5646 | 0.0077 | 0.0128 | 0.0194 | 0.0133 | 1.05 |
| Y a | 0.3152 | 0.3461 | 0.8170 | 0.0078 | 0.0138 | 0.0191 | 0.0136 | 1.07 |
| La a | 0.6411 | 0.6737 | 0.3284 | 0.0093 | 0.0128 | 0.0147 | 0.0123 | 0.97 |
| La a | 0.2044 | 0.0272 | 0.5723 | 0.0151 | 0.0161 | 0.0210 | 0.0174 | 1.37 |
| La a | 0.6515 | 0.6663 | 0.8015 | 0.0092 | 0.0126 | 0.0147 | 0.0122 | 0.96 |
| La a | 0.6515 | 0.6704 | 0.0645 | 0.0082 | 0.0132 | 0.0175 | 0.0130 | 1.02 |

| T (K) | Mean U of Li | Mean U of Cl | Mean U of Ge | Mean U of Se | Mean U of Y | Mean U of La |
| --- | --- | --- | --- | --- | --- | --- |
| 0 | 0.0121 | 0.0056 | 0.0018 | 0.0021 | 0.0019 | 0.0015 |
| 100 | 0.0248 | 0.0189 | 0.0044 | 0.0054 | 0.0050 | 0.0048 |
| 200 | 0.0430 | 0.0362 | 0.0082 | 0.0101 | 0.0095 | 0.0092 |
| 300 | 0.0623 | 0.0539 | 0.0121 | 0.0149 | 0.0140 | 0.0137 |
| 400 | 0.0820 | 0.0716 | 0.0160 | 0.0198 | 0.0186 | 0.0182 |
| 600 | 0.1217 | 0.1072 | 0.0238 | 0.0296 | 0.0278 | 0.0273 |
| 900 | 0.1818 | 0.1607 | 0.0357 | 0.0443 | 0.0417 | 0.0409 |

#### The strongest X-ray line, worked through

For 1 0 0, d = 10.7262 Å, so 2θ = 8.24° and sin θ/λ = 0.0466 per Å. Each element's sum is over its atoms in the calculated cell of 64, and holds their phases and thermal factors.

| Element | f (electrons) | Sum, real part | Imaginary part |
| --- | --- | --- | --- |
| Li | 2.74 | 2.572 | −1.897 |
| Cl | 16.57 | 2.997 | 0.092 |
| Ge | 31.37 | −3.858 | −0.305 |
| Se | 33.37 | −8.245 | 1.281 |
| Y | 37.97 | −1.658 | 3.626 |
| La | 55.56 | −1.505 | −1.441 |

Adding f times each sum gives |F| = 493.8 electrons. The line's strength is |F|² times the number of equivalent reflections, 2, times the Lorentz and polarisation factor (1 + cos²2θ)/(sin²θ·cos θ) = 384.8. Neutrons have the same form without the factor 1 + cos²2θ.

#### Lines

From 2θ = 3.1° to 70°, 301 distinct reflections reach 1% of the strongest for X-rays or for neutrons. These are the 150 strongest. Reflections that overlap are listed apart.

| h k l | d (Å) | 2θ (°) | Equivalents | X-ray F (electrons) | X-ray strength (strongest = 100) | Neutron F (fm) | Neutron strength (strongest = 100) |
| --- | --- | --- | --- | --- | --- | --- | --- |
| 0 0 1 | 15.4035 | 5.73 | 2 | 85.2 | 6.2 | 29.2 | 16.6 |
| 1 0 0 | 10.7262 | 8.24 | 2 | 493.8 | 100.0 | 102.7 | 100.0 |
| 0 1 0 | 10.7085 | 8.25 | 2 | 453.6 | 84.1 | 93.3 | 82.2 |
| 1 1 0 | 10.4912 | 8.42 | 2 | 498.7 | 97.6 | 101.2 | 92.8 |
| 1 0 1 | 8.8236 | 10.02 | 2 | 137.3 | 5.2 | 35.0 | 7.9 |
| 0 1 −1 | 8.7949 | 10.05 | 2 | 134.5 | 5.0 | 35.0 | 7.8 |
| 0 1 1 | 8.7902 | 10.05 | 2 | 142.4 | 5.6 | 38.3 | 9.4 |
| 1 0 −1 | 8.7812 | 10.07 | 2 | 101.4 | 2.8 | 25.9 | 4.3 |
| 1 1 1 | 8.6891 | 10.17 | 2 | 77.0 | 1.6 | 26.2 | 4.3 |
| 1 1 −1 | 8.6531 | 10.21 | 2 | 73.5 | 1.4 | 24.9 | 3.8 |
| 2 0 0 | 5.3631 | 16.52 | 2 | 192.0 | 3.7 | 68.3 | 11.1 |
| 0 2 0 | 5.3543 | 16.54 | 2 | 293.3 | 8.6 | 89.2 | 18.9 |
| 2 2 0 | 5.2456 | 16.89 | 2 | 188.9 | 3.4 | 75.7 | 13.1 |
| 1 −2 0 | 4.0748 | 21.79 | 2 | 76.1 | 0.3 | 50.8 | 3.6 |
| 0 0 4 | 3.8509 | 23.08 | 2 | 366.1 | 6.7 | 133.0 | 22.0 |
| 1 −1 4 | 3.2809 | 27.16 | 2 | 634.2 | 14.3 | 161.2 | 23.6 |
| −1 1 4 | 3.2712 | 27.24 | 2 | 624.2 | 13.8 | 153.5 | 21.3 |
| 2 1 4 | 3.2651 | 27.29 | 2 | 406.1 | 5.8 | 114.0 | 11.7 |
| 1 2 4 | 3.2588 | 27.35 | 2 | 435.6 | 6.7 | 124.6 | 13.9 |
| 1 2 −4 | 3.2522 | 27.40 | 2 | 445.9 | 7.0 | 127.8 | 14.6 |
| 2 1 −4 | 3.2489 | 27.43 | 2 | 434.8 | 6.6 | 127.1 | 14.4 |
| 0 2 −4 | 3.1271 | 28.52 | 2 | 111.7 | 0.4 | 62.4 | 3.2 |
| 2 0 −4 | 3.1205 | 28.58 | 2 | 242.4 | 1.9 | 64.8 | 3.5 |
| 2 −2 0 | 3.1165 | 28.62 | 2 | 525.9 | 8.8 | 126.6 | 13.2 |
| 4 2 0 | 3.0523 | 29.24 | 2 | 631.4 | 12.1 | 139.7 | 15.4 |
| 2 4 0 | 3.0474 | 29.28 | 2 | 546.6 | 9.1 | 139.5 | 15.3 |
| 3 −1 0 | 2.9890 | 29.87 | 2 | 492.4 | 7.1 | 144.4 | 15.8 |
| 1 −3 0 | 2.9860 | 29.90 | 2 | 595.5 | 10.3 | 182.7 | 25.3 |
| 4 1 0 | 2.9555 | 30.22 | 2 | 700.4 | 13.9 | 204.2 | 31.0 |
| 1 4 0 | 2.9500 | 30.27 | 2 | 651.9 | 12.0 | 186.8 | 25.8 |
| 4 3 0 | 2.9157 | 30.64 | 2 | 608.2 | 10.2 | 182.9 | 24.2 |
| 3 4 0 | 2.9132 | 30.66 | 2 | 752.5 | 15.6 | 205.5 | 30.5 |
| 2 −1 4 | 2.8055 | 31.87 | 2 | 557.5 | 7.9 | 159.1 | 17.0 |
| 1 −2 4 | 2.8021 | 31.91 | 2 | 584.2 | 8.6 | 168.9 | 19.1 |
| −1 2 4 | 2.7955 | 31.99 | 2 | 576.2 | 8.3 | 161.0 | 17.3 |
| −2 1 4 | 2.7940 | 32.01 | 2 | 584.5 | 8.6 | 173.2 | 20.0 |
| 3 1 4 | 2.7877 | 32.08 | 2 | 520.7 | 6.8 | 128.3 | 10.9 |
| 1 3 4 | 2.7792 | 32.18 | 2 | 565.7 | 7.9 | 154.0 | 15.7 |
| 1 3 −4 | 2.7757 | 32.22 | 2 | 550.4 | 7.5 | 156.5 | 16.1 |
| 3 2 4 | 2.7746 | 32.24 | 2 | 381.2 | 3.6 | 94.6 | 5.9 |
| 3 1 −4 | 2.7722 | 32.27 | 2 | 472.1 | 5.5 | 109.2 | 7.8 |
| 2 3 4 | 2.7702 | 32.29 | 2 | 404.2 | 4.0 | 94.0 | 5.8 |
| 2 3 −4 | 2.7614 | 32.39 | 2 | 438.1 | 4.7 | 110.0 | 7.9 |
| 3 2 −4 | 2.7600 | 32.41 | 2 | 401.1 | 3.9 | 106.1 | 7.3 |
| 4 0 0 | 2.6815 | 33.39 | 2 | 248.3 | 1.4 | 87.2 | 4.7 |
| 3 0 4 | 2.6269 | 34.10 | 2 | 638.6 | 8.9 | 170.4 | 17.2 |
| 4 4 0 | 2.6228 | 34.16 | 2 | 545.7 | 6.5 | 160.9 | 15.3 |
| 0 3 −4 | 2.6186 | 34.21 | 2 | 689.2 | 10.3 | 162.0 | 15.5 |
| 0 3 4 | 2.6171 | 34.24 | 2 | 676.1 | 9.9 | 173.8 | 17.8 |
| 3 0 −4 | 2.6135 | 34.28 | 2 | 633.8 | 8.7 | 171.9 | 17.3 |
| 3 3 4 | 2.5946 | 34.54 | 2 | 748.3 | 11.9 | 223.7 | 29.0 |
| 3 3 −4 | 2.5831 | 34.70 | 2 | 712.6 | 10.7 | 193.8 | 21.6 |
| 2 −2 4 | 2.4265 | 37.02 | 2 | 360.8 | 2.4 | 110.6 | 6.2 |
| −2 2 4 | 2.4187 | 37.14 | 2 | 331.5 | 2.0 | 96.6 | 4.7 |
| 4 −1 0 | 2.3499 | 38.27 | 2 | 474.8 | 3.8 | 129.3 | 8.0 |
| 1 −4 0 | 2.3471 | 38.32 | 2 | 437.2 | 3.2 | 122.5 | 7.2 |
| 4 0 4 | 2.2059 | 40.88 | 2 | 590.3 | 5.1 | 182.6 | 14.2 |
| 0 4 −4 | 2.1987 | 41.02 | 2 | 532.2 | 4.1 | 167.9 | 12.0 |
| 0 4 4 | 2.1975 | 41.04 | 2 | 550.2 | 4.4 | 175.9 | 13.1 |
| 4 0 −4 | 2.1953 | 41.08 | 2 | 590.2 | 5.0 | 181.0 | 13.9 |
| 4 4 4 | 2.1723 | 41.54 | 2 | 593.8 | 5.0 | 173.4 | 12.5 |
| 4 4 −4 | 2.1633 | 41.72 | 2 | 602.6 | 5.1 | 183.7 | 13.9 |
| 5 4 4 | 1.9741 | 45.93 | 2 | 395.6 | 1.8 | 115.4 | 4.6 |
| 5 4 −4 | 1.9655 | 46.15 | 2 | 402.1 | 1.8 | 125.6 | 5.4 |
| 5 −1 0 | 1.9329 | 46.97 | 2 | 717.3 | 5.5 | 227.7 | 17.4 |
| 1 −5 0 | 1.9305 | 47.03 | 2 | 688.8 | 5.1 | 213.5 | 15.2 |
| 0 0 8 | 1.9254 | 47.16 | 2 | 1321.0 | 18.5 | 407.2 | 55.1 |
| 6 1 0 | 1.9186 | 47.34 | 2 | 477.5 | 2.4 | 157.2 | 8.2 |
| 1 6 0 | 1.9151 | 47.44 | 2 | 673.8 | 4.8 | 213.3 | 15.0 |
| 1 0 8 | 1.8968 | 47.92 | 2 | 431.1 | 1.9 | 144.1 | 6.7 |
| 1 1 8 | 1.8953 | 47.96 | 2 | 390.2 | 1.6 | 126.4 | 5.2 |
| 0 1 −8 | 1.8952 | 47.96 | 2 | 338.2 | 1.2 | 107.1 | 3.7 |
| 0 1 8 | 1.8949 | 47.97 | 2 | 369.9 | 1.4 | 119.2 | 4.6 |
| 1 1 −8 | 1.8923 | 48.04 | 2 | 351.7 | 1.3 | 106.8 | 3.7 |
| 6 5 0 | 1.8861 | 48.21 | 2 | 576.2 | 3.4 | 187.8 | 11.3 |
| 5 6 0 | 1.8850 | 48.24 | 2 | 611.1 | 3.8 | 182.0 | 10.6 |
| 0 5 −4 | 1.8722 | 48.59 | 2 | 308.3 | 0.9 | 117.4 | 4.4 |
| 3 −3 4 | 1.8311 | 49.76 | 2 | 376.2 | 1.3 | 116.4 | 4.1 |
| −3 3 4 | 1.8260 | 49.90 | 2 | 368.1 | 1.3 | 119.9 | 4.3 |
| 4 −2 4 | 1.8050 | 50.53 | 2 | 648.5 | 3.8 | 213.9 | 13.5 |
| 6 3 4 | 1.8032 | 50.58 | 2 | 280.0 | 0.7 | 109.0 | 3.5 |
| 2 −4 4 | 1.8026 | 50.59 | 2 | 626.4 | 3.6 | 197.3 | 11.5 |
| −2 4 4 | 1.7991 | 50.70 | 2 | 625.2 | 3.5 | 196.5 | 11.4 |
| −4 2 4 | 1.7988 | 50.71 | 2 | 619.2 | 3.5 | 199.5 | 11.7 |
| 6 0 0 | 1.7877 | 51.05 | 2 | 335.5 | 1.0 | 108.9 | 3.4 |
| 6 2 4 | 1.7850 | 51.13 | 2 | 496.0 | 2.2 | 180.1 | 9.4 |
| 0 6 0 | 1.7848 | 51.14 | 2 | 382.3 | 1.3 | 116.8 | 4.0 |
| 2 6 4 | 1.7792 | 51.31 | 2 | 588.8 | 3.0 | 203.2 | 11.9 |
| 2 6 −4 | 1.7774 | 51.37 | 2 | 587.2 | 3.0 | 192.9 | 10.7 |
| 6 2 −4 | 1.7769 | 51.38 | 2 | 490.0 | 2.1 | 180.5 | 9.4 |
| 6 4 4 | 1.7715 | 51.55 | 2 | 489.2 | 2.1 | 152.0 | 6.6 |
| 4 6 4 | 1.7684 | 51.65 | 2 | 448.1 | 1.7 | 152.8 | 6.7 |
| 6 4 −4 | 1.7639 | 51.79 | 2 | 488.9 | 2.1 | 154.0 | 6.7 |
| 4 6 −4 | 1.7638 | 51.79 | 2 | 449.0 | 1.7 | 151.2 | 6.5 |
| 7 3 0 | 1.7420 | 52.49 | 2 | 472.4 | 1.9 | 141.8 | 5.6 |
| 3 7 0 | 1.7390 | 52.58 | 2 | 400.6 | 1.3 | 124.4 | 4.3 |
| 5 −1 4 | 1.7308 | 52.85 | 2 | 582.9 | 2.8 | 205.8 | 11.6 |
| 1 −5 4 | 1.7267 | 52.99 | 2 | 429.7 | 1.5 | 161.7 | 7.2 |
| 5 −2 0 | 1.7266 | 52.99 | 2 | 474.1 | 1.8 | 139.2 | 5.3 |
| −1 5 4 | 1.7248 | 53.05 | 2 | 465.0 | 1.8 | 174.2 | 8.3 |
| −5 1 4 | 1.7243 | 53.07 | 2 | 595.0 | 2.9 | 215.8 | 12.7 |
| 6 1 4 | 1.7210 | 53.18 | 2 | 337.5 | 0.9 | 113.1 | 3.5 |
| 1 6 4 | 1.7149 | 53.38 | 2 | 380.6 | 1.2 | 116.7 | 3.7 |
| 1 6 −4 | 1.7145 | 53.39 | 2 | 394.7 | 1.2 | 133.4 | 4.8 |
| 7 2 0 | 1.7045 | 53.73 | 2 | 341.7 | 0.9 | 111.4 | 3.3 |
| 2 7 0 | 1.7013 | 53.84 | 2 | 422.4 | 1.4 | 145.4 | 5.6 |
| 6 5 4 | 1.6971 | 53.99 | 2 | 579.5 | 2.6 | 194.7 | 10.1 |
| 5 6 4 | 1.6957 | 54.04 | 2 | 532.9 | 2.2 | 207.8 | 11.4 |
| 6 5 −4 | 1.6905 | 54.21 | 2 | 553.3 | 2.4 | 178.2 | 8.4 |
| 5 6 −4 | 1.6905 | 54.22 | 2 | 525.9 | 2.1 | 206.1 | 11.2 |
| 7 5 0 | 1.6844 | 54.43 | 2 | 522.3 | 2.1 | 177.9 | 8.3 |
| 5 7 0 | 1.6827 | 54.49 | 2 | 520.4 | 2.1 | 166.1 | 7.2 |
| 6 −1 0 | 1.6405 | 56.01 | 2 | 376.9 | 1.0 | 149.7 | 5.6 |
| 2 −2 8 | 1.6405 | 56.01 | 2 | 407.5 | 1.2 | 146.3 | 5.4 |
| 1 −6 0 | 1.6383 | 56.09 | 2 | 355.2 | 0.9 | 121.7 | 3.7 |
| −2 2 8 | 1.6356 | 56.19 | 2 | 408.8 | 1.2 | 133.2 | 4.4 |
| 4 2 8 | 1.6326 | 56.31 | 2 | 485.7 | 1.7 | 154.0 | 5.9 |
| 2 4 8 | 1.6294 | 56.43 | 2 | 413.8 | 1.2 | 131.9 | 4.3 |
| 1 7 0 | 1.6271 | 56.51 | 2 | 388.8 | 1.1 | 130.8 | 4.2 |
| 2 4 −8 | 1.6261 | 56.55 | 2 | 457.9 | 1.5 | 159.6 | 6.3 |
| 4 2 −8 | 1.6245 | 56.61 | 2 | 495.9 | 1.7 | 154.0 | 5.8 |
| 3 −1 8 | 1.6220 | 56.71 | 2 | 357.8 | 0.9 | 118.5 | 3.5 |
| 1 −3 8 | 1.6196 | 56.80 | 2 | 414.1 | 1.2 | 135.0 | 4.5 |
| 4 1 8 | 1.6174 | 56.88 | 2 | 527.1 | 1.9 | 182.4 | 8.1 |
| −1 3 8 | 1.6168 | 56.91 | 2 | 402.3 | 1.1 | 137.8 | 4.6 |
| −3 1 8 | 1.6154 | 56.96 | 2 | 372.6 | 1.0 | 133.7 | 4.4 |
| 1 4 8 | 1.6130 | 57.05 | 2 | 488.5 | 1.6 | 168.4 | 6.9 |
| 1 4 −8 | 1.6118 | 57.10 | 2 | 433.7 | 1.3 | 140.3 | 4.8 |
| 4 3 8 | 1.6105 | 57.15 | 2 | 431.1 | 1.3 | 142.6 | 4.9 |
| 4 1 −8 | 1.6092 | 57.20 | 2 | 511.1 | 1.8 | 178.8 | 7.7 |
| 3 4 8 | 1.6089 | 57.21 | 2 | 517.1 | 1.8 | 162.6 | 6.4 |
| 3 4 −8 | 1.6037 | 57.41 | 2 | 535.7 | 1.9 | 167.3 | 6.7 |
| 4 3 −8 | 1.6029 | 57.44 | 2 | 440.9 | 1.3 | 148.9 | 5.3 |
| 2 −5 4 | 1.5755 | 58.54 | 2 | 348.0 | 0.8 | 121.8 | 3.5 |
| 4 4 8 | 1.5554 | 59.37 | 2 | 466.1 | 1.4 | 181.4 | 7.5 |
| 4 4 −8 | 1.5488 | 59.65 | 2 | 399.7 | 1.0 | 150.9 | 5.2 |
| 3 −5 0 | 1.5409 | 59.99 | 2 | 324.4 | 0.6 | 131.4 | 3.9 |
| 0 7 0 | 1.5298 | 60.47 | 2 | 319.7 | 0.6 | 127.4 | 3.6 |
| 8 4 0 | 1.5261 | 60.63 | 2 | 406.1 | 1.0 | 127.5 | 3.6 |
| 5 −1 8 | 1.3674 | 68.57 | 2 | 581.4 | 1.6 | 217.2 | 8.8 |
| 1 −5 8 | 1.3642 | 68.75 | 2 | 559.3 | 1.4 | 199.6 | 7.4 |
| 6 1 8 | 1.3627 | 68.84 | 2 | 389.3 | 0.7 | 151.7 | 4.3 |
| −1 5 8 | 1.3623 | 68.87 | 2 | 504.6 | 1.2 | 179.7 | 6.0 |
| −5 1 8 | 1.3609 | 68.95 | 2 | 553.9 | 1.4 | 209.2 | 8.1 |
| 1 6 8 | 1.3580 | 69.11 | 2 | 553.4 | 1.4 | 207.4 | 7.9 |
| 1 6 −8 | 1.3576 | 69.14 | 2 | 552.2 | 1.4 | 211.4 | 8.2 |
| 6 5 8 | 1.3507 | 69.54 | 2 | 475.1 | 1.0 | 175.5 | 5.6 |
| 5 6 8 | 1.3496 | 69.61 | 2 | 475.1 | 1.0 | 169.1 | 5.2 |
| 5 6 −8 | 1.3444 | 69.92 | 2 | 481.5 | 1.0 | 180.3 | 5.9 |
| 6 5 −8 | 1.3441 | 69.94 | 2 | 459.7 | 0.9 | 178.3 | 5.8 |

### Limits

As a test, six supercells were drawn from the harmonic phonons' own distribution of displacements, with zero-point motion. This is the rms force that the harmonic constants miss in them, as a share of the whole, at the first of 100, 300 and 600 K where it passes 40%. The test's supercell is smaller than the phonons', and has harmonic constants of its own. A large share need not shift an element's mean frequency much.

| T (K) | All atoms of ordering F2-4 | Li | Cl | Ge | Se | Y | La |
| --- | --- | --- | --- | --- | --- | --- | --- |
| 300 | 22% | 45% | 34% | 18% | 22% | 24% | 28% |
| 600 | 40% | 84% | 55% | 26% | 39% | 34% | 35% |

| T (K) | All atoms of ordering F2-1 | Li | Cl | Ge | Se | Y | La |
| --- | --- | --- | --- | --- | --- | --- | --- |
| 300 | 23% | 50% | 44% | 19% | 22% | 25% | 25% |

Texture, absorption, anomalous scattering and diffuse scattering are left out. Each ordering is periodic, so lines that come only from its order would be weaker, broader or absent in a disordered sample. In ordering F2-4 40% of the rms force at 600 K isn't harmonic, so its values at that temperature and above are rough. For Li in ordering F2-4 45% of the rms force isn't harmonic at 300 K, so that element's motion is rough from there. For Li in ordering F2-1 50% of the rms force isn't harmonic at 300 K, so that element's motion is rough from there. No separate long-range electric term is added to the phonons, so the splitting of longitudinal from transverse optical modes is missing at Γ and rough near it.

## Local structure and the atoms' vibrations of polymorph F2

The phonons here are calculated in the learned interatomic potential that was used for the structure search.

Total scattering and X-ray absorption fine structure see distances between atoms, blurred by vibration. Neighbours tend to move together, so the blur is less than their separate motions would give. For two atoms joined by the unit vector d, the mean square relative displacement is σ² = d·U₁·d + d·U₂·d − 2⟨(d·u₁)(d·u₂)⟩, where U is an atom's own mean square displacement and the last term is summed over all the phonons with their phases.

Polymorph F2 is an ensemble of orderings. This covers ordering F2-4 (P1, 64 atoms) and ordering F2-1 (P1, 64 atoms), which stand for 63% and 36% of its weight at 300 K, each for itself and for any uncalculated orderings that are assigned to it.

### Ordering F2-4

The phonons are the learned potential's, from a supercell of 1280 atoms and a mesh of 8×8×6 wave vectors. Distances are those of its static structure, with no thermal expansion.

#### Near contacts

Each row is a set of contacts that symmetry makes equal, in the first shell of its two elements. Two elements are listed if their shortest distance is within 1.25 times the larger of their nearest-neighbour distances. A shell ends at the widest gap in their distances that begins within 1.35 times the shortest. σ² is in Å². The last column is the share of the two atoms' separate motion at 300 K that their moving together removes.

| Pair | Length (Å) | In the primitive cell | σ² at 20 K | σ² at 100 K | σ² at 200 K | σ² at 300 K | σ² at 450 K | σ² at 600 K | Correlation |
| --- | --- | --- | --- | --- | --- | --- | --- | --- | --- |
| Li–Cl | 2.260 | 1 | 0.0076 | 0.0077 | 0.0088 | 0.0108 | 0.0143 | 0.0183 | 89% |
| Li–Cl | 2.284 | 1 | 0.0079 | 0.0081 | 0.0094 | 0.0116 | 0.0156 | 0.0199 | 93% |
| Li–Cl | 2.330 | 1 | 0.0086 | 0.0089 | 0.0107 | 0.0135 | 0.0184 | 0.0237 | 85% |
| Li–Cl | 2.338 | 1 | 0.0091 | 0.0094 | 0.0115 | 0.0147 | 0.0202 | 0.0260 | 83% |
| Li–Cl | 2.339 | 1 | 0.0095 | 0.0099 | 0.0124 | 0.0159 | 0.0221 | 0.0286 | 87% |
| Li–Cl | 2.355 | 1 | 0.0099 | 0.0104 | 0.0132 | 0.0172 | 0.0240 | 0.0311 | 83% |
| Li–Cl | 2.356 | 1 | 0.0095 | 0.0099 | 0.0122 | 0.0158 | 0.0218 | 0.0282 | 89% |
| Li–Cl | 2.402 | 1 | 0.0105 | 0.0111 | 0.0144 | 0.0190 | 0.0267 | 0.0347 | 87% |
| Li–Cl | 2.506 | 1 | 0.0138 | 0.0159 | 0.0232 | 0.0321 | 0.0463 | 0.0609 | 85% |
| Li–Se | 2.631 | 1 | 0.0095 | 0.0107 | 0.0144 | 0.0192 | 0.0271 | 0.0354 | 64% |
| Li–Se | 2.670 | 1 | 0.0092 | 0.0109 | 0.0151 | 0.0203 | 0.0288 | 0.0375 | 52% |
| Li–Se | 2.691 | 1 | 0.0107 | 0.0124 | 0.0176 | 0.0239 | 0.0342 | 0.0448 | 55% |
| Li–Se | 2.702 | 1 | 0.0104 | 0.0128 | 0.0185 | 0.0254 | 0.0364 | 0.0477 | 49% |
| Li–Se | 2.713 | 1 | 0.0110 | 0.0134 | 0.0194 | 0.0267 | 0.0384 | 0.0504 | 46% |
| Li–Se | 3.111 | 1 | 0.0238 | 0.0435 | 0.0783 | 0.1149 | 0.1706 | 0.2266 | −7% |
| La–Cl | 2.779 | 1 | 0.0028 | 0.0031 | 0.0044 | 0.0061 | 0.0088 | 0.0115 | 83% |
| La–Cl | 2.797 | 1 | 0.0028 | 0.0032 | 0.0046 | 0.0063 | 0.0091 | 0.0120 | 83% |
| La–Cl | 2.801 | 1 | 0.0029 | 0.0033 | 0.0048 | 0.0067 | 0.0096 | 0.0127 | 82% |
| Ge–Se | 2.274 | 1 | 0.0014 | 0.0015 | 0.0018 | 0.0024 | 0.0033 | 0.0042 | 90% |
| Ge–Se | 2.275 | 1 | 0.0014 | 0.0015 | 0.0018 | 0.0023 | 0.0032 | 0.0042 | 91% |
| Ge–Se | 2.279 | 1 | 0.0015 | 0.0015 | 0.0019 | 0.0024 | 0.0034 | 0.0043 | 90% |
| Ge–Se | 2.299 | 1 | 0.0015 | 0.0016 | 0.0019 | 0.0025 | 0.0035 | 0.0045 | 89% |
| Ge–Se | 2.307 | 1 | 0.0015 | 0.0016 | 0.0020 | 0.0026 | 0.0036 | 0.0047 | 91% |
| Ge–Se | 2.307 | 1 | 0.0015 | 0.0016 | 0.0020 | 0.0026 | 0.0036 | 0.0046 | 89% |
| Ge–Se | 2.307 | 1 | 0.0015 | 0.0016 | 0.0020 | 0.0026 | 0.0036 | 0.0046 | 89% |
| Ge–Se | 2.308 | 1 | 0.0015 | 0.0016 | 0.0020 | 0.0026 | 0.0036 | 0.0047 | 91% |
| Ge–Se | 2.309 | 1 | 0.0015 | 0.0016 | 0.0019 | 0.0025 | 0.0035 | 0.0045 | 89% |
| Ge–Se | 2.311 | 1 | 0.0015 | 0.0016 | 0.0020 | 0.0025 | 0.0035 | 0.0046 | 90% |
| Ge–Se | 2.313 | 1 | 0.0015 | 0.0016 | 0.0020 | 0.0025 | 0.0035 | 0.0046 | 90% |
| Ge–Se | 2.313 | 1 | 0.0015 | 0.0016 | 0.0020 | 0.0026 | 0.0036 | 0.0047 | 90% |
| Ge–Se | 2.314 | 1 | 0.0015 | 0.0016 | 0.0020 | 0.0026 | 0.0036 | 0.0047 | 89% |
| Ge–Se | 2.315 | 1 | 0.0015 | 0.0016 | 0.0020 | 0.0026 | 0.0037 | 0.0048 | 88% |
| Ge–Se | 2.316 | 1 | 0.0015 | 0.0016 | 0.0020 | 0.0027 | 0.0037 | 0.0048 | 88% |
| Ge–Se | 2.318 | 1 | 0.0015 | 0.0016 | 0.0020 | 0.0027 | 0.0037 | 0.0048 | 88% |
| Ge–Se | 2.319 | 1 | 0.0015 | 0.0016 | 0.0020 | 0.0027 | 0.0037 | 0.0048 | 88% |
| Ge–Se | 2.320 | 1 | 0.0015 | 0.0016 | 0.0020 | 0.0026 | 0.0036 | 0.0047 | 90% |
| Ge–Se | 2.321 | 1 | 0.0015 | 0.0016 | 0.0020 | 0.0026 | 0.0036 | 0.0047 | 89% |
| Ge–Se | 2.323 | 1 | 0.0015 | 0.0016 | 0.0020 | 0.0027 | 0.0037 | 0.0048 | 89% |
| Ge–Se | 2.324 | 1 | 0.0015 | 0.0016 | 0.0020 | 0.0026 | 0.0037 | 0.0048 | 90% |
| Ge–Se | 2.324 | 1 | 0.0015 | 0.0016 | 0.0020 | 0.0026 | 0.0037 | 0.0048 | 90% |
| Ge–Se | 2.363 | 1 | 0.0017 | 0.0018 | 0.0023 | 0.0031 | 0.0043 | 0.0056 | 88% |
| Ge–Se | 2.368 | 1 | 0.0017 | 0.0018 | 0.0024 | 0.0032 | 0.0045 | 0.0058 | 88% |
| Ge–Se | 2.391 | 1 | 0.0017 | 0.0019 | 0.0025 | 0.0034 | 0.0047 | 0.0062 | 88% |
| Ge–Se | 2.403 | 1 | 0.0018 | 0.0019 | 0.0026 | 0.0035 | 0.0050 | 0.0065 | 86% |
| Ge–Se | 2.411 | 1 | 0.0018 | 0.0020 | 0.0026 | 0.0035 | 0.0050 | 0.0066 | 85% |
| Ge–Se | 2.412 | 1 | 0.0018 | 0.0019 | 0.0026 | 0.0035 | 0.0050 | 0.0066 | 84% |
| Ge–Se | 2.413 | 1 | 0.0018 | 0.0020 | 0.0026 | 0.0035 | 0.0050 | 0.0066 | 84% |
| Ge–Se | 2.420 | 1 | 0.0018 | 0.0020 | 0.0027 | 0.0036 | 0.0052 | 0.0068 | 84% |
| Ge–Se | 2.430 | 1 | 0.0019 | 0.0020 | 0.0028 | 0.0038 | 0.0054 | 0.0070 | 83% |
| Ge–Se | 2.430 | 1 | 0.0019 | 0.0020 | 0.0028 | 0.0038 | 0.0054 | 0.0070 | 84% |
| Ge–Se | 2.431 | 1 | 0.0019 | 0.0021 | 0.0028 | 0.0039 | 0.0055 | 0.0072 | 84% |
| Ge–Se | 2.433 | 1 | 0.0019 | 0.0021 | 0.0029 | 0.0039 | 0.0056 | 0.0073 | 83% |
| Ge–Se | 2.433 | 1 | 0.0019 | 0.0021 | 0.0028 | 0.0038 | 0.0054 | 0.0071 | 83% |
| Ge–Se | 2.435 | 1 | 0.0019 | 0.0021 | 0.0028 | 0.0039 | 0.0055 | 0.0072 | 84% |
| Ge–Se | 2.437 | 1 | 0.0019 | 0.0021 | 0.0029 | 0.0039 | 0.0056 | 0.0073 | 84% |
| Ge–Se | 2.437 | 1 | 0.0019 | 0.0021 | 0.0029 | 0.0039 | 0.0056 | 0.0073 | 84% |
| Ge–Se | 2.439 | 1 | 0.0019 | 0.0021 | 0.0029 | 0.0040 | 0.0056 | 0.0074 | 83% |
| Ge–Se | 2.442 | 1 | 0.0019 | 0.0021 | 0.0029 | 0.0039 | 0.0056 | 0.0073 | 83% |
| Ge–Se | 2.443 | 1 | 0.0019 | 0.0021 | 0.0029 | 0.0040 | 0.0056 | 0.0074 | 83% |
| Ge–Se | 2.443 | 1 | 0.0019 | 0.0021 | 0.0029 | 0.0040 | 0.0057 | 0.0075 | 84% |
| Ge–Se | 2.444 | 1 | 0.0019 | 0.0021 | 0.0030 | 0.0040 | 0.0057 | 0.0075 | 83% |
| Ge–Se | 2.444 | 1 | 0.0019 | 0.0021 | 0.0030 | 0.0040 | 0.0058 | 0.0075 | 82% |
| Ge–Se | 2.446 | 1 | 0.0019 | 0.0021 | 0.0030 | 0.0041 | 0.0058 | 0.0076 | 83% |
| Ge–Se | 2.448 | 1 | 0.0020 | 0.0022 | 0.0031 | 0.0043 | 0.0061 | 0.0081 | 81% |
| Ge–Se | 2.455 | 1 | 0.0020 | 0.0022 | 0.0031 | 0.0042 | 0.0061 | 0.0080 | 82% |
| Ge–Se | 2.480 | 1 | 0.0021 | 0.0025 | 0.0036 | 0.0050 | 0.0072 | 0.0094 | 79% |
| Y–Se | 2.863 | 1 | 0.0023 | 0.0028 | 0.0044 | 0.0062 | 0.0091 | 0.0120 | 78% |
| Y–Se | 2.864 | 1 | 0.0023 | 0.0029 | 0.0045 | 0.0064 | 0.0093 | 0.0123 | 76% |
| Y–Se | 2.867 | 1 | 0.0023 | 0.0029 | 0.0045 | 0.0064 | 0.0093 | 0.0123 | 77% |
| Y–Se | 2.870 | 1 | 0.0023 | 0.0030 | 0.0046 | 0.0066 | 0.0096 | 0.0127 | 78% |
| Y–Se | 2.873 | 1 | 0.0023 | 0.0029 | 0.0044 | 0.0063 | 0.0092 | 0.0121 | 78% |
| Y–Se | 2.877 | 1 | 0.0024 | 0.0030 | 0.0047 | 0.0067 | 0.0098 | 0.0129 | 74% |
| Y–Se | 2.883 | 1 | 0.0024 | 0.0030 | 0.0047 | 0.0066 | 0.0096 | 0.0127 | 77% |
| Y–Se | 2.893 | 1 | 0.0024 | 0.0031 | 0.0049 | 0.0070 | 0.0102 | 0.0135 | 75% |
| Y–Se | 2.894 | 1 | 0.0025 | 0.0032 | 0.0050 | 0.0072 | 0.0105 | 0.0138 | 74% |
| Y–Se | 2.896 | 1 | 0.0025 | 0.0032 | 0.0051 | 0.0072 | 0.0106 | 0.0140 | 73% |
| Y–Se | 2.898 | 1 | 0.0025 | 0.0032 | 0.0050 | 0.0071 | 0.0104 | 0.0138 | 74% |
| Y–Se | 2.900 | 1 | 0.0025 | 0.0032 | 0.0052 | 0.0074 | 0.0109 | 0.0144 | 74% |
| Y–Se | 2.903 | 1 | 0.0025 | 0.0032 | 0.0051 | 0.0073 | 0.0107 | 0.0141 | 76% |
| Y–Se | 2.904 | 1 | 0.0025 | 0.0032 | 0.0051 | 0.0073 | 0.0107 | 0.0142 | 76% |
| Y–Se | 2.906 | 1 | 0.0025 | 0.0032 | 0.0051 | 0.0073 | 0.0106 | 0.0141 | 73% |
| Y–Se | 2.908 | 1 | 0.0024 | 0.0033 | 0.0054 | 0.0077 | 0.0112 | 0.0149 | 69% |
| Y–Se | 2.909 | 1 | 0.0025 | 0.0033 | 0.0053 | 0.0076 | 0.0111 | 0.0147 | 74% |
| Y–Se | 2.924 | 1 | 0.0026 | 0.0033 | 0.0054 | 0.0077 | 0.0113 | 0.0150 | 72% |
| Y–Se | 2.925 | 1 | 0.0026 | 0.0035 | 0.0057 | 0.0081 | 0.0119 | 0.0157 | 75% |
| Y–Se | 2.931 | 1 | 0.0026 | 0.0035 | 0.0057 | 0.0082 | 0.0120 | 0.0159 | 70% |
| Y–Se | 2.933 | 1 | 0.0026 | 0.0035 | 0.0057 | 0.0082 | 0.0120 | 0.0159 | 71% |
| Y–Se | 2.935 | 1 | 0.0026 | 0.0037 | 0.0061 | 0.0088 | 0.0130 | 0.0172 | 67% |
| Y–Se | 2.947 | 1 | 0.0025 | 0.0034 | 0.0055 | 0.0079 | 0.0116 | 0.0153 | 67% |
| Y–Se | 2.974 | 1 | 0.0027 | 0.0037 | 0.0061 | 0.0088 | 0.0130 | 0.0172 | 66% |
| Y–Se | 3.179 | 1 | 0.0037 | 0.0063 | 0.0112 | 0.0165 | 0.0244 | 0.0325 | 44% |
| Y–Se | 3.216 | 1 | 0.0042 | 0.0079 | 0.0145 | 0.0213 | 0.0317 | 0.0421 | 39% |
| Y–Se | 3.224 | 1 | 0.0043 | 0.0083 | 0.0153 | 0.0226 | 0.0336 | 0.0447 | 39% |
| Y–Se | 3.250 | 1 | 0.0046 | 0.0095 | 0.0175 | 0.0259 | 0.0386 | 0.0513 | 32% |
| Y–Se | 3.314 | 1 | 0.0059 | 0.0147 | 0.0280 | 0.0417 | 0.0622 | 0.0829 | 1% |
| Y–Se | 3.603 | 1 | 0.0068 | 0.0183 | 0.0353 | 0.0525 | 0.0785 | 0.1046 | −16% |
| Y–Se | 3.704 | 1 | 0.0062 | 0.0157 | 0.0299 | 0.0445 | 0.0665 | 0.0886 | −9% |
| Y–Se | 3.760 | 1 | 0.0064 | 0.0166 | 0.0319 | 0.0474 | 0.0708 | 0.0943 | −10% |
| La–Se | 2.993 | 1 | 0.0021 | 0.0028 | 0.0045 | 0.0064 | 0.0094 | 0.0124 | 75% |
| La–Se | 3.003 | 1 | 0.0022 | 0.0029 | 0.0047 | 0.0067 | 0.0099 | 0.0131 | 75% |
| La–Se | 3.021 | 1 | 0.0022 | 0.0029 | 0.0048 | 0.0068 | 0.0100 | 0.0132 | 77% |
| La–Se | 3.022 | 1 | 0.0022 | 0.0029 | 0.0046 | 0.0066 | 0.0097 | 0.0128 | 74% |
| La–Se | 3.022 | 1 | 0.0022 | 0.0029 | 0.0048 | 0.0069 | 0.0101 | 0.0133 | 77% |
| La–Se | 3.029 | 1 | 0.0022 | 0.0029 | 0.0047 | 0.0067 | 0.0099 | 0.0131 | 74% |
| La–Se | 3.036 | 1 | 0.0023 | 0.0030 | 0.0049 | 0.0070 | 0.0103 | 0.0137 | 73% |
| La–Se | 3.040 | 1 | 0.0023 | 0.0031 | 0.0052 | 0.0075 | 0.0110 | 0.0145 | 72% |
| La–Se | 3.046 | 1 | 0.0023 | 0.0030 | 0.0050 | 0.0071 | 0.0105 | 0.0139 | 73% |
| La–Se | 3.046 | 1 | 0.0023 | 0.0031 | 0.0050 | 0.0072 | 0.0106 | 0.0140 | 72% |
| La–Se | 3.051 | 1 | 0.0024 | 0.0034 | 0.0056 | 0.0081 | 0.0120 | 0.0159 | 69% |
| La–Se | 3.057 | 1 | 0.0023 | 0.0032 | 0.0052 | 0.0075 | 0.0110 | 0.0146 | 71% |
| La–Se | 3.067 | 1 | 0.0023 | 0.0032 | 0.0053 | 0.0076 | 0.0111 | 0.0148 | 71% |
| La–Se | 3.078 | 1 | 0.0024 | 0.0033 | 0.0055 | 0.0079 | 0.0116 | 0.0153 | 71% |
| La–Se | 3.085 | 1 | 0.0025 | 0.0038 | 0.0064 | 0.0093 | 0.0137 | 0.0182 | 67% |
| La–Se | 3.088 | 1 | 0.0025 | 0.0035 | 0.0059 | 0.0085 | 0.0125 | 0.0165 | 67% |
| La–Se | 3.105 | 1 | 0.0024 | 0.0036 | 0.0062 | 0.0089 | 0.0132 | 0.0175 | 69% |
| La–Se | 3.111 | 1 | 0.0025 | 0.0036 | 0.0061 | 0.0089 | 0.0131 | 0.0173 | 67% |
| La–Se | 3.124 | 1 | 0.0026 | 0.0038 | 0.0064 | 0.0093 | 0.0137 | 0.0181 | 66% |
| La–Se | 3.126 | 1 | 0.0027 | 0.0045 | 0.0078 | 0.0114 | 0.0168 | 0.0223 | 64% |
| La–Se | 3.142 | 1 | 0.0028 | 0.0048 | 0.0084 | 0.0123 | 0.0182 | 0.0242 | 62% |
| La–Se | 3.165 | 1 | 0.0026 | 0.0043 | 0.0075 | 0.0109 | 0.0162 | 0.0214 | 63% |
| La–Se | 3.305 | 1 | 0.0035 | 0.0065 | 0.0119 | 0.0176 | 0.0262 | 0.0348 | 46% |
| La–Se | 3.310 | 1 | 0.0033 | 0.0057 | 0.0103 | 0.0151 | 0.0224 | 0.0297 | 49% |
| La–Se | 3.318 | 1 | 0.0034 | 0.0061 | 0.0110 | 0.0162 | 0.0241 | 0.0320 | 47% |
| La–Se | 3.345 | 1 | 0.0039 | 0.0080 | 0.0148 | 0.0219 | 0.0327 | 0.0434 | 38% |
| La–Se | 3.347 | 1 | 0.0039 | 0.0078 | 0.0145 | 0.0214 | 0.0319 | 0.0425 | 41% |
| La–Se | 3.360 | 1 | 0.0036 | 0.0068 | 0.0124 | 0.0183 | 0.0272 | 0.0361 | 40% |
| La–Se | 3.794 | 1 | 0.0042 | 0.0105 | 0.0199 | 0.0295 | 0.0440 | 0.0585 | 15% |

Where a shell is narrow, a measurement sees its thermal σ² and the static variance of its lengths added together. By kind, and split at any gap of over 0.2 Å, these are:

| Pair | Contacts in the primitive cell | Mean length (Å) | Static variance (Å²) | Thermal σ² at 20 K (Å²) | At 300 K | Range of lengths (Å) | Range of σ² at 300 K |
| --- | --- | --- | --- | --- | --- | --- | --- |
| Li–Cl | 9 | 2.352 | 0.0045 | 0.0096 | 0.0167 | 2.260 to 2.506 | 0.0108 to 0.0321 |
| Li–Se from 2.63 Å | 5 | 2.681 | 0.0008 | 0.0101 | 0.0231 | 2.631 to 2.713 | 0.0192 to 0.0267 |
| Li–Se from 3.11 Å | 1 | 3.111 | 0.0000 | 0.0238 | 0.1149 | 3.111 to 3.111 | 0.1149 to 0.1149 |
| La–Cl | 3 | 2.792 | 0.0001 | 0.0028 | 0.0064 | 2.779 to 2.801 | 0.0061 to 0.0067 |
| Ge–Se | 48 | 2.373 | 0.0040 | 0.0017 | 0.0033 | 2.274 to 2.480 | 0.0023 to 0.0050 |
| Y–Se from 2.86 Å | 24 | 2.903 | 0.0008 | 0.0025 | 0.0073 | 2.863 to 2.974 | 0.0062 to 0.0088 |
| Y–Se from 3.18 Å | 5 | 3.237 | 0.0020 | 0.0046 | 0.0256 | 3.179 to 3.314 | 0.0165 to 0.0417 |
| Y–Se from 3.60 Å | 3 | 3.689 | 0.0042 | 0.0065 | 0.0482 | 3.603 to 3.760 | 0.0445 to 0.0525 |
| La–Se from 2.99 Å | 28 | 3.123 | 0.0135 | 0.0026 | 0.0104 | 2.993 to 3.360 | 0.0064 to 0.0219 |
| La–Se from 3.79 Å | 1 | 3.794 | 0.0000 | 0.0042 | 0.0295 | 3.794 to 3.794 | 0.0295 to 0.0295 |

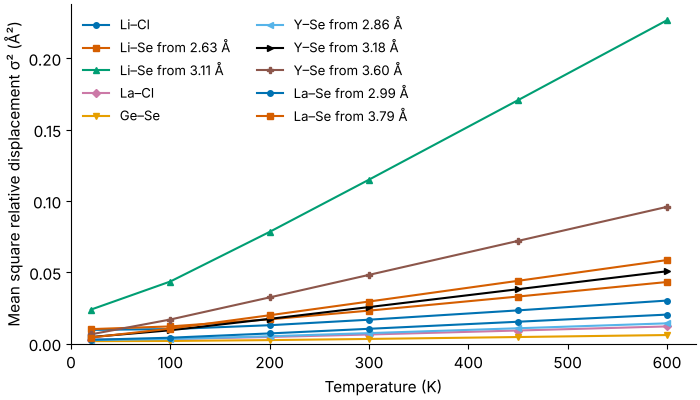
The mean σ² of each kind of near contact in ordering F2-4. A stiff bond has a small value that rises slowly.

#### Pair distribution

Every pair within 13.5 Å adds a Gaussian of variance σ² at its distance. With ρᵢⱼ(r) the pairs of two elements per Å and per atom, each counted from both of its atoms, ρ the atoms per Å³ and w an element's weight, G(r) = Σ wᵢ·wⱼ·ρᵢⱼ(r)/(⟨w⟩²·r) − 4πr·ρ. Here ρ = 1/30.516. For X-rays w is taken as the atomic number, and for neutrons it is the natural element's scattering length in pymatgen's table. That length is negative for Li, whose pairs with the other elements give negative peaks. At 300 K, in 1/Å²:

| r (Å) | X-rays | neutrons |
| --- | --- | --- |
| 1.20 | −0.49 | −0.49 |
| 1.30 | −0.54 | −0.54 |
| 1.40 | −0.58 | −0.58 |
| 1.50 | −0.62 | −0.62 |
| 1.60 | −0.66 | −0.66 |
| 1.70 | −0.70 | −0.70 |
| 1.80 | −0.74 | −0.74 |
| 1.90 | −0.78 | −0.78 |
| 2.00 | −0.82 | −0.83 |
| 2.10 | −0.86 | −0.89 |
| 2.20 | −0.60 | −0.64 |
| 2.30 | 1.73 | 1.91 |
| 2.40 | 1.47 | 1.63 |
| 2.50 | 0.11 | 0.15 |
| 2.60 | −0.97 | −1.03 |
| 2.70 | −0.90 | −0.93 |
| 2.80 | −0.15 | −0.23 |
| 2.90 | 0.79 | 0.45 |
| 3.00 | 1.06 | 0.42 |
| 3.10 | 0.57 | −0.03 |
| 3.20 | −0.20 | −0.48 |
| 3.30 | −0.37 | −0.43 |
| 3.40 | −0.16 | −0.05 |
| 3.50 | 0.15 | 0.40 |
| 3.60 | 0.76 | 1.02 |
| 3.70 | 2.10 | 2.24 |
| 3.80 | 3.43 | 3.39 |
| 3.90 | 3.11 | 2.97 |
| 4.00 | 1.65 | 1.52 |
| 4.10 | 0.24 | 0.18 |
| 4.20 | −0.36 | −0.40 |
| 4.30 | −0.33 | −0.35 |
| 4.40 | −0.33 | −0.28 |
| 4.50 | −0.64 | −0.55 |
| 4.60 | −1.11 | −1.04 |
| 4.70 | −1.45 | −1.41 |
| 4.80 | −1.54 | −1.51 |
| 4.90 | −1.40 | −1.41 |
| 5.00 | −1.15 | −1.18 |
| 5.10 | −0.91 | −0.94 |
| 5.20 | −0.69 | −0.70 |
| 5.30 | −0.38 | −0.33 |
| 5.40 | 0.03 | 0.16 |
| 5.50 | 0.23 | 0.40 |
| 5.60 | 0.10 | 0.25 |
| 5.70 | 0.08 | 0.13 |
| 5.80 | 0.42 | 0.37 |
| 5.90 | 0.81 | 0.65 |
| 6.00 | 0.90 | 0.68 |
| 6.10 | 0.79 | 0.56 |
| 6.20 | 0.47 | 0.31 |
| 6.30 | 0.02 | −0.02 |
| 6.40 | −0.21 | −0.15 |
| 6.50 | 0.03 | 0.11 |
| 6.60 | 0.44 | 0.50 |
| 6.70 | 0.53 | 0.57 |
| 6.80 | 0.20 | 0.23 |
| 6.90 | −0.23 | −0.19 |
| 7.00 | −0.44 | −0.35 |
| 7.10 | −0.37 | −0.22 |
| 7.20 | −0.30 | −0.11 |
| 7.30 | −0.42 | −0.24 |
| 7.40 | −0.52 | −0.38 |
| 7.50 | −0.41 | −0.30 |
| 7.60 | −0.33 | −0.22 |
| 7.70 | −0.52 | −0.38 |
| 7.80 | −0.67 | −0.55 |
| 7.90 | −0.66 | −0.61 |
| 8.00 | −0.64 | −0.68 |

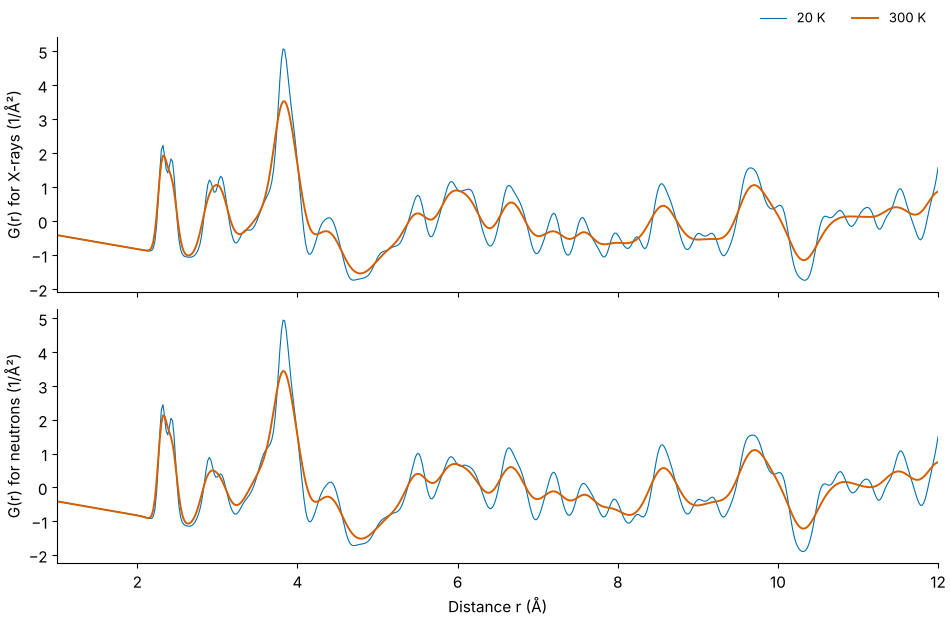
The reduced pair distribution function of ordering F2-4 at 20 and 300 K, weighted for X-rays and for neutrons. The peaks' widths come from harmonic vibration alone, with no instrument's blur.

#### Kinetic energies and isotopes

An atom's kinetic energy K is half of its share of every mode's energy, and its mean force constant is its mass times its mean square angular frequency. K exceeds the classical 3kT/2 by an amount that, when hot, goes as the force constant over the mass, so among one element's sites the stiffest draws the heavy isotopes most. Modes too soft to count elsewhere are given their classical energy here. For a nominal isotope one unit heavier than the element's mean mass m, whether or not it has one, ln β = (K/kT − 3/2)/(m + 1), to first order in the mass. For the first site below at 300 K that is (46.109/25.852 − 1.5)/(6.94 + 1) = 35.72×10⁻³. Between two phases at equilibrium the difference of their 1000 ln β is the vibrational part of the fractionation, per thousand. In the heaviest elements the nucleus's size matters more.

| Element | Atoms | Nearest neighbour (Å) | K at 20 K (meV) | K at 300 K | K at 600 K | Force constant (N/m) | 1000 ln β at 300 K | At 600 K |
| --- | --- | --- | --- | --- | --- | --- | --- | --- |
| Li | 1 | 2.260 | 28.557 | 46.109 | 81.348 | 42 | 35.72 | 9.24 |
| Li | 1 | 2.330 | 25.991 | 44.923 | 80.721 | 35 | 29.94 | 7.71 |
| Li | 1 | 2.631 | 22.268 | 43.408 | 79.926 | 26 | 22.56 | 5.77 |
| Li | 1 | 2.284 | 27.878 | 45.792 | 81.179 | 40 | 34.17 | 8.83 |
| Cl | 1 | 2.260 | 13.188 | 40.950 | 78.670 | 63 | 2.31 | 0.59 |
| Cl | 1 | 2.338 | 14.688 | 41.102 | 78.738 | 67 | 2.47 | 0.63 |
| Cl | 1 | 2.355 | 13.765 | 40.817 | 78.590 | 58 | 2.16 | 0.55 |
| Cl | 1 | 2.339 | 14.209 | 40.935 | 78.651 | 62 | 2.29 | 0.58 |
| Ge | 1 | 2.311 | 18.950 | 42.478 | 79.447 | 219 | 1.94 | 0.50 |
| Ge | 1 | 2.307 | 19.253 | 42.580 | 79.499 | 225 | 2.00 | 0.51 |
| Ge | 1 | 2.274 | 19.016 | 42.555 | 79.489 | 224 | 1.98 | 0.51 |
| Ge | 1 | 2.315 | 19.041 | 42.504 | 79.460 | 221 | 1.96 | 0.50 |
| Ge | 1 | 2.307 | 18.974 | 42.519 | 79.469 | 222 | 1.97 | 0.50 |
| Ge | 1 | 2.275 | 19.101 | 42.591 | 79.508 | 227 | 2.00 | 0.51 |
| Ge | 1 | 2.308 | 19.005 | 42.483 | 79.449 | 220 | 1.95 | 0.50 |
| Ge | 1 | 2.313 | 18.917 | 42.464 | 79.440 | 219 | 1.94 | 0.49 |
| Ge | 1 | 2.316 | 18.971 | 42.477 | 79.446 | 219 | 1.94 | 0.50 |
| Ge | 1 | 2.279 | 18.763 | 42.465 | 79.442 | 219 | 1.94 | 0.50 |
| Ge | 1 | 2.299 | 19.252 | 42.635 | 79.530 | 229 | 2.03 | 0.52 |
| Ge | 1 | 2.307 | 18.955 | 42.511 | 79.465 | 222 | 1.96 | 0.50 |
| Se | 1 | 2.430 | 13.097 | 40.595 | 78.476 | 116 | 0.88 | 0.22 |
| Se | 1 | 2.412 | 13.284 | 40.622 | 78.490 | 117 | 0.89 | 0.23 |
| Se | 1 | 2.437 | 12.789 | 40.530 | 78.443 | 112 | 0.85 | 0.21 |
| Se | 1 | 2.437 | 12.705 | 40.500 | 78.428 | 110 | 0.83 | 0.21 |
| Se | 1 | 2.391 | 13.161 | 40.700 | 78.531 | 123 | 0.93 | 0.24 |
| Se | 1 | 2.448 | 12.338 | 40.401 | 78.377 | 103 | 0.78 | 0.20 |
| Se | 1 | 2.363 | 13.872 | 40.710 | 78.534 | 123 | 0.93 | 0.24 |
| Se | 1 | 2.318 | 13.176 | 40.605 | 78.483 | 117 | 0.88 | 0.22 |
| Se | 1 | 2.307 | 12.230 | 40.510 | 78.436 | 111 | 0.84 | 0.21 |
| Se | 1 | 2.311 | 13.699 | 40.762 | 78.564 | 127 | 0.96 | 0.24 |
| Se | 1 | 2.299 | 12.394 | 40.515 | 78.439 | 111 | 0.84 | 0.21 |
| Se | 1 | 2.275 | 12.616 | 40.629 | 78.498 | 119 | 0.90 | 0.23 |
| Se | 1 | 2.323 | 13.851 | 40.783 | 78.573 | 128 | 0.97 | 0.25 |
| Se | 1 | 2.314 | 13.435 | 40.682 | 78.522 | 122 | 0.92 | 0.23 |
| Se | 1 | 2.321 | 14.152 | 40.866 | 78.616 | 133 | 1.01 | 0.26 |
| Se | 1 | 2.320 | 14.127 | 40.863 | 78.615 | 133 | 1.01 | 0.26 |
| Se | 1 | 2.315 | 13.168 | 40.605 | 78.483 | 117 | 0.88 | 0.22 |
| Se | 1 | 2.274 | 12.701 | 40.622 | 78.494 | 118 | 0.89 | 0.23 |
| Se | 1 | 2.431 | 13.020 | 40.579 | 78.468 | 115 | 0.87 | 0.22 |
| Se | 1 | 2.413 | 13.175 | 40.613 | 78.485 | 117 | 0.89 | 0.22 |
| Se | 1 | 2.411 | 13.741 | 40.764 | 78.563 | 127 | 0.96 | 0.24 |
| Se | 1 | 2.444 | 12.891 | 40.531 | 78.443 | 112 | 0.85 | 0.21 |
| Se | 1 | 2.439 | 12.660 | 40.497 | 78.426 | 109 | 0.83 | 0.21 |
| Se | 1 | 2.430 | 13.121 | 40.583 | 78.470 | 115 | 0.87 | 0.22 |
| Se | 1 | 2.319 | 13.147 | 40.597 | 78.479 | 116 | 0.88 | 0.22 |
| Se | 1 | 2.368 | 14.261 | 40.799 | 78.579 | 129 | 0.98 | 0.25 |
| Se | 1 | 2.313 | 13.709 | 40.760 | 78.562 | 127 | 0.96 | 0.24 |
| Se | 1 | 2.308 | 12.323 | 40.535 | 78.448 | 112 | 0.85 | 0.22 |
| Se | 1 | 2.307 | 13.549 | 40.714 | 78.539 | 124 | 0.94 | 0.24 |
| Se | 1 | 2.307 | 13.501 | 40.702 | 78.533 | 123 | 0.93 | 0.24 |
| Se | 1 | 2.313 | 13.414 | 40.678 | 78.520 | 121 | 0.92 | 0.23 |
| Se | 1 | 2.309 | 14.291 | 40.912 | 78.640 | 136 | 1.03 | 0.26 |
| Se | 1 | 2.324 | 13.656 | 40.735 | 78.549 | 125 | 0.95 | 0.24 |
| Se | 1 | 2.324 | 13.652 | 40.730 | 78.547 | 125 | 0.94 | 0.24 |
| Se | 1 | 2.279 | 12.420 | 40.537 | 78.451 | 113 | 0.85 | 0.22 |
| Se | 1 | 2.316 | 13.113 | 40.589 | 78.475 | 116 | 0.88 | 0.22 |
| Y | 1 | 2.867 | 13.360 | 40.570 | 78.461 | 128 | 0.77 | 0.19 |
| Y | 1 | 2.893 | 13.422 | 40.586 | 78.469 | 129 | 0.78 | 0.20 |
| Y | 1 | 2.863 | 14.090 | 40.752 | 78.554 | 141 | 0.85 | 0.21 |
| Y | 1 | 2.864 | 13.565 | 40.623 | 78.488 | 132 | 0.79 | 0.20 |
| La | 1 | 3.003 | 10.651 | 39.929 | 78.136 | 128 | 0.32 | 0.08 |
| La | 1 | 3.021 | 11.177 | 40.073 | 78.209 | 144 | 0.36 | 0.09 |
| La | 1 | 2.779 | 9.910 | 39.912 | 78.130 | 127 | 0.31 | 0.08 |
| La | 1 | 2.993 | 10.640 | 39.927 | 78.135 | 128 | 0.32 | 0.08 |

### Ordering F2-1

The phonons are the learned potential's, from a supercell of 1280 atoms and a mesh of 8×8×6 wave vectors. Distances are those of its static structure, with no thermal expansion.

#### Near contacts

Each row is a set of contacts that symmetry makes equal, in the first shell of its two elements. Two elements are listed if their shortest distance is within 1.25 times the larger of their nearest-neighbour distances. A shell ends at the widest gap in their distances that begins within 1.35 times the shortest. σ² is in Å². The last column is the share of the two atoms' separate motion at 300 K that their moving together removes.

| Pair | Length (Å) | In the primitive cell | σ² at 20 K | σ² at 100 K | σ² at 200 K | σ² at 300 K | σ² at 450 K | σ² at 600 K | Correlation |
| --- | --- | --- | --- | --- | --- | --- | --- | --- | --- |
| Li–Cl | 2.260 | 1 | 0.0076 | 0.0077 | 0.0088 | 0.0108 | 0.0143 | 0.0183 | 89% |
| Li–Cl | 2.284 | 1 | 0.0079 | 0.0081 | 0.0093 | 0.0115 | 0.0155 | 0.0198 | 93% |
| Li–Cl | 2.331 | 1 | 0.0086 | 0.0089 | 0.0108 | 0.0136 | 0.0186 | 0.0240 | 85% |
| Li–Cl | 2.337 | 1 | 0.0094 | 0.0099 | 0.0122 | 0.0158 | 0.0218 | 0.0282 | 88% |
| Li–Cl | 2.338 | 1 | 0.0091 | 0.0094 | 0.0115 | 0.0146 | 0.0201 | 0.0260 | 83% |
| Li–Cl | 2.354 | 1 | 0.0099 | 0.0104 | 0.0132 | 0.0171 | 0.0239 | 0.0310 | 83% |
| Li–Cl | 2.355 | 1 | 0.0094 | 0.0098 | 0.0122 | 0.0157 | 0.0217 | 0.0280 | 89% |
| Li–Cl | 2.404 | 1 | 0.0105 | 0.0112 | 0.0146 | 0.0192 | 0.0270 | 0.0351 | 87% |
| Li–Cl | 2.505 | 1 | 0.0138 | 0.0159 | 0.0232 | 0.0320 | 0.0462 | 0.0607 | 85% |
| Li–Se | 2.615 | 1 | 0.0092 | 0.0103 | 0.0137 | 0.0183 | 0.0257 | 0.0335 | 66% |
| Li–Se | 2.672 | 1 | 0.0092 | 0.0110 | 0.0153 | 0.0207 | 0.0294 | 0.0383 | 52% |
| Li–Se | 2.677 | 1 | 0.0104 | 0.0121 | 0.0170 | 0.0231 | 0.0329 | 0.0431 | 55% |
| Li–Se | 2.683 | 1 | 0.0099 | 0.0120 | 0.0171 | 0.0232 | 0.0332 | 0.0435 | 51% |
| Li–Se | 2.692 | 1 | 0.0105 | 0.0125 | 0.0178 | 0.0243 | 0.0347 | 0.0455 | 48% |
| Li–Se | 3.177 | 1 | 0.0257 | 0.0499 | 0.0909 | 0.1338 | 0.1990 | 0.2645 | −9% |
| La–Cl | 2.779 | 1 | 0.0028 | 0.0031 | 0.0044 | 0.0061 | 0.0088 | 0.0115 | 83% |
| La–Cl | 2.799 | 1 | 0.0028 | 0.0032 | 0.0046 | 0.0064 | 0.0092 | 0.0121 | 83% |
| La–Cl | 2.802 | 1 | 0.0029 | 0.0033 | 0.0048 | 0.0067 | 0.0097 | 0.0127 | 81% |
| Ge–Se | 2.275 | 1 | 0.0014 | 0.0015 | 0.0018 | 0.0024 | 0.0033 | 0.0042 | 90% |
| Ge–Se | 2.275 | 1 | 0.0014 | 0.0015 | 0.0018 | 0.0023 | 0.0032 | 0.0042 | 91% |
| Ge–Se | 2.280 | 1 | 0.0015 | 0.0015 | 0.0019 | 0.0024 | 0.0034 | 0.0044 | 90% |
| Ge–Se | 2.299 | 1 | 0.0015 | 0.0016 | 0.0019 | 0.0025 | 0.0035 | 0.0045 | 89% |
| Ge–Se | 2.302 | 1 | 0.0015 | 0.0016 | 0.0019 | 0.0025 | 0.0035 | 0.0045 | 90% |
| Ge–Se | 2.303 | 1 | 0.0015 | 0.0016 | 0.0019 | 0.0025 | 0.0035 | 0.0045 | 90% |
| Ge–Se | 2.304 | 1 | 0.0015 | 0.0016 | 0.0020 | 0.0026 | 0.0036 | 0.0046 | 88% |
| Ge–Se | 2.304 | 1 | 0.0015 | 0.0016 | 0.0020 | 0.0026 | 0.0036 | 0.0046 | 88% |
| Ge–Se | 2.306 | 1 | 0.0015 | 0.0016 | 0.0019 | 0.0025 | 0.0035 | 0.0045 | 91% |
| Ge–Se | 2.307 | 1 | 0.0015 | 0.0016 | 0.0019 | 0.0025 | 0.0035 | 0.0045 | 90% |
| Ge–Se | 2.308 | 1 | 0.0015 | 0.0016 | 0.0020 | 0.0026 | 0.0036 | 0.0047 | 91% |
| Ge–Se | 2.309 | 1 | 0.0015 | 0.0016 | 0.0020 | 0.0026 | 0.0037 | 0.0048 | 91% |
| Ge–Se | 2.309 | 1 | 0.0015 | 0.0016 | 0.0019 | 0.0025 | 0.0035 | 0.0045 | 89% |
| Ge–Se | 2.320 | 1 | 0.0015 | 0.0016 | 0.0020 | 0.0026 | 0.0036 | 0.0047 | 89% |
| Ge–Se | 2.320 | 1 | 0.0015 | 0.0016 | 0.0020 | 0.0026 | 0.0036 | 0.0047 | 90% |
| Ge–Se | 2.320 | 1 | 0.0015 | 0.0016 | 0.0021 | 0.0027 | 0.0037 | 0.0048 | 89% |
| Ge–Se | 2.322 | 1 | 0.0015 | 0.0016 | 0.0021 | 0.0027 | 0.0037 | 0.0049 | 89% |
| Ge–Se | 2.323 | 1 | 0.0015 | 0.0016 | 0.0020 | 0.0027 | 0.0037 | 0.0048 | 89% |
| Ge–Se | 2.327 | 1 | 0.0016 | 0.0016 | 0.0021 | 0.0027 | 0.0038 | 0.0049 | 88% |
| Ge–Se | 2.328 | 1 | 0.0015 | 0.0016 | 0.0020 | 0.0027 | 0.0037 | 0.0048 | 90% |
| Ge–Se | 2.328 | 1 | 0.0015 | 0.0016 | 0.0020 | 0.0027 | 0.0037 | 0.0048 | 90% |
| Ge–Se | 2.329 | 1 | 0.0016 | 0.0016 | 0.0021 | 0.0027 | 0.0038 | 0.0050 | 88% |
| Ge–Se | 2.363 | 1 | 0.0017 | 0.0018 | 0.0023 | 0.0031 | 0.0043 | 0.0056 | 88% |
| Ge–Se | 2.369 | 1 | 0.0017 | 0.0018 | 0.0024 | 0.0032 | 0.0045 | 0.0058 | 88% |
| Ge–Se | 2.392 | 1 | 0.0017 | 0.0019 | 0.0025 | 0.0034 | 0.0048 | 0.0062 | 88% |
| Ge–Se | 2.403 | 1 | 0.0018 | 0.0019 | 0.0026 | 0.0035 | 0.0050 | 0.0065 | 86% |
| Ge–Se | 2.410 | 1 | 0.0018 | 0.0019 | 0.0026 | 0.0035 | 0.0050 | 0.0065 | 84% |
| Ge–Se | 2.410 | 1 | 0.0018 | 0.0019 | 0.0026 | 0.0035 | 0.0050 | 0.0065 | 84% |
| Ge–Se | 2.411 | 1 | 0.0018 | 0.0020 | 0.0026 | 0.0035 | 0.0050 | 0.0066 | 85% |
| Ge–Se | 2.420 | 1 | 0.0018 | 0.0020 | 0.0027 | 0.0036 | 0.0052 | 0.0068 | 84% |
| Ge–Se | 2.429 | 1 | 0.0019 | 0.0020 | 0.0028 | 0.0038 | 0.0054 | 0.0070 | 83% |
| Ge–Se | 2.432 | 1 | 0.0019 | 0.0020 | 0.0028 | 0.0038 | 0.0054 | 0.0071 | 83% |
| Ge–Se | 2.432 | 1 | 0.0019 | 0.0020 | 0.0028 | 0.0038 | 0.0054 | 0.0071 | 84% |
| Ge–Se | 2.432 | 1 | 0.0019 | 0.0021 | 0.0028 | 0.0039 | 0.0055 | 0.0072 | 84% |
| Ge–Se | 2.433 | 1 | 0.0019 | 0.0021 | 0.0029 | 0.0039 | 0.0056 | 0.0073 | 83% |
| Ge–Se | 2.435 | 1 | 0.0019 | 0.0021 | 0.0029 | 0.0039 | 0.0055 | 0.0072 | 83% |
| Ge–Se | 2.435 | 1 | 0.0019 | 0.0021 | 0.0028 | 0.0039 | 0.0055 | 0.0072 | 84% |
| Ge–Se | 2.437 | 1 | 0.0019 | 0.0021 | 0.0029 | 0.0039 | 0.0056 | 0.0073 | 84% |
| Ge–Se | 2.437 | 1 | 0.0019 | 0.0021 | 0.0029 | 0.0039 | 0.0055 | 0.0072 | 83% |
| Ge–Se | 2.439 | 1 | 0.0019 | 0.0021 | 0.0029 | 0.0039 | 0.0056 | 0.0074 | 83% |
| Ge–Se | 2.441 | 1 | 0.0019 | 0.0021 | 0.0029 | 0.0040 | 0.0057 | 0.0074 | 84% |
| Ge–Se | 2.441 | 1 | 0.0019 | 0.0021 | 0.0029 | 0.0039 | 0.0056 | 0.0073 | 83% |
| Ge–Se | 2.441 | 1 | 0.0019 | 0.0021 | 0.0029 | 0.0040 | 0.0057 | 0.0075 | 82% |
| Ge–Se | 2.442 | 1 | 0.0019 | 0.0021 | 0.0029 | 0.0039 | 0.0056 | 0.0074 | 83% |
| Ge–Se | 2.446 | 1 | 0.0020 | 0.0022 | 0.0031 | 0.0042 | 0.0061 | 0.0080 | 81% |
| Ge–Se | 2.447 | 1 | 0.0019 | 0.0021 | 0.0030 | 0.0041 | 0.0058 | 0.0076 | 83% |
| Ge–Se | 2.453 | 1 | 0.0020 | 0.0022 | 0.0031 | 0.0042 | 0.0060 | 0.0079 | 82% |
| Ge–Se | 2.477 | 1 | 0.0021 | 0.0024 | 0.0035 | 0.0049 | 0.0071 | 0.0093 | 80% |
| Y–Se | 2.868 | 1 | 0.0023 | 0.0029 | 0.0045 | 0.0064 | 0.0093 | 0.0123 | 76% |
| Y–Se | 2.870 | 1 | 0.0023 | 0.0029 | 0.0045 | 0.0064 | 0.0094 | 0.0123 | 76% |
| Y–Se | 2.871 | 1 | 0.0023 | 0.0029 | 0.0045 | 0.0064 | 0.0093 | 0.0123 | 77% |
| Y–Se | 2.871 | 1 | 0.0023 | 0.0029 | 0.0046 | 0.0064 | 0.0094 | 0.0124 | 75% |
| Y–Se | 2.878 | 1 | 0.0024 | 0.0030 | 0.0047 | 0.0066 | 0.0096 | 0.0127 | 77% |
| Y–Se | 2.885 | 1 | 0.0024 | 0.0030 | 0.0047 | 0.0067 | 0.0098 | 0.0129 | 76% |
| Y–Se | 2.886 | 1 | 0.0024 | 0.0030 | 0.0048 | 0.0067 | 0.0099 | 0.0130 | 76% |
| Y–Se | 2.887 | 1 | 0.0024 | 0.0031 | 0.0049 | 0.0070 | 0.0103 | 0.0135 | 76% |
| Y–Se | 2.888 | 1 | 0.0024 | 0.0030 | 0.0048 | 0.0068 | 0.0100 | 0.0132 | 73% |
| Y–Se | 2.889 | 1 | 0.0024 | 0.0030 | 0.0047 | 0.0067 | 0.0097 | 0.0128 | 76% |
| Y–Se | 2.897 | 1 | 0.0024 | 0.0031 | 0.0049 | 0.0069 | 0.0102 | 0.0134 | 73% |
| Y–Se | 2.898 | 1 | 0.0024 | 0.0031 | 0.0049 | 0.0070 | 0.0102 | 0.0134 | 75% |
| Y–Se | 2.900 | 1 | 0.0024 | 0.0031 | 0.0049 | 0.0069 | 0.0101 | 0.0134 | 74% |
| Y–Se | 2.900 | 1 | 0.0025 | 0.0032 | 0.0051 | 0.0072 | 0.0106 | 0.0140 | 75% |
| Y–Se | 2.901 | 1 | 0.0024 | 0.0031 | 0.0049 | 0.0070 | 0.0102 | 0.0135 | 73% |
| Y–Se | 2.907 | 1 | 0.0024 | 0.0031 | 0.0050 | 0.0071 | 0.0103 | 0.0137 | 73% |
| Y–Se | 2.910 | 1 | 0.0025 | 0.0033 | 0.0053 | 0.0075 | 0.0110 | 0.0145 | 73% |
| Y–Se | 2.912 | 1 | 0.0025 | 0.0033 | 0.0053 | 0.0075 | 0.0111 | 0.0146 | 76% |
| Y–Se | 2.915 | 1 | 0.0025 | 0.0033 | 0.0054 | 0.0077 | 0.0113 | 0.0149 | 76% |
| Y–Se | 2.920 | 1 | 0.0025 | 0.0034 | 0.0055 | 0.0079 | 0.0115 | 0.0152 | 69% |
| Y–Se | 2.922 | 1 | 0.0026 | 0.0034 | 0.0055 | 0.0078 | 0.0115 | 0.0152 | 75% |
| Y–Se | 2.945 | 1 | 0.0026 | 0.0038 | 0.0063 | 0.0090 | 0.0132 | 0.0175 | 66% |
| Y–Se | 2.959 | 1 | 0.0026 | 0.0035 | 0.0058 | 0.0083 | 0.0122 | 0.0162 | 66% |
| Y–Se | 2.986 | 1 | 0.0027 | 0.0039 | 0.0065 | 0.0093 | 0.0137 | 0.0181 | 64% |
| Y–Se | 3.159 | 1 | 0.0036 | 0.0059 | 0.0105 | 0.0154 | 0.0228 | 0.0303 | 46% |
| Y–Se | 3.182 | 1 | 0.0039 | 0.0069 | 0.0124 | 0.0183 | 0.0271 | 0.0360 | 45% |
| Y–Se | 3.187 | 1 | 0.0040 | 0.0072 | 0.0130 | 0.0191 | 0.0283 | 0.0376 | 46% |
| Y–Se | 3.203 | 1 | 0.0041 | 0.0075 | 0.0137 | 0.0201 | 0.0299 | 0.0398 | 44% |
| Y–Se | 3.300 | 1 | 0.0058 | 0.0142 | 0.0270 | 0.0401 | 0.0599 | 0.0797 | 4% |
| Y–Se | 3.638 | 1 | 0.0067 | 0.0178 | 0.0343 | 0.0511 | 0.0763 | 0.1016 | −15% |
| Y–Se | 3.733 | 1 | 0.0060 | 0.0151 | 0.0287 | 0.0427 | 0.0638 | 0.0849 | −7% |
| Y–Se | 3.768 | 1 | 0.0067 | 0.0180 | 0.0347 | 0.0516 | 0.0772 | 0.1027 | −13% |
| La–Se | 2.982 | 1 | 0.0021 | 0.0027 | 0.0044 | 0.0062 | 0.0091 | 0.0121 | 75% |
| La–Se | 2.992 | 1 | 0.0022 | 0.0029 | 0.0047 | 0.0067 | 0.0098 | 0.0129 | 75% |
| La–Se | 3.023 | 1 | 0.0022 | 0.0030 | 0.0049 | 0.0070 | 0.0102 | 0.0136 | 76% |
| La–Se | 3.029 | 1 | 0.0023 | 0.0031 | 0.0050 | 0.0072 | 0.0107 | 0.0141 | 73% |
| La–Se | 3.030 | 1 | 0.0023 | 0.0031 | 0.0050 | 0.0072 | 0.0106 | 0.0140 | 75% |
| La–Se | 3.030 | 1 | 0.0022 | 0.0030 | 0.0048 | 0.0069 | 0.0102 | 0.0135 | 74% |
| La–Se | 3.038 | 1 | 0.0023 | 0.0033 | 0.0055 | 0.0079 | 0.0116 | 0.0154 | 70% |
| La–Se | 3.047 | 1 | 0.0023 | 0.0031 | 0.0051 | 0.0073 | 0.0108 | 0.0142 | 73% |
| La–Se | 3.055 | 1 | 0.0023 | 0.0031 | 0.0051 | 0.0073 | 0.0108 | 0.0142 | 72% |
| La–Se | 3.058 | 1 | 0.0023 | 0.0031 | 0.0052 | 0.0074 | 0.0109 | 0.0144 | 72% |
| La–Se | 3.062 | 1 | 0.0024 | 0.0033 | 0.0055 | 0.0080 | 0.0117 | 0.0155 | 70% |
| La–Se | 3.073 | 1 | 0.0024 | 0.0033 | 0.0056 | 0.0081 | 0.0119 | 0.0157 | 70% |
| La–Se | 3.074 | 1 | 0.0025 | 0.0037 | 0.0063 | 0.0091 | 0.0135 | 0.0179 | 68% |
| La–Se | 3.077 | 1 | 0.0024 | 0.0035 | 0.0058 | 0.0084 | 0.0124 | 0.0164 | 67% |
| La–Se | 3.081 | 1 | 0.0025 | 0.0035 | 0.0058 | 0.0084 | 0.0124 | 0.0164 | 69% |
| La–Se | 3.096 | 1 | 0.0025 | 0.0036 | 0.0061 | 0.0089 | 0.0131 | 0.0174 | 67% |
| La–Se | 3.104 | 1 | 0.0024 | 0.0036 | 0.0062 | 0.0089 | 0.0132 | 0.0175 | 69% |
| La–Se | 3.114 | 1 | 0.0025 | 0.0037 | 0.0063 | 0.0091 | 0.0134 | 0.0177 | 66% |
| La–Se | 3.120 | 1 | 0.0027 | 0.0044 | 0.0077 | 0.0113 | 0.0167 | 0.0222 | 64% |
| La–Se | 3.127 | 1 | 0.0026 | 0.0038 | 0.0065 | 0.0095 | 0.0140 | 0.0185 | 65% |
| La–Se | 3.140 | 1 | 0.0028 | 0.0048 | 0.0085 | 0.0125 | 0.0185 | 0.0245 | 62% |
| La–Se | 3.167 | 1 | 0.0026 | 0.0043 | 0.0076 | 0.0110 | 0.0164 | 0.0217 | 63% |
| La–Se | 3.300 | 1 | 0.0034 | 0.0062 | 0.0113 | 0.0166 | 0.0247 | 0.0329 | 48% |
| La–Se | 3.334 | 1 | 0.0038 | 0.0074 | 0.0136 | 0.0201 | 0.0300 | 0.0399 | 42% |
| La–Se | 3.349 | 1 | 0.0035 | 0.0064 | 0.0117 | 0.0172 | 0.0256 | 0.0341 | 44% |
| La–Se | 3.351 | 1 | 0.0039 | 0.0079 | 0.0148 | 0.0218 | 0.0325 | 0.0432 | 39% |
| La–Se | 3.351 | 1 | 0.0036 | 0.0068 | 0.0125 | 0.0185 | 0.0275 | 0.0365 | 41% |
| La–Se | 3.409 | 1 | 0.0040 | 0.0081 | 0.0150 | 0.0222 | 0.0330 | 0.0439 | 31% |
| La–Se | 3.800 | 1 | 0.0042 | 0.0105 | 0.0199 | 0.0295 | 0.0440 | 0.0586 | 15% |

Where a shell is narrow, a measurement sees its thermal σ² and the static variance of its lengths added together. By kind, and split at any gap of over 0.2 Å, these are:

| Pair | Contacts in the primitive cell | Mean length (Å) | Static variance (Å²) | Thermal σ² at 20 K (Å²) | At 300 K | Range of lengths (Å) | Range of σ² at 300 K |
| --- | --- | --- | --- | --- | --- | --- | --- |
| Li–Cl | 9 | 2.352 | 0.0045 | 0.0096 | 0.0167 | 2.260 to 2.505 | 0.0108 to 0.0320 |
| Li–Se from 2.62 Å | 5 | 2.668 | 0.0007 | 0.0098 | 0.0219 | 2.615 to 2.692 | 0.0183 to 0.0243 |
| Li–Se from 3.18 Å | 1 | 3.177 | 0.0000 | 0.0257 | 0.1338 | 3.177 to 3.177 | 0.1338 to 0.1338 |
| La–Cl | 3 | 2.793 | 0.0001 | 0.0028 | 0.0064 | 2.779 to 2.802 | 0.0061 to 0.0067 |
| Ge–Se | 48 | 2.373 | 0.0039 | 0.0017 | 0.0032 | 2.275 to 2.477 | 0.0023 to 0.0049 |
| Y–Se from 2.87 Å | 29 | 2.955 | 0.0142 | 0.0028 | 0.0099 | 2.868 to 3.300 | 0.0064 to 0.0401 |
| Y–Se from 3.64 Å | 3 | 3.713 | 0.0030 | 0.0065 | 0.0485 | 3.638 to 3.768 | 0.0427 to 0.0516 |
| La–Se from 2.98 Å | 28 | 3.129 | 0.0151 | 0.0027 | 0.0107 | 2.982 to 3.409 | 0.0062 to 0.0222 |
| La–Se from 3.80 Å | 1 | 3.800 | 0.0000 | 0.0042 | 0.0295 | 3.800 to 3.800 | 0.0295 to 0.0295 |

#### Pair distribution

Every pair within 13.5 Å adds a Gaussian of variance σ² at its distance. With ρᵢⱼ(r) the pairs of two elements per Å and per atom, each counted from both of its atoms, ρ the atoms per Å³ and w an element's weight, G(r) = Σ wᵢ·wⱼ·ρᵢⱼ(r)/(⟨w⟩²·r) − 4πr·ρ. Here ρ = 1/30.529. For X-rays w is taken as the atomic number, and for neutrons it is the natural element's scattering length in pymatgen's table. That length is negative for Li, whose pairs with the other elements give negative peaks. At 300 K, in 1/Å²:

| r (Å) | X-rays | neutrons |
| --- | --- | --- |
| 1.20 | −0.49 | −0.49 |
| 1.30 | −0.54 | −0.54 |
| 1.40 | −0.58 | −0.58 |
| 1.50 | −0.62 | −0.62 |
| 1.60 | −0.66 | −0.66 |
| 1.70 | −0.70 | −0.70 |
| 1.80 | −0.74 | −0.74 |
| 1.90 | −0.78 | −0.78 |
| 2.00 | −0.82 | −0.83 |
| 2.10 | −0.86 | −0.89 |
| 2.20 | −0.59 | −0.64 |
| 2.30 | 1.71 | 1.89 |
| 2.40 | 1.50 | 1.66 |
| 2.50 | 0.09 | 0.13 |
| 2.60 | −0.97 | −1.03 |
| 2.70 | −0.90 | −0.94 |
| 2.80 | −0.14 | −0.22 |
| 2.90 | 0.81 | 0.47 |
| 3.00 | 1.01 | 0.38 |
| 3.10 | 0.59 | −0.01 |
| 3.20 | −0.18 | −0.46 |
| 3.30 | −0.39 | −0.45 |
| 3.40 | −0.19 | −0.08 |
| 3.50 | 0.09 | 0.32 |
| 3.60 | 0.72 | 0.97 |
| 3.70 | 2.21 | 2.35 |
| 3.80 | 3.49 | 3.49 |
| 3.90 | 3.04 | 2.91 |
| 4.00 | 1.65 | 1.45 |
| 4.10 | 0.28 | 0.17 |
| 4.20 | −0.34 | −0.40 |
| 4.30 | −0.30 | −0.31 |
| 4.40 | −0.26 | −0.21 |
| 4.50 | −0.60 | −0.52 |
| 4.60 | −1.14 | −1.07 |
| 4.70 | −1.49 | −1.44 |
| 4.80 | −1.55 | −1.53 |
| 4.90 | −1.42 | −1.43 |
| 5.00 | −1.17 | −1.22 |
| 5.10 | −0.90 | −0.96 |
| 5.20 | −0.65 | −0.67 |
| 5.30 | −0.33 | −0.26 |
| 5.40 | 0.07 | 0.22 |
| 5.50 | 0.25 | 0.43 |
| 5.60 | 0.11 | 0.26 |
| 5.70 | 0.06 | 0.12 |
| 5.80 | 0.35 | 0.30 |
| 5.90 | 0.71 | 0.57 |
| 6.00 | 0.87 | 0.67 |
| 6.10 | 0.73 | 0.54 |
| 6.20 | 0.35 | 0.22 |
| 6.30 | 0.00 | −0.07 |
| 6.40 | −0.07 | −0.07 |
| 6.50 | 0.20 | 0.25 |
| 6.60 | 0.51 | 0.58 |
| 6.70 | 0.51 | 0.56 |
| 6.80 | 0.15 | 0.19 |
| 6.90 | −0.27 | −0.22 |
| 7.00 | −0.45 | −0.35 |
| 7.10 | −0.35 | −0.21 |
| 7.20 | −0.29 | −0.11 |
| 7.30 | −0.43 | −0.25 |
| 7.40 | −0.51 | −0.36 |
| 7.50 | −0.40 | −0.28 |
| 7.60 | −0.38 | −0.24 |
| 7.70 | −0.55 | −0.39 |
| 7.80 | −0.66 | −0.52 |
| 7.90 | −0.64 | −0.60 |
| 8.00 | −0.62 | −0.70 |

#### Kinetic energies and isotopes

An atom's kinetic energy K is half of its share of every mode's energy, and its mean force constant is its mass times its mean square angular frequency. K exceeds the classical 3kT/2 by an amount that, when hot, goes as the force constant over the mass, so among one element's sites the stiffest draws the heavy isotopes most. Modes too soft to count elsewhere are given their classical energy here. For a nominal isotope one unit heavier than the element's mean mass m, whether or not it has one, ln β = (K/kT − 3/2)/(m + 1), to first order in the mass. For the first site below at 300 K that is (46.141/25.852 − 1.5)/(6.94 + 1) = 35.87×10⁻³. Between two phases at equilibrium the difference of their 1000 ln β is the vibrational part of the fractionation, per thousand. In the heaviest elements the nucleus's size matters more.

| Element | Atoms | Nearest neighbour (Å) | K at 20 K (meV) | K at 300 K | K at 600 K | Force constant (N/m) | 1000 ln β at 300 K | At 600 K |
| --- | --- | --- | --- | --- | --- | --- | --- | --- |
| Li | 1 | 2.260 | 28.626 | 46.141 | 81.365 | 42 | 35.87 | 9.28 |
| Li | 1 | 2.331 | 25.907 | 44.883 | 80.699 | 35 | 29.74 | 7.66 |
| Li | 1 | 2.615 | 22.770 | 43.677 | 80.068 | 28 | 23.87 | 6.12 |
| Li | 1 | 2.284 | 27.919 | 45.811 | 81.190 | 40 | 34.27 | 8.85 |
| Cl | 1 | 2.260 | 13.180 | 40.948 | 78.668 | 63 | 2.30 | 0.59 |
| Cl | 1 | 2.338 | 14.641 | 41.090 | 78.731 | 66 | 2.45 | 0.62 |
| Cl | 1 | 2.354 | 13.750 | 40.813 | 78.588 | 58 | 2.16 | 0.55 |
| Cl | 1 | 2.337 | 14.191 | 40.933 | 78.650 | 62 | 2.29 | 0.58 |
| Ge | 1 | 2.306 | 18.977 | 42.479 | 79.447 | 219 | 1.94 | 0.50 |
| Ge | 1 | 2.308 | 19.259 | 42.582 | 79.500 | 226 | 2.00 | 0.51 |
| Ge | 1 | 2.275 | 19.026 | 42.559 | 79.491 | 225 | 1.99 | 0.51 |
| Ge | 1 | 2.304 | 19.076 | 42.529 | 79.473 | 222 | 1.97 | 0.50 |
| Ge | 1 | 2.302 | 18.979 | 42.519 | 79.469 | 222 | 1.97 | 0.50 |
| Ge | 1 | 2.275 | 19.117 | 42.595 | 79.510 | 227 | 2.01 | 0.51 |
| Ge | 1 | 2.309 | 19.003 | 42.482 | 79.448 | 219 | 1.95 | 0.50 |
| Ge | 1 | 2.307 | 18.929 | 42.459 | 79.437 | 218 | 1.93 | 0.49 |
| Ge | 1 | 2.304 | 19.006 | 42.503 | 79.460 | 221 | 1.96 | 0.50 |
| Ge | 1 | 2.280 | 18.785 | 42.471 | 79.445 | 219 | 1.94 | 0.50 |
| Ge | 1 | 2.299 | 19.270 | 42.641 | 79.533 | 230 | 2.03 | 0.52 |
| Ge | 1 | 2.303 | 18.964 | 42.510 | 79.465 | 221 | 1.96 | 0.50 |
| Se | 1 | 2.429 | 13.210 | 40.614 | 78.486 | 117 | 0.89 | 0.22 |
| Se | 1 | 2.410 | 13.189 | 40.612 | 78.485 | 117 | 0.89 | 0.22 |
| Se | 1 | 2.435 | 12.805 | 40.539 | 78.448 | 112 | 0.85 | 0.22 |
| Se | 1 | 2.437 | 12.777 | 40.511 | 78.433 | 110 | 0.84 | 0.21 |
| Se | 1 | 2.392 | 13.158 | 40.701 | 78.532 | 123 | 0.93 | 0.24 |
| Se | 1 | 2.446 | 12.388 | 40.416 | 78.384 | 104 | 0.79 | 0.20 |
| Se | 1 | 2.363 | 13.758 | 40.686 | 78.522 | 121 | 0.92 | 0.23 |
| Se | 1 | 2.327 | 13.367 | 40.647 | 78.503 | 119 | 0.90 | 0.23 |
| Se | 1 | 2.308 | 12.316 | 40.523 | 78.442 | 112 | 0.84 | 0.21 |
| Se | 1 | 2.306 | 13.481 | 40.714 | 78.539 | 124 | 0.94 | 0.24 |
| Se | 1 | 2.299 | 12.531 | 40.538 | 78.450 | 113 | 0.85 | 0.22 |
| Se | 1 | 2.275 | 12.758 | 40.656 | 78.512 | 120 | 0.91 | 0.23 |
| Se | 1 | 2.323 | 13.664 | 40.739 | 78.551 | 125 | 0.95 | 0.24 |
| Se | 1 | 2.322 | 13.627 | 40.713 | 78.538 | 124 | 0.94 | 0.24 |
| Se | 1 | 2.320 | 14.020 | 40.838 | 78.602 | 132 | 1.00 | 0.25 |
| Se | 1 | 2.320 | 14.000 | 40.836 | 78.601 | 131 | 1.00 | 0.25 |
| Se | 1 | 2.304 | 13.013 | 40.577 | 78.469 | 115 | 0.87 | 0.22 |
| Se | 1 | 2.275 | 12.821 | 40.640 | 78.503 | 119 | 0.90 | 0.23 |
| Se | 1 | 2.432 | 13.143 | 40.599 | 78.479 | 116 | 0.88 | 0.22 |
| Se | 1 | 2.410 | 13.054 | 40.599 | 78.479 | 116 | 0.88 | 0.22 |
| Se | 1 | 2.411 | 13.805 | 40.775 | 78.569 | 127 | 0.97 | 0.24 |
| Se | 1 | 2.441 | 12.958 | 40.542 | 78.449 | 112 | 0.85 | 0.22 |
| Se | 1 | 2.435 | 12.884 | 40.530 | 78.443 | 112 | 0.85 | 0.21 |
| Se | 1 | 2.432 | 13.026 | 40.576 | 78.467 | 115 | 0.87 | 0.22 |
| Se | 1 | 2.329 | 13.334 | 40.635 | 78.498 | 118 | 0.90 | 0.23 |
| Se | 1 | 2.369 | 14.154 | 40.773 | 78.566 | 127 | 0.97 | 0.24 |
| Se | 1 | 2.307 | 13.482 | 40.710 | 78.537 | 123 | 0.93 | 0.24 |
| Se | 1 | 2.309 | 12.396 | 40.544 | 78.453 | 113 | 0.85 | 0.22 |
| Se | 1 | 2.302 | 13.290 | 40.667 | 78.515 | 121 | 0.91 | 0.23 |
| Se | 1 | 2.303 | 13.265 | 40.658 | 78.511 | 120 | 0.91 | 0.23 |
| Se | 1 | 2.320 | 13.603 | 40.707 | 78.535 | 123 | 0.93 | 0.24 |
| Se | 1 | 2.309 | 14.090 | 40.864 | 78.616 | 133 | 1.01 | 0.26 |
| Se | 1 | 2.328 | 13.873 | 40.793 | 78.578 | 129 | 0.97 | 0.25 |
| Se | 1 | 2.328 | 13.876 | 40.790 | 78.577 | 128 | 0.97 | 0.25 |
| Se | 1 | 2.280 | 12.544 | 40.555 | 78.460 | 114 | 0.86 | 0.22 |
| Se | 1 | 2.304 | 12.966 | 40.564 | 78.462 | 114 | 0.86 | 0.22 |
| Y | 1 | 2.885 | 13.603 | 40.644 | 78.499 | 133 | 0.80 | 0.20 |
| Y | 1 | 2.870 | 13.511 | 40.613 | 78.483 | 131 | 0.79 | 0.20 |
| Y | 1 | 2.878 | 13.830 | 40.670 | 78.512 | 135 | 0.81 | 0.21 |
| Y | 1 | 2.868 | 13.716 | 40.665 | 78.510 | 135 | 0.81 | 0.21 |
| La | 1 | 2.992 | 10.589 | 39.910 | 78.127 | 126 | 0.31 | 0.08 |
| La | 1 | 2.779 | 9.923 | 39.914 | 78.131 | 127 | 0.31 | 0.08 |
| La | 1 | 2.982 | 10.559 | 39.907 | 78.125 | 126 | 0.31 | 0.08 |
| La | 1 | 3.023 | 11.088 | 40.042 | 78.193 | 141 | 0.35 | 0.09 |

### Limits

As a test, six supercells were drawn from the harmonic phonons' own distribution of displacements, with zero-point motion. This is the rms force that the harmonic constants miss in them, as a share of the whole, at the first of 100, 300 and 600 K where it passes 40%. The test's supercell is smaller than the phonons', and has harmonic constants of its own. A large share need not shift an element's mean frequency much.

| T (K) | All atoms of ordering F2-4 | Li | Cl | Ge | Se | Y | La |
| --- | --- | --- | --- | --- | --- | --- | --- |
| 300 | 22% | 45% | 34% | 18% | 22% | 24% | 28% |
| 600 | 40% | 84% | 55% | 26% | 39% | 34% | 35% |

| T (K) | All atoms of ordering F2-1 | Li | Cl | Ge | Se | Y | La |
| --- | --- | --- | --- | --- | --- | --- | --- |
| 300 | 23% | 50% | 44% | 19% | 22% | 25% | 25% |

The motion is harmonic, so the peaks are symmetric. These values have no error bar of their own. In ordering F2-4 40% of the rms force at 600 K isn't harmonic, so its values at that temperature and above are rough. For Li in ordering F2-4 45% of the rms force isn't harmonic at 300 K, so that element's motion is rough from there. For Li in ordering F2-1 50% of the rms force isn't harmonic at 300 K, so that element's motion is rough from there. No separate long-range electric term is added to the phonons, so the splitting of longitudinal from transverse optical modes is missing at Γ and rough near it.

## Optical properties of LiLaYGe3Se9Cl in polymorph F2

Values are weighted means over 2 orderings of this polymorph, ordering F2-4 (P1) (63%) and ordering F2-1 (P1) (36%), which together stand for 99% of its weight at 300 K. Each one's share includes the orderings that it stands for, which have no DFT of their own.

### Ordering F2-4 (P1)

#### Set-up

The cell has 64 atoms, and these vectors in Å, which fix the axes x, y and z and all fractional coordinates: a₁ = (12.1536, 0.0352, 0.0044); a₂ = (5.7575, 10.7282, -0.0004); a₃ = (0.0276, 0.0927, 15.3565). The ground state is that of r²SCAN+rVV10 in VASP, at 600 eV on a 2×2×1 mesh, with 512 valence electrons.

```
       N       E                     dE             d eps       ncg     rms          rms(c)
DAV:   1    -0.976735354068E+03   -0.97674E+03   -0.14527E+01  4050   0.169E+01    0.424E+00
DAV:   2    -0.976589374281E+03    0.14598E+00   -0.18636E+00  4995   0.821E+00    0.413E+00
DAV:   3    -0.976571695296E+03    0.17679E-01   -0.31163E-01  4815   0.205E+00    0.305E+00
DAV:   4    -0.976555604151E+03    0.16091E-01   -0.92116E-02  4965   0.145E+00    0.163E+00
DAV:   5    -0.976555427633E+03    0.17652E-03   -0.50278E-02  4905   0.802E-01    0.429E-01
DAV:   6    -0.976556719283E+03   -0.12916E-02   -0.99461E-03  4950   0.432E-01    0.362E-01
DAV:   7    -0.976557084336E+03   -0.36505E-03   -0.17569E-03  4995   0.188E-01    0.309E-01
DAV:   8    -0.976557639398E+03   -0.55506E-03   -0.53216E-04  4950   0.118E-01    0.192E-01
DAV:   9    -0.976558477744E+03   -0.83835E-03   -0.45483E-04  3990   0.591E-02    0.258E-02
DAV:  10    -0.976558657629E+03   -0.17989E-03   -0.31011E-05  2130   0.480E-02    0.165E-02
DAV:  11    -0.976559432015E+03   -0.77439E-03   -0.53390E-04  2940   0.494E-02    0.226E-02
DAV:  12    -0.976559432053E+03   -0.38162E-07   -0.31689E-05  2220   0.507E-02
   1 F= -.97655943E+03 E0= -.97655943E+03  d E =-.239422E-30
```

Its density was then held while many empty bands were found on other meshes. ε₂ is the sum of the squared dipoles of all the vertical transitions at each energy, broadened by Gaussians of 0.1 eV, since tetrahedra need too much memory in so large a cell. This treats electrons and holes as independent, so it has no excitons, no local fields and no transitions that need a phonon. These are the optical run's main settings.

```
ENCUT = 600
NBANDS = 796
ISMEAR = 0
SIGMA = 0.1
METAGGA = R2SCAN
LUSE_VDW = True
BPARAM = 11.95
CPARAM = 0.0093
ICHARG = 11
LOPTICS = True
OMEGAMAX = 120
NEDOS = 12001
CSHIFT = 1e-06
```

#### Convergence

Both meshes are moved off Γ by half a step, along each axis that has more than one point. A point that lies right on a light band's edge gives that edge too much weight, and here the edge is at Γ.

On the 1×1×1 mesh VASP's real part begins with the static tensor:

```
  frequency dependent      REAL DIELECTRIC FUNCTION (independent particle, no local field effects) density-density
     E(ev)        X           Y           Z
    0.000000    7.625555    8.680793   11.247179
```

On the 2×2×2 mesh VASP's real part begins with the static tensor:

```
  frequency dependent      REAL DIELECTRIC FUNCTION (independent particle, no local field effects) density-density
     E(ev)        X           Y           Z
    0.000000    6.197280    6.569302    6.389291
```

| Mesh | Distinct points | Bands | Complete to (eV) | Least direct gap (eV) | ε₁(0) along x | Along y | Along z | Mean |
| --- | --- | --- | --- | --- | --- | --- | --- | --- |
| 1×1×1 | 1 | 840 | 23.22 | 0.758 | 7.620 | 8.670 | 11.195 | 9.162 |
| 2×2×2 | 4 | 840 | 23.12 | 1.202 | 6.194 | 6.565 | 6.387 | 6.382 |

A run is complete up to its top band's lowest level, measured from the valence top. VASP rounds the number of bands up to suit its processors, so two meshes can have unlike numbers. The finer mesh is the one used from here on. As a check, the static limit was also summed directly from the dipoles at the mesh's points, as ε = 1 + (8π e²/V) Σ w r²/ΔE, where r² is the squared dipole as a mean over x, y and z, with e² = 14.400 eV Å, V = 1999.17 Å³ and w each point's weight with its spins. That gives 6.383, against 6.385 from VASP. Up to 21 eV, where both runs are complete, this sum is 9.109 on the coarser mesh and 6.327 on the finer. The table shows how this sum and the oscillator strengths build up with the transitions' energy.

| Up to (eV) | ε₁(0) so far | Electrons' worth of strength |
| --- | --- | --- |
| 2 | 1.388 | 1.35 |
| 3 | 1.898 | 6.38 |
| 4 | 2.583 | 18.60 |
| 5 | 3.521 | 46.55 |
| 6 | 4.374 | 84.09 |
| 7 | 5.029 | 123.89 |
| 8 | 5.416 | 155.06 |
| 9 | 5.674 | 181.81 |
| 10 | 5.850 | 204.86 |
| 12 | 6.081 | 244.61 |
| 14 | 6.199 | 273.15 |
| 16 | 6.254 | 290.85 |
| 18 | 6.288 | 304.90 |
| 20 | 6.312 | 317.65 |
| 22 | 6.340 | 335.35 |
| 24 | 6.351 | 343.38 |
| 26 | 6.357 | 349.10 |
| 28 | 6.369 | 361.50 |
| 30 | 6.375 | 368.90 |
| all | 6.383 | 385.66 |

A complete set of bands would give about the cell's 512 electrons, so 126 are missing, all in transitions above 23.12 eV. One electron's strength at the energy ΔE adds (4π e² ħ²/mV)/ΔE² = 0.69 eV²/ΔE² to the static permittivity. So the permittivity here is too low, by at most 126 × 0.69/23.12² = 0.16, and by less as far as those transitions lie higher.

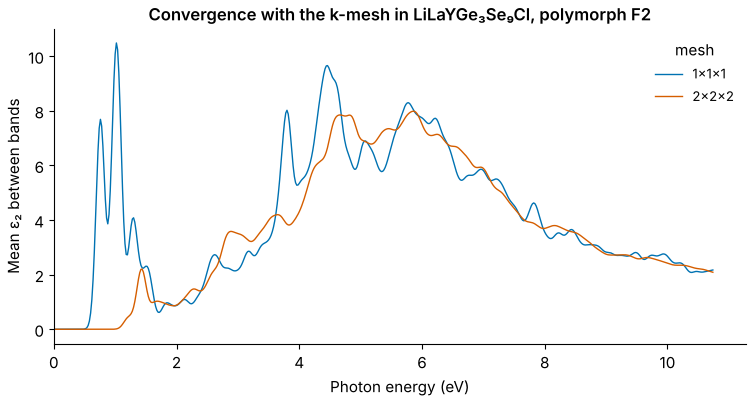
Ordering F2-4 (P1). The mean ε₂ of transitions between bands on each k-mesh, as calculated, with no shift and no further smoothing.

#### The gap

The band edges were sought on the finer mesh and in a further run at the held density, at Γ and at the band edges' own points. These are VASP's levels in eV round the gap, where the edges and the least direct gap lie.

```
 k-point     2 :       0.0000    0.5000    0.0000
  band No.  band energies     occupation
    255       0.8175      2.00000
    256       1.0019      2.00000
    257       2.1409      0.00000
    258       2.2830      0.00000
 k-point     3 :       0.0000    0.0000    0.0000
  band No.  band energies     occupation
    255       0.8620      2.00000
    256       0.9842      2.00000
    257       1.7419      0.00000
    258       2.3975      0.00000
```

So r²SCAN+rVV10 has the valence top at (0, 0.5, 0) and the conduction bottom at Γ, and its gap is 1.7419 − 1.0019 = 0.740 eV. The least direct gap is 0.758 eV, at Γ.

A semilocal functional tends to make gaps too narrow, so the levels were calculated again in the hybrid HSE06. A gap needs fewer k-points than a spectrum does. It was run at 500 eV on a 2×2×1 mesh, with the band edges' own points added at no weight where the mesh lacks them. r²SCAN was run first with the same settings and no rVV10, to give the starting orbitals and a gap to compare with.

```
 k-point     3 :       0.0000    0.5000    0.0000
  band No.  band energies     occupation
    255       0.8302      2.00000
    256       1.0124      2.00000
    257       2.1675      0.00000
    258       2.3076      0.00000
 k-point     1 :       0.0000    0.0000    0.0000
  band No.  band energies     occupation
    255       0.8738      2.00000
    256       0.9944      2.00000
    257       1.7712      0.00000
    258       2.4223      0.00000
```

Its gap is 1.7712 − 1.0124 = 0.759 eV, and its least direct gap among these few points 0.777 eV. The hybrid then took these settings and cycles.

```
ENCUT = 500
NBANDS = 288
GGA = PE
LHFCALC = True
HFSCREEN = 0.20787
PRECFOCK = Fast
```

```
       N       E                     dE             d eps       ncg     rms          rms(c)
DAV:   1    -0.367545645836E+03   -0.36755E+03   -0.11618E+01  3872   0.209E+01    0.378E+00
DAV:   2    -0.367738762003E+03   -0.19312E+00   -0.15698E+00  4576   0.777E+00    0.294E+00
DAV:   3    -0.367732213898E+03    0.65481E-02   -0.11333E-01  3872   0.111E+00    0.240E+00
DAV:   4    -0.367724575619E+03    0.76383E-02   -0.34174E-02  3936   0.889E-01    0.189E+00
DAV:   5    -0.367719900324E+03    0.46753E-02   -0.37308E-03  1952   0.464E-01    0.139E+00
DAV:   6    -0.367718004371E+03    0.18960E-02   -0.98175E-03  2656   0.613E-01    0.113E+00
DAV:   7    -0.367717061740E+03    0.94263E-03   -0.16245E-03  1584   0.491E-01    0.863E-01
DAV:   8    -0.367716509616E+03    0.55212E-03   -0.13945E-03  1536   0.578E-01
   1 F= -.36771651E+03 E0= -.36771651E+03  d E =-.157875E-41
```

These are its levels at every point that was run.

```
 k-point     1 :       0.0000    0.0000    0.0000
  band No.  band energies     occupation
    255       0.5674      2.00000
    256       0.7042      2.00000
    257       1.9690      0.00000
    258       2.6737      0.00000
 k-point     2 :       0.5000    0.0000    0.0000
  band No.  band energies     occupation
    255       0.6207      2.00000
    256       0.6871      2.00000
    257       2.4115      0.00000
    258       2.4955      0.00000
 k-point     3 :       0.0000    0.5000    0.0000
  band No.  band energies     occupation
    255       0.5198      2.00000
    256       0.7118      2.00000
    257       2.3804      0.00000
    258       2.5392      0.00000
 k-point     4 :       0.5000    0.5000    0.0000
  band No.  band energies     occupation
    255       0.5848      2.00000
    256       0.6779      2.00000
    257       2.1502      0.00000
    258       2.4074      0.00000
```

The valence top lies at (0, 0.5, 0) and the conduction bottom at Γ, so the gap is 1.9690 − 0.7118 = 1.257 eV. Among these points the least direct gap is 1.265 eV, at Γ. At the same settings the hybrid thus changes the gap by +0.498 eV. Those settings, with no rVV10, a lower cutoff and fewer points, take the gap from r²SCAN+rVV10's 0.740 to 0.759 eV, which no error bar here covers. Against the gap of the spectrum's own bands, HSE06's lies 1.2572 − 0.7400 = 0.5172 eV higher. Moving all their empty levels up by that puts their least direct gap at 0.758 + 0.517 = 1.27 eV.

For an error bar both were run again on a 1×1×1 mesh. First r²SCAN, then HSE06:

```
 k-point     2 :       0.0000    0.5000    0.0000
  band No.  band energies     occupation
    255       0.8335      2.00000
    256       1.0154      2.00000
    257       2.1671      0.00000
    258       2.3094      0.00000
 k-point     1 :       0.0000    0.0000    0.0000
  band No.  band energies     occupation
    255       0.8770      2.00000
    256       0.9971      2.00000
    257       1.7724      0.00000
    258       2.4196      0.00000
```

```
 k-point     2 :       0.0000    0.5000    0.0000
  band No.  band energies     occupation
    255       0.5245      2.00000
    256       0.7172      2.00000
    257       2.3838      0.00000
    258       2.5433      0.00000
 k-point     1 :       0.0000    0.0000    0.0000
  band No.  band energies     occupation
    255       0.5701      2.00000
    256       0.7087      2.00000
    257       1.9824      0.00000
    258       2.6753      0.00000
```

Here the gaps are 1.7724 − 1.0154 = 0.757 eV and 1.9824 − 0.7172 = 1.265 eV, so the hybrid's change is +0.508 eV. HSE06's gaps on the two meshes differ by |1.2572 − 1.2652| = 0.0080 eV.

Heavy atoms' orbitals make up part of the band edges, so r²SCAN was also run with spinors and spin–orbit coupling, self-consistently on a 1×1×1 mesh with the band edges' own points added. These are the edges without the coupling, and then with it, where each level holds one electron.

```
 k-point     2 :       0.0000    0.5000    0.0000
  band No.  band energies     occupation
    255       0.8336      2.00000
    256       1.0155      2.00000
    257       2.1672      0.00000
    258       2.3094      0.00000
 k-point     1 :       0.0000    0.0000    0.0000
  band No.  band energies     occupation
    255       0.8770      2.00000
    256       0.9972      2.00000
    257       1.7724      0.00000
    258       2.4196      0.00000
```

```
 k-point     1 :       0.0000    0.0000    0.0000
  band No.  band energies     occupation
    509       0.8909      1.00000
    510       0.8909      1.00000
    511       1.0374      1.00000
    512       1.0374      1.00000
    513       1.7757      0.00000
    514       1.7758      0.00000
    515       2.4201      0.00000
    516       2.4202      0.00000
```

The gap goes from 1.7724 − 1.0155 = 0.757 eV to 1.7757 − 1.0374 = 0.738 eV, a change of -0.019 eV. Added to HSE06's gap, that gives 1.24 eV. The spectrum below leaves the coupling out.

#### Which transitions are allowed

A transition's oscillator strength along an axis is f = ΔE |r|² / (ħ²/2m), with r the dipole between its two states, read from VASP's file WAVEDER. It is added up over degenerate levels, for one spin. ħ²/2m is 3.810 eV Å². Here and below, physical constants are CODATA's. V1 is the highest filled band and C1 the lowest empty one. Here a transition counts as allowed if f reaches 0.05 along some axis, as forbidden if it stays under 0.001, and as weak in between. These are the lowest at the points of the further run, among those from at most the 11 highest filled bands to at most the 7 lowest empty ones, with r²SCAN+rVV10's own energies.

At (-0.25, -0.25, 0.25):

| ΔE (eV) | From | To | r² along x, y, z (Å²) | f along x | f along y | f along z | Kind |
| --- | --- | --- | --- | --- | --- | --- | --- |
| 1.202 | V1 (Se p 90%) | C1 (Se p 42% and Ge s 28%) | 0.2132, 0.0256, 0.4689 | 0.0672 | 0.0081 | 0.1479 | allowed |
| 1.282 | V2 (Se p 91%) | C1 (Se p 42% and Ge s 28%) | 0.0051, 0.0447, 0.0863 | 0.0017 | 0.0151 | 0.0290 | weak |
| 1.358 | V3 (Se p 90%) | C1 (Se p 42% and Ge s 28%) | 0.1347, 0.2256, 0.1427 | 0.0480 | 0.0804 | 0.0509 | allowed |
| 1.424 | V4 (Se p 89%) | C1 (Se p 42% and Ge s 28%) | 0.1432, 0.4235, 0.0243 | 0.0535 | 0.1583 | 0.0091 | allowed |
| 1.430 | V5 (Se p 89%) | C1 (Se p 42% and Ge s 28%) | 1.1199, 1.9757, 0.0058 | 0.4204 | 0.7418 | 0.0022 | allowed |
| 1.577 | V1 (Se p 90%) | C2 (Se p 42% and Ge s 30%) | 0.0214, 0.0006, 0.0936 | 0.0089 | 0.0002 | 0.0387 | weak |
| 1.587 | V6 (Se p 88%) | C1 (Se p 42% and Ge s 28%) | 0.0295, 0.1814, 0.0541 | 0.0123 | 0.0756 | 0.0225 | allowed |
| 1.613 | V7 (Se p 89%) | C1 (Se p 42% and Ge s 28%) | 0.0203, 0.1644, 0.0550 | 0.0086 | 0.0696 | 0.0233 | allowed |
| 1.657 | V2 (Se p 91%) | C2 (Se p 42% and Ge s 30%) | 0.0069, 0.0007, 0.1168 | 0.0030 | 0.0003 | 0.0508 | allowed |
| 1.673 | V1 (Se p 90%) | C3 (Se p 45% and Ge s 31%) | 0.0054, 0.0011, 0.0225 | 0.0024 | 0.0005 | 0.0099 | weak |
| 1.714 | V8 (Se p 87%) | C1 (Se p 42% and Ge s 28%) | 0.1404, 0.0378, 0.0235 | 0.0631 | 0.0170 | 0.0106 | allowed |
| 1.733 | V3 (Se p 90%) | C2 (Se p 42% and Ge s 30%) | 0.0023, 0.0202, 0.1159 | 0.0010 | 0.0092 | 0.0527 | allowed |

At (0, 0.5, 0):

| ΔE (eV) | From | To | r² along x, y, z (Å²) | f along x | f along y | f along z | Kind |
| --- | --- | --- | --- | --- | --- | --- | --- |
| 1.139 | V1 (Se p 91%) | C1 (Se p 41%, Ge s 27% and Ge p 13%) | 0.0001, 0.0002, 1.2201 | 0.0000 | 0.0001 | 0.3648 | allowed |
| 1.281 | V1 (Se p 91%) | C2 (Se p 39%, Ge s 28% and Ge p 11%) | 0.0004, 0.0002, 0.0034 | 0.0001 | 0.0001 | 0.0011 | weak |
| 1.323 | V2 (Se p 91%) | C1 (Se p 41%, Ge s 27% and Ge p 13%) | 0.0038, 0.0001, 0.0567 | 0.0013 | 0.0000 | 0.0197 | weak |
| 1.350 | V3 (Se p 90%) | C1 (Se p 41%, Ge s 27% and Ge p 13%) | 0.0005, 0.0001, 0.2939 | 0.0002 | 0.0001 | 0.1041 | allowed |
| 1.411 | V1 (Se p 91%) | C3 (Se p 40%, Ge s 26% and Ge p 12%) | 0.0010, 0.0009, 0.1422 | 0.0003 | 0.0003 | 0.0527 | allowed |
| 1.443 | V4 (Se p 90%) | C1 (Se p 41%, Ge s 27% and Ge p 13%) | 0.0133, 0.0000, 0.0517 | 0.0050 | 0.0000 | 0.0196 | weak |
| 1.466 | V2 (Se p 91%) | C2 (Se p 39%, Ge s 28% and Ge p 11%) | 0.0010, 0.0001, 0.1272 | 0.0004 | 0.0000 | 0.0489 | weak |
| 1.492 | V3 (Se p 90%) | C2 (Se p 39%, Ge s 28% and Ge p 11%) | 0.0010, 0.0009, 0.2104 | 0.0004 | 0.0003 | 0.0824 | allowed |
| 1.585 | V4 (Se p 90%) | C2 (Se p 39%, Ge s 28% and Ge p 11%) | 0.0004, 0.0004, 0.0975 | 0.0001 | 0.0002 | 0.0406 | weak |
| 1.596 | V2 (Se p 91%) | C3 (Se p 40%, Ge s 26% and Ge p 12%) | 0.0017, 0.0002, 0.1323 | 0.0007 | 0.0001 | 0.0554 | allowed |
| 1.606 | V5 (Se p 90%) | C1 (Se p 41%, Ge s 27% and Ge p 13%) | 0.6914, 0.0738, 0.0010 | 0.2915 | 0.0311 | 0.0004 | allowed |
| 1.622 | V3 (Se p 90%) | C3 (Se p 40%, Ge s 26% and Ge p 12%) | 0.0000, 0.0002, 0.0211 | 0.0000 | 0.0001 | 0.0090 | weak |

At Γ:

| ΔE (eV) | From | To | r² along x, y, z (Å²) | f along x | f along y | f along z | Kind |
| --- | --- | --- | --- | --- | --- | --- | --- |
| 0.758 | V1 (Se p 91%) | C1 (Se p 39%, Ge s 31% and Se s 12%) | 0.0006, 0.0014, 7.1448 | 0.0001 | 0.0003 | 1.4209 | allowed |
| 0.880 | V2 (Se p 90%) | C1 (Se p 39%, Ge s 31% and Se s 12%) | 0.0170, 0.0011, 0.0021 | 0.0039 | 0.0003 | 0.0005 | weak |
| 0.953 | V3 (Se p 91%) | C1 (Se p 39%, Ge s 31% and Se s 12%) | 0.0648, 0.0928, 1.4413 | 0.0162 | 0.0232 | 0.3604 | allowed |
| 1.026 | V4 (Se p 90%) | C1 (Se p 39%, Ge s 31% and Se s 12%) | 3.0453, 4.1489, 0.0112 | 0.8198 | 1.1169 | 0.0030 | allowed |
| 1.071 | V5 (Se p 89%) | C1 (Se p 39%, Ge s 31% and Se s 12%) | 0.8980, 1.2074, 0.0001 | 0.2524 | 0.3394 | 0.0000 | allowed |
| 1.276 | V6 (Se p 88%) | C1 (Se p 39%, Ge s 31% and Se s 12%) | 0.7184, 2.4927, 0.0029 | 0.2405 | 0.8345 | 0.0010 | allowed |
| 1.363 | V7 (Se p 88%) | C1 (Se p 39%, Ge s 31% and Se s 12%) | 0.7326, 0.0906, 0.0001 | 0.2620 | 0.0324 | 0.0000 | allowed |
| 1.402 | V8 (Se p 87%) | C1 (Se p 39%, Ge s 31% and Se s 12%) | 0.0000, 0.1215, 0.0071 | 0.0000 | 0.0447 | 0.0026 | weak |
| 1.413 | V1 (Se p 91%) | C2 (Se p 38%, Ge s 30% and Ge p 10%) | 0.0001, 0.0003, 0.1532 | 0.0000 | 0.0001 | 0.0568 | allowed |
| 1.445 | V9 (Se p 88%) | C1 (Se p 39%, Ge s 31% and Se s 12%) | 0.1274, 0.0376, 0.0168 | 0.0483 | 0.0143 | 0.0064 | weak |
| 1.461 | V1 (Se p 91%) | C3 (Se p 45% and Ge s 32%) | 0.0006, 0.0072, 0.0172 | 0.0002 | 0.0028 | 0.0066 | weak |
| 1.480 | V10 (Se p 85%) | C1 (Se p 39%, Ge s 31% and Se s 12%) | 0.0797, 0.0262, 0.0862 | 0.0309 | 0.0102 | 0.0335 | weak |

The lowest transition, at Γ, goes from Se p 91% to Se p 39%, Ge s 31% and Se s 12%. It is allowed, with f = 1.421 along z.

#### The spectrum

These are rows of VASP's imaginary part, every 0.1 eV and then every 0.5, on the 2×2×2 mesh, from just under the gap, before any shift.

```
  frequency dependent IMAGINARY DIELECTRIC FUNCTION (independent particle, no local field effects) density-density
     E(ev)      X         Y         Z
    0.500000    0.000000    0.000000    0.000000
    0.600000    0.000000    0.000000    0.000000
    0.700000    0.000000    0.000000    0.000000
    0.800000    0.000000    0.000000    0.000000
    0.900000    0.000035    0.000003    0.000072
    1.000000    0.005358    0.000545    0.011179
    1.100000    0.113532    0.018745    0.238438
    1.200000    0.372770    0.192465    0.759028
    1.300000    0.782268    1.260854    0.607484
    1.400000    2.086418    3.769181    0.573754
    1.500000    1.324168    2.551887    0.712417
    1.600000    0.503122    1.168277    1.193952
    1.700000    0.646684    0.946397    1.474006
    1.800000    0.832265    0.801077    1.165656
    1.900000    1.076762    0.735564    0.835374
    2.000000    1.096948    0.889004    0.705398
    2.100000    0.905763    1.203959    1.123993
    2.200000    0.867055    1.154328    1.984032
    2.300000    0.926447    1.121223    2.341484
    2.400000    1.049752    1.302509    1.838377
    2.500000    1.555421    1.617227    2.007814
    2.600000    1.802620    2.025117    2.601605
    2.700000    2.021034    2.528931    3.117967
    2.800000    2.573177    3.427201    4.034405
    2.900000    3.041546    3.708764    3.944154
    3.000000    3.131942    3.759784    3.658527
    3.100000    2.907820    3.708994    3.588147
    3.200000    2.805215    3.449282    3.451846
    3.300000    3.107364    3.614631    3.364826
    3.400000    3.379368    3.927013    3.628762
    3.500000    3.736743    4.368491    3.802286
    3.600000    4.198897    4.838677    3.527919
    3.700000    4.457271    4.894594    3.129768
    3.800000    4.169214    4.570588    2.797521
    3.900000    4.187633    4.757962    2.825408
    4.000000    4.378472    5.131230    3.425744
    4.100000    4.674068    5.586250    4.500834
    4.200000    5.145706    5.589165    6.225564
    4.300000    5.220190    5.425420    7.484432
    4.400000    5.459184    5.396746    8.067153
    4.500000    5.714801    5.546111    9.924983
    4.600000    6.263395    6.183983   10.835807
    4.700000    6.876731    7.183769    9.405664
    4.800000    7.371180    7.591510    8.674974
    4.900000    7.526874    7.289612    7.906109
    5.000000    7.413623    7.258037    6.319915
    5.100000    7.365691    7.513594    5.651535
    5.200000    7.273590    7.742339    5.404067
    5.300000    7.450123    7.751020    5.936593
    5.400000    7.741585    7.739282    6.414454
    5.500000    7.643920    7.574056    6.702440
    5.600000    7.298398    7.548571    7.228598
    5.700000    7.280212    7.717351    7.983353
    5.800000    7.495843    7.795710    8.448833
    5.900000    7.491671    7.890503    8.485503
    6.000000    7.174349    7.421070    7.956288
    6.100000    7.011546    7.087574    7.257391
    6.200000    7.159222    7.283260    6.908836
    6.300000    7.145934    7.507762    6.624191
    6.400000    6.911145    7.382469    6.187648
    6.500000    7.249818    7.134242    5.719072
    6.600000    7.302349    7.042197    5.529274
    6.700000    6.920096    6.897553    5.376292
    6.800000    6.547581    6.730848    5.026547
    6.900000    6.413137    6.555179    4.803931
    7.000000    6.479217    6.295586    4.901192
    7.100000    6.188107    5.667470    4.697586
    7.200000    5.627811    5.294497    4.563091
    7.300000    5.375214    5.166427    4.448680
    7.400000    5.055097    5.098695    4.004197
    7.500000    4.804002    4.851952    3.672041
    7.600000    4.494580    4.343362    3.637175
    7.700000    4.172955    3.946411    3.748555
    7.800000    4.079140    3.764708    3.845794
    7.900000    3.898289    3.656884    3.734048
    8.000000    3.878434    3.534966    3.684118
    8.100000    3.958145    3.608591    3.762225
    8.200000    4.004887    3.605001    3.756406
    8.300000    3.998782    3.384492    3.693015
    8.400000    3.814099    3.193631    3.750840
    8.500000    3.547487    3.192941    3.853340
    8.600000    3.246470    3.228591    3.729421
    8.700000    3.052216    3.141010    3.511083
    8.800000    2.816108    3.084450    3.232688
    8.900000    2.634772    2.933163    3.085924
    9.000000    2.591327    2.655534    2.999110
    9.100000    2.576018    2.614828    2.941501
    9.200000    2.688303    2.685451    2.796460
    9.300000    2.713094    2.741283    2.724484
    9.400000    2.650013    2.735608    2.659768
    9.500000    2.587292    2.611805    2.575599
    9.600000    2.620142    2.599874    2.589575
    9.700000    2.675864    2.655181    2.548465
    9.800000    2.621770    2.565977    2.527988
    9.900000    2.500998    2.477584    2.498801
   10.000000    2.403367    2.415963    2.419027
   10.100000    2.425816    2.343699    2.282706
   10.200000    2.482339    2.307990    2.268255
   10.300000    2.430330    2.226873    2.338945
   10.400000    2.338494    2.097009    2.361873
   10.500000    2.289639    2.024511    2.340121
   10.600000    2.185953    2.052124    2.300139
   10.700000    2.053286    2.066498    2.236384
   11.000000    2.014026    1.863801    1.993575
   11.500000    1.688580    1.625072    1.829065
   12.000000    1.546180    1.530511    1.611484
   12.500000    1.394685    1.328950    1.399487
   13.000000    1.215334    1.182914    1.134702
   13.500000    1.003288    1.022430    1.072186
   14.000000    0.827570    0.808762    0.863102
   14.500000    0.644357    0.667194    0.747170
   15.000000    0.596585    0.593691    0.699045
   15.500000    0.555243    0.563254    0.622341
   16.000000    0.505624    0.515691    0.545714
   16.500000    0.467328    0.473544    0.512355
   17.000000    0.425150    0.422913    0.458941
   17.500000    0.414515    0.421163    0.428087
   18.000000    0.384134    0.378726    0.364363
   18.500000    0.364513    0.368718    0.347703
   19.000000    0.326842    0.364201    0.414309
   19.500000    0.323573    0.326917    0.313424
   20.000000    0.338644    0.365407    0.359684
   20.500000    0.499600    0.505987    0.451669
   21.000000    0.474593    0.410460    0.497166
   21.500000    0.522063    0.477422    0.418658
   22.000000    0.320393    0.324762    0.364285
   22.500000    0.213256    0.233515    0.264710
   23.000000    0.166763    0.179617    0.207577
```

Every transition under 30 eV was moved up by the 0.517 eV that brings the gap to HSE06's, with its dipole kept, and ε₁ was found again. That takes the mean static permittivity from 6.38 to 5.82, with principal values from 5.59 to 6.05.

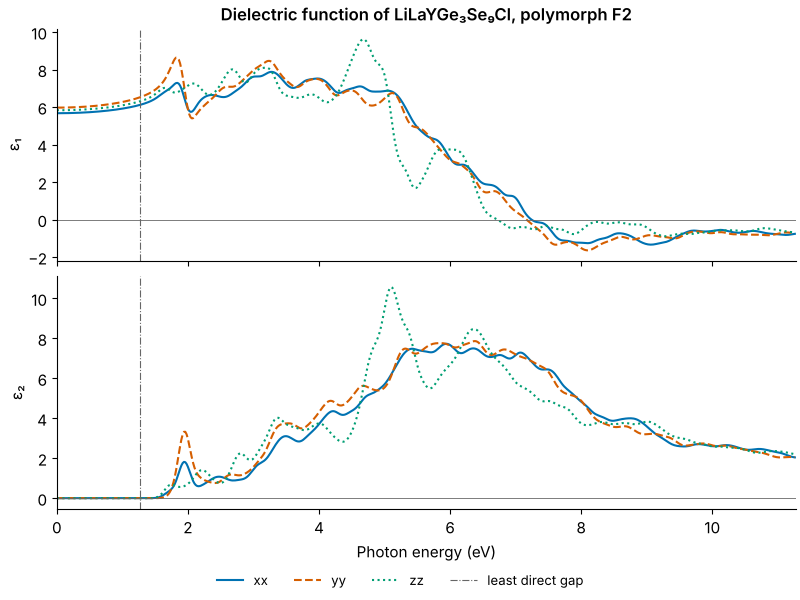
Ordering F2-4 (P1). The real (top) and imaginary (bottom) diagonal parts of the dielectric tensor from independent transitions in r²SCAN+rVV10, moved up by 0.52 eV to HSE06's gap, smoothed by 0.05 eV.

The table gives the tensor that results, in the axes above, each value as a mean over 0.02 eV. The complex index is n + ik = √ε, the absorption coefficient is α = 4πk/λ, and the reflectance face on is |(√ε − 1)/(√ε + 1)|². In the table n, k and α are those of the mean of the tensor's diagonal, and R is the mean over its three principal polarisations.

| Energy (eV) | ε₁ xx | ε₁ yy | ε₁ zz | ε₁ xy | ε₁ xz | ε₁ yz | ε₂ xx | ε₂ yy | ε₂ zz | ε₂ xy | ε₂ xz | ε₂ yz | n | k | α (1/µm) | R (%) |
| --- | --- | --- | --- | --- | --- | --- | --- | --- | --- | --- | --- | --- | --- | --- | --- | --- |
| 0.0 | 5.67 | 5.97 | 5.83 | -0.18 | 0.00 | 0.00 | 0.00 | 0.00 | 0.00 | 0.00 | 0.00 | 0.00 | 2.413 | 0.000 | 0.00 | 17.1 |
| 0.3 | 5.69 | 5.99 | 5.85 | -0.18 | 0.00 | 0.00 | 0.00 | 0.00 | 0.00 | 0.00 | 0.00 | 0.00 | 2.418 | 0.000 | 0.00 | 17.2 |
| 0.4 | 5.71 | 6.01 | 5.87 | -0.19 | 0.00 | 0.00 | 0.00 | 0.00 | 0.00 | 0.00 | 0.00 | 0.00 | 2.421 | 0.000 | 0.00 | 17.2 |
| 0.5 | 5.73 | 6.04 | 5.89 | -0.19 | 0.00 | 0.00 | 0.00 | 0.00 | 0.00 | 0.00 | 0.00 | 0.00 | 2.426 | 0.000 | 0.00 | 17.3 |
| 0.6 | 5.75 | 6.07 | 5.92 | -0.20 | 0.00 | 0.00 | 0.00 | 0.00 | 0.00 | 0.00 | 0.00 | 0.00 | 2.431 | 0.000 | 0.00 | 17.4 |
| 0.7 | 5.78 | 6.10 | 5.95 | -0.20 | 0.00 | 0.00 | 0.00 | 0.00 | 0.00 | 0.00 | 0.00 | 0.00 | 2.438 | 0.000 | 0.00 | 17.5 |
| 0.8 | 5.82 | 6.15 | 5.99 | -0.21 | 0.00 | 0.00 | 0.00 | 0.00 | 0.00 | 0.00 | 0.00 | 0.00 | 2.447 | 0.000 | 0.00 | 17.6 |
| 0.9 | 5.86 | 6.20 | 6.04 | -0.23 | 0.00 | 0.00 | 0.00 | 0.00 | 0.00 | 0.00 | 0.00 | 0.00 | 2.457 | 0.000 | 0.00 | 17.7 |
| 1.0 | 5.92 | 6.27 | 6.09 | -0.24 | 0.00 | 0.00 | 0.00 | 0.00 | 0.00 | 0.00 | 0.00 | 0.00 | 2.468 | 0.000 | 0.00 | 17.9 |
| 1.1 | 5.98 | 6.35 | 6.16 | -0.26 | 0.00 | 0.00 | 0.00 | 0.00 | 0.00 | 0.00 | 0.00 | 0.00 | 2.482 | 0.000 | 0.00 | 18.1 |
| 1.2 | 6.05 | 6.44 | 6.24 | -0.28 | 0.00 | 0.00 | 0.00 | 0.00 | 0.00 | 0.00 | 0.00 | 0.00 | 2.499 | 0.000 | 0.00 | 18.3 |
| 1.3 | 6.14 | 6.56 | 6.34 | -0.32 | 0.00 | 0.00 | 0.00 | 0.00 | 0.00 | 0.00 | 0.00 | 0.00 | 2.519 | 0.000 | 0.00 | 18.6 |
| 1.4 | 6.26 | 6.71 | 6.47 | -0.36 | 0.00 | 0.00 | 0.00 | 0.00 | 0.00 | 0.00 | 0.00 | 0.00 | 2.545 | 0.000 | 0.00 | 19.0 |
| 1.5 | 6.43 | 6.91 | 6.66 | -0.43 | 0.01 | 0.00 | 0.00 | 0.00 | 0.01 | 0.00 | 0.00 | 0.00 | 2.582 | 0.001 | 0.01 | 19.5 |
| 1.6 | 6.71 | 7.22 | 7.01 | -0.55 | 0.02 | -0.01 | 0.08 | 0.01 | 0.17 | 0.00 | 0.01 | 0.00 | 2.642 | 0.017 | 0.27 | 20.3 |
| 1.7 | 6.91 | 7.76 | 7.00 | -0.79 | 0.01 | -0.03 | 0.34 | 0.12 | 0.70 | -0.02 | 0.05 | -0.01 | 2.689 | 0.072 | 1.24 | 20.9 |
| 1.8 | 7.28 | 8.70 | 6.70 | -1.40 | -0.06 | 0.03 | 0.57 | 0.85 | 0.63 | -0.38 | 0.04 | -0.06 | 2.752 | 0.124 | 2.27 | 21.6 |
| 1.9 | 7.21 | 8.42 | 6.91 | -1.23 | -0.06 | 0.04 | 1.82 | 3.26 | 0.54 | -2.09 | -0.03 | 0.03 | 2.762 | 0.339 | 6.52 | 22.7 |
| 2.0 | 5.65 | 5.45 | 7.15 | 1.07 | -0.03 | -0.03 | 1.70 | 3.20 | 0.68 | -2.06 | -0.04 | 0.01 | 2.494 | 0.373 | 7.55 | 21.0 |
| 2.1 | 5.87 | 5.45 | 7.32 | 1.24 | -0.01 | 0.00 | 0.58 | 1.32 | 1.09 | -0.47 | -0.08 | -0.06 | 2.501 | 0.199 | 4.24 | 18.6 |
| 2.2 | 6.43 | 5.92 | 6.98 | 0.79 | 0.06 | 0.08 | 0.61 | 1.00 | 1.47 | -0.11 | -0.05 | -0.02 | 2.546 | 0.202 | 4.50 | 19.2 |
| 2.3 | 6.63 | 6.25 | 6.60 | 0.68 | 0.03 | 0.05 | 0.81 | 0.83 | 1.27 | 0.10 | 0.01 | 0.06 | 2.556 | 0.190 | 4.43 | 19.3 |
| 2.4 | 6.65 | 6.55 | 6.73 | 0.43 | 0.03 | 0.00 | 1.04 | 0.74 | 0.88 | 0.38 | -0.01 | 0.07 | 2.583 | 0.172 | 4.18 | 19.7 |
| 2.5 | 6.53 | 6.96 | 7.19 | 0.08 | 0.04 | -0.06 | 1.09 | 0.82 | 0.70 | 0.46 | 0.02 | 0.03 | 2.631 | 0.165 | 4.19 | 20.4 |
| 2.6 | 6.54 | 7.11 | 7.85 | -0.28 | 0.01 | -0.02 | 0.95 | 1.16 | 0.99 | 0.35 | 0.04 | -0.03 | 2.684 | 0.192 | 5.07 | 21.1 |
| 2.7 | 6.79 | 7.05 | 8.10 | -0.41 | -0.02 | 0.02 | 0.86 | 1.20 | 1.82 | 0.03 | 0.02 | -0.01 | 2.715 | 0.238 | 6.51 | 21.6 |
| 2.8 | 7.02 | 7.31 | 7.50 | -0.32 | -0.02 | 0.00 | 0.93 | 1.11 | 2.39 | -0.12 | 0.00 | 0.04 | 2.711 | 0.272 | 7.73 | 21.7 |
| 2.9 | 7.38 | 7.65 | 7.22 | -0.36 | -0.01 | -0.06 | 1.01 | 1.27 | 1.94 | -0.12 | -0.03 | 0.01 | 2.735 | 0.257 | 7.55 | 22.0 |
| 3.0 | 7.67 | 7.99 | 7.81 | -0.51 | 0.04 | -0.02 | 1.47 | 1.54 | 1.90 | -0.32 | -0.04 | -0.07 | 2.811 | 0.291 | 8.85 | 23.0 |
| 3.1 | 7.60 | 8.19 | 8.07 | -0.39 | 0.05 | 0.05 | 1.76 | 1.96 | 2.50 | -0.62 | 0.04 | -0.01 | 2.844 | 0.365 | 11.45 | 23.7 |
| 3.2 | 7.80 | 8.48 | 8.14 | -0.18 | -0.02 | -0.03 | 1.93 | 2.40 | 3.01 | -0.73 | 0.02 | 0.01 | 2.885 | 0.424 | 13.76 | 24.5 |
| 3.3 | 7.91 | 8.40 | 7.85 | 0.03 | -0.01 | -0.01 | 2.49 | 3.30 | 3.91 | -0.79 | 0.00 | -0.10 | 2.893 | 0.559 | 18.70 | 25.3 |
| 3.4 | 7.65 | 7.78 | 6.87 | 0.25 | 0.02 | 0.13 | 2.98 | 3.71 | 4.06 | -0.74 | -0.01 | -0.02 | 2.801 | 0.640 | 22.05 | 24.7 |
| 3.5 | 7.20 | 7.42 | 6.59 | 0.38 | 0.00 | 0.01 | 3.15 | 3.74 | 3.66 | -0.65 | 0.05 | 0.09 | 2.735 | 0.643 | 22.81 | 23.9 |
| 3.6 | 6.97 | 7.11 | 6.54 | 0.55 | -0.06 | -0.02 | 2.96 | 3.75 | 3.57 | -0.50 | 0.00 | -0.06 | 2.697 | 0.635 | 23.17 | 23.4 |
| 3.7 | 7.16 | 7.04 | 6.46 | 0.48 | -0.02 | 0.07 | 2.78 | 3.47 | 3.47 | -0.28 | -0.05 | 0.00 | 2.693 | 0.601 | 22.55 | 23.1 |
| 3.8 | 7.45 | 7.38 | 6.61 | 0.44 | 0.00 | 0.00 | 3.04 | 3.54 | 3.36 | -0.27 | -0.03 | -0.01 | 2.741 | 0.605 | 23.29 | 23.7 |
| 3.9 | 7.49 | 7.49 | 6.71 | 0.38 | 0.01 | 0.08 | 3.34 | 3.88 | 3.60 | -0.27 | -0.04 | -0.02 | 2.767 | 0.652 | 25.78 | 24.3 |
| 4.0 | 7.55 | 7.52 | 6.51 | 0.60 | 0.05 | 0.05 | 3.69 | 4.30 | 3.79 | -0.35 | -0.04 | 0.04 | 2.774 | 0.708 | 28.70 | 24.8 |
| 4.1 | 7.39 | 7.27 | 6.20 | 0.67 | 0.04 | 0.04 | 4.13 | 4.76 | 3.59 | 0.08 | 0.02 | 0.03 | 2.744 | 0.758 | 31.48 | 24.7 |
| 4.2 | 7.01 | 6.73 | 6.35 | 0.31 | 0.01 | 0.07 | 4.42 | 4.94 | 3.17 | 0.17 | -0.02 | 0.03 | 2.700 | 0.773 | 32.90 | 24.4 |
| 4.3 | 6.68 | 6.59 | 6.78 | 0.18 | 0.09 | 0.07 | 4.22 | 4.60 | 2.86 | 0.02 | 0.00 | 0.12 | 2.685 | 0.725 | 31.59 | 23.9 |
| 4.4 | 6.90 | 6.84 | 7.61 | 0.20 | 0.02 | -0.03 | 4.15 | 4.70 | 2.80 | -0.13 | 0.09 | 0.13 | 2.759 | 0.704 | 31.39 | 24.7 |
| 4.5 | 6.98 | 6.92 | 8.56 | 0.28 | -0.07 | -0.09 | 4.37 | 5.04 | 3.27 | -0.12 | 0.03 | 0.09 | 2.835 | 0.745 | 34.00 | 25.9 |
| 4.6 | 7.13 | 6.72 | 9.39 | 0.21 | -0.02 | -0.12 | 4.60 | 5.55 | 4.25 | -0.16 | -0.05 | 0.00 | 2.903 | 0.827 | 38.54 | 27.2 |
| 4.7 | 7.03 | 6.21 | 9.76 | 0.33 | 0.02 | -0.04 | 5.10 | 5.65 | 5.95 | -0.37 | -0.01 | -0.07 | 2.928 | 0.951 | 45.29 | 28.3 |
| 4.8 | 6.80 | 6.05 | 8.87 | 0.63 | 0.02 | 0.03 | 5.21 | 5.45 | 7.44 | -0.33 | -0.03 | -0.04 | 2.887 | 1.045 | 50.85 | 28.6 |
| 4.9 | 6.83 | 6.15 | 8.23 | 0.82 | 0.06 | 0.04 | 5.42 | 5.37 | 7.90 | -0.10 | 0.00 | 0.01 | 2.871 | 1.085 | 53.87 | 28.8 |
| 5.0 | 6.85 | 6.47 | 8.05 | 0.79 | 0.02 | 0.03 | 5.66 | 5.49 | 9.48 | 0.16 | 0.02 | 0.08 | 2.917 | 1.178 | 59.70 | 30.0 |
| 5.1 | 6.87 | 6.81 | 5.46 | 0.79 | 0.03 | -0.07 | 6.18 | 6.04 | 10.92 | 0.37 | 0.02 | 0.04 | 2.863 | 1.347 | 69.65 | 31.6 |
| 5.2 | 6.64 | 6.60 | 3.23 | 0.53 | 0.02 | -0.01 | 6.77 | 7.06 | 9.71 | 0.59 | 0.00 | 0.01 | 2.744 | 1.429 | 75.34 | 32.2 |
| 5.3 | 6.10 | 5.66 | 2.87 | 0.31 | 0.05 | -0.07 | 7.29 | 7.58 | 8.61 | 0.54 | 0.03 | 0.01 | 2.655 | 1.473 | 79.15 | 32.1 |
| 5.4 | 5.43 | 4.97 | 1.86 | 0.23 | 0.02 | 0.01 | 7.52 | 7.32 | 8.19 | 0.48 | 0.05 | -0.05 | 2.528 | 1.519 | 83.12 | 32.1 |
| 5.5 | 4.88 | 4.94 | 1.63 | 0.14 | 0.03 | 0.01 | 7.41 | 7.19 | 6.51 | 0.46 | 0.01 | 0.05 | 2.431 | 1.447 | 80.64 | 30.4 |
| 5.6 | 4.59 | 4.76 | 2.27 | 0.12 | 0.06 | -0.05 | 7.37 | 7.48 | 5.75 | 0.36 | 0.09 | 0.03 | 2.425 | 1.416 | 80.38 | 29.5 |
| 5.7 | 4.32 | 4.36 | 3.09 | 0.21 | -0.06 | -0.08 | 7.27 | 7.70 | 5.38 | 0.41 | 0.11 | -0.02 | 2.425 | 1.399 | 80.82 | 28.9 |
| 5.8 | 4.29 | 3.92 | 3.74 | 0.05 | -0.08 | -0.02 | 7.40 | 7.76 | 5.85 | 0.58 | 0.00 | -0.09 | 2.454 | 1.427 | 83.90 | 29.6 |
| 5.9 | 3.86 | 3.53 | 3.77 | -0.19 | -0.01 | 0.07 | 7.74 | 7.77 | 6.35 | 0.49 | -0.04 | -0.05 | 2.439 | 1.493 | 89.30 | 30.5 |
| 6.0 | 3.24 | 3.13 | 3.73 | -0.28 | 0.03 | 0.08 | 7.71 | 7.64 | 6.67 | 0.29 | 0.03 | 0.06 | 2.392 | 1.534 | 93.31 | 31.0 |
| 6.1 | 2.88 | 3.06 | 3.74 | -0.31 | -0.03 | -0.06 | 7.33 | 7.50 | 7.11 | 0.07 | 0.02 | 0.06 | 2.368 | 1.544 | 95.45 | 31.1 |
| 6.2 | 2.97 | 2.84 | 3.49 | -0.05 | 0.01 | -0.04 | 7.23 | 7.68 | 7.84 | -0.17 | 0.00 | -0.08 | 2.376 | 1.596 | 100.29 | 31.8 |
| 6.3 | 2.73 | 2.56 | 2.60 | 0.21 | 0.01 | 0.09 | 7.49 | 7.77 | 8.44 | -0.04 | 0.03 | -0.06 | 2.341 | 1.688 | 107.77 | 33.1 |
| 6.4 | 2.25 | 2.02 | 1.58 | 0.21 | 0.00 | 0.12 | 7.50 | 7.93 | 8.49 | 0.18 | 0.08 | 0.10 | 2.254 | 1.769 | 114.76 | 34.3 |
| 6.5 | 1.89 | 1.44 | 0.62 | 0.11 | -0.14 | -0.04 | 7.22 | 7.53 | 8.06 | 0.10 | 0.04 | 0.13 | 2.125 | 1.789 | 117.85 | 34.5 |
| 6.6 | 1.87 | 1.47 | 0.20 | 0.42 | -0.06 | -0.06 | 7.03 | 7.12 | 7.37 | 0.12 | -0.10 | 0.07 | 2.055 | 1.745 | 116.75 | 33.8 |
| 6.7 | 1.79 | 1.55 | 0.06 | 0.39 | 0.04 | -0.06 | 7.13 | 7.23 | 6.96 | 0.61 | -0.07 | 0.03 | 2.041 | 1.741 | 118.24 | 33.8 |
| 6.8 | 1.40 | 1.22 | -0.18 | -0.05 | 0.04 | -0.08 | 7.19 | 7.47 | 6.68 | 0.72 | -0.01 | 0.05 | 1.996 | 1.782 | 122.79 | 34.5 |
| 6.9 | 1.25 | 0.73 | -0.45 | -0.33 | 0.07 | -0.11 | 6.91 | 7.40 | 6.26 | 0.51 | -0.01 | -0.05 | 1.922 | 1.784 | 124.76 | 34.7 |
| 7.0 | 1.24 | 0.42 | -0.46 | -0.30 | 0.07 | 0.01 | 7.18 | 7.18 | 5.77 | 0.24 | 0.10 | -0.07 | 1.887 | 1.777 | 126.09 | 34.7 |
| 7.1 | 0.58 | 0.20 | -0.37 | -0.17 | -0.06 | 0.03 | 7.34 | 7.06 | 5.56 | 0.19 | 0.09 | 0.03 | 1.843 | 1.806 | 129.94 | 35.1 |
| 7.2 | 0.10 | -0.11 | -0.45 | -0.16 | -0.07 | -0.07 | 6.98 | 6.93 | 5.40 | 0.31 | 0.00 | 0.09 | 1.773 | 1.816 | 132.52 | 35.5 |
| 7.3 | -0.15 | -0.41 | -0.55 | -0.38 | 0.00 | -0.14 | 6.62 | 6.75 | 5.10 | 0.20 | -0.03 | -0.06 | 1.703 | 1.808 | 133.75 | 35.6 |
| 7.4 | -0.14 | -0.66 | -0.38 | -0.22 | 0.00 | -0.02 | 6.40 | 6.58 | 4.81 | -0.04 | 0.01 | -0.13 | 1.666 | 1.779 | 133.45 | 35.1 |
| 7.5 | -0.39 | -1.11 | -0.32 | -0.05 | 0.03 | 0.07 | 6.48 | 6.38 | 4.90 | 0.09 | 0.00 | -0.04 | 1.635 | 1.810 | 137.61 | 35.9 |
| 7.6 | -0.89 | -1.39 | -0.52 | -0.11 | 0.01 | 0.01 | 6.26 | 5.76 | 4.74 | 0.17 | 0.05 | 0.02 | 1.538 | 1.817 | 139.92 | 36.7 |
| 7.7 | -1.14 | -1.25 | -0.50 | -0.14 | 0.00 | -0.01 | 5.72 | 5.33 | 4.58 | 0.16 | 0.03 | -0.01 | 1.472 | 1.769 | 138.09 | 36.1 |
| 7.8 | -1.11 | -1.17 | -0.69 | -0.15 | -0.01 | 0.01 | 5.42 | 5.19 | 4.50 | 0.17 | 0.05 | -0.02 | 1.439 | 1.750 | 138.35 | 36.0 |
| 7.9 | -1.24 | -1.27 | -0.81 | -0.17 | -0.05 | 0.03 | 5.12 | 5.12 | 4.07 | 0.21 | 0.08 | 0.00 | 1.376 | 1.732 | 138.72 | 36.2 |
| 8.0 | -1.22 | -1.53 | -0.58 | -0.32 | -0.11 | 0.01 | 4.83 | 4.91 | 3.71 | 0.24 | 0.01 | 0.04 | 1.324 | 1.692 | 137.23 | 35.6 |
| 8.1 | -1.28 | -1.68 | -0.28 | -0.44 | -0.05 | -0.04 | 4.56 | 4.44 | 3.63 | 0.02 | -0.06 | 0.04 | 1.278 | 1.647 | 135.22 | 35.1 |
| 8.2 | -1.17 | -1.53 | -0.12 | -0.27 | -0.01 | -0.05 | 4.21 | 4.00 | 3.72 | -0.13 | -0.03 | 0.00 | 1.255 | 1.585 | 131.71 | 34.0 |
| 8.3 | -1.02 | -1.30 | -0.14 | -0.18 | 0.01 | -0.04 | 4.11 | 3.79 | 3.84 | -0.05 | -0.04 | 0.01 | 1.260 | 1.552 | 130.54 | 33.1 |
| 8.4 | -0.97 | -1.17 | -0.24 | -0.21 | 0.04 | -0.08 | 3.93 | 3.68 | 3.76 | -0.06 | 0.04 | -0.04 | 1.241 | 1.528 | 130.07 | 32.7 |
| 8.5 | -0.76 | -1.04 | -0.16 | -0.18 | -0.04 | -0.03 | 3.85 | 3.54 | 3.68 | -0.09 | 0.03 | -0.08 | 1.244 | 1.484 | 127.83 | 31.4 |
| 8.6 | -0.72 | -0.89 | -0.13 | -0.16 | 0.00 | 0.02 | 3.95 | 3.58 | 3.75 | -0.09 | 0.02 | -0.07 | 1.270 | 1.481 | 129.10 | 31.0 |
| 8.7 | -0.79 | -0.98 | -0.24 | -0.12 | -0.04 | 0.03 | 4.00 | 3.62 | 3.77 | -0.13 | 0.05 | -0.01 | 1.261 | 1.504 | 132.65 | 31.7 |
| 8.8 | -0.96 | -1.09 | -0.26 | -0.05 | -0.07 | -0.02 | 4.00 | 3.42 | 3.69 | -0.09 | 0.00 | 0.00 | 1.227 | 1.509 | 134.55 | 32.3 |
| 8.9 | -1.19 | -0.97 | -0.25 | -0.10 | -0.02 | -0.01 | 3.86 | 3.22 | 3.74 | -0.03 | -0.01 | -0.05 | 1.202 | 1.499 | 135.25 | 32.5 |
| 9.0 | -1.32 | -0.83 | -0.40 | -0.13 | -0.06 | 0.03 | 3.60 | 3.19 | 3.86 | -0.11 | 0.03 | -0.03 | 1.183 | 1.500 | 136.86 | 32.8 |
| 9.1 | -1.34 | -0.84 | -0.69 | -0.05 | -0.09 | 0.04 | 3.29 | 3.24 | 3.77 | -0.14 | -0.05 | -0.01 | 1.142 | 1.504 | 138.68 | 33.5 |
| 9.2 | -1.25 | -0.92 | -0.84 | 0.01 | -0.02 | 0.04 | 3.07 | 3.17 | 3.55 | -0.06 | -0.06 | 0.02 | 1.098 | 1.486 | 138.61 | 33.7 |
| 9.3 | -1.21 | -0.93 | -0.91 | -0.08 | -0.01 | 0.01 | 2.87 | 3.09 | 3.28 | -0.01 | -0.03 | 0.05 | 1.055 | 1.458 | 137.46 | 33.7 |
| 9.4 | -1.02 | -1.02 | -0.82 | -0.09 | -0.01 | -0.04 | 2.65 | 2.97 | 3.10 | -0.08 | -0.04 | 0.04 | 1.026 | 1.416 | 134.93 | 33.0 |
| 9.5 | -0.83 | -0.97 | -0.75 | -0.08 | 0.01 | -0.07 | 2.60 | 2.70 | 3.00 | -0.10 | -0.02 | -0.01 | 1.011 | 1.368 | 131.75 | 31.8 |
| 9.6 | -0.68 | -0.74 | -0.75 | -0.04 | -0.01 | -0.03 | 2.58 | 2.61 | 2.97 | -0.14 | 0.01 | -0.05 | 1.022 | 1.330 | 129.40 | 30.3 |
| 9.7 | -0.56 | -0.64 | -0.78 | 0.00 | -0.05 | -0.01 | 2.67 | 2.68 | 2.82 | -0.11 | 0.00 | -0.04 | 1.034 | 1.315 | 129.33 | 29.5 |
| 9.8 | -0.62 | -0.62 | -0.69 | 0.01 | -0.05 | 0.00 | 2.72 | 2.73 | 2.73 | -0.10 | -0.05 | -0.05 | 1.039 | 1.312 | 130.35 | 29.3 |
| 9.9 | -0.64 | -0.70 | -0.69 | 0.02 | -0.01 | 0.04 | 2.66 | 2.75 | 2.68 | -0.11 | -0.08 | -0.02 | 1.025 | 1.315 | 131.91 | 29.7 |
| 10.0 | -0.61 | -0.74 | -0.62 | 0.10 | 0.05 | 0.00 | 2.60 | 2.63 | 2.58 | -0.08 | -0.07 | 0.01 | 1.006 | 1.293 | 131.05 | 29.3 |
| 10.1 | -0.54 | -0.66 | -0.56 | 0.08 | 0.06 | -0.01 | 2.60 | 2.59 | 2.59 | 0.01 | -0.01 | -0.01 | 1.019 | 1.273 | 130.36 | 28.5 |
| 10.2 | -0.58 | -0.69 | -0.59 | 0.02 | 0.02 | -0.01 | 2.67 | 2.65 | 2.56 | 0.02 | 0.03 | -0.01 | 1.020 | 1.288 | 133.17 | 28.9 |
| 10.3 | -0.67 | -0.79 | -0.55 | -0.01 | -0.01 | -0.01 | 2.63 | 2.57 | 2.52 | -0.01 | 0.02 | -0.02 | 0.997 | 1.291 | 134.80 | 29.5 |
| 10.4 | -0.71 | -0.78 | -0.60 | 0.00 | -0.01 | -0.01 | 2.52 | 2.48 | 2.52 | -0.08 | 0.01 | -0.02 | 0.976 | 1.284 | 135.39 | 29.7 |
| 10.5 | -0.67 | -0.80 | -0.63 | 0.12 | -0.04 | -0.01 | 2.42 | 2.44 | 2.43 | -0.05 | 0.02 | -0.04 | 0.956 | 1.271 | 135.29 | 29.7 |
| 10.6 | -0.59 | -0.81 | -0.62 | 0.10 | -0.04 | 0.02 | 2.42 | 2.36 | 2.31 | 0.07 | -0.02 | -0.03 | 0.944 | 1.251 | 134.40 | 29.4 |
| 10.7 | -0.63 | -0.80 | -0.50 | 0.02 | -0.02 | 0.01 | 2.47 | 2.31 | 2.25 | 0.09 | -0.03 | -0.01 | 0.946 | 1.240 | 134.44 | 29.0 |
| 10.8 | -0.71 | -0.84 | -0.44 | 0.01 | -0.02 | -0.01 | 2.44 | 2.25 | 2.32 | 0.08 | -0.04 | -0.02 | 0.939 | 1.244 | 136.16 | 29.3 |
| 10.9 | -0.76 | -0.84 | -0.49 | -0.02 | 0.00 | 0.01 | 2.36 | 2.13 | 2.36 | 0.11 | -0.04 | -0.04 | 0.919 | 1.241 | 137.15 | 29.8 |
| 11.0 | -0.77 | -0.75 | -0.55 | -0.09 | -0.01 | 0.02 | 2.30 | 2.03 | 2.35 | 0.09 | -0.04 | -0.01 | 0.905 | 1.229 | 137.05 | 29.6 |
| 11.1 | -0.83 | -0.68 | -0.62 | -0.10 | 0.02 | -0.01 | 2.21 | 2.05 | 2.31 | 0.02 | -0.05 | -0.05 | 0.894 | 1.227 | 138.04 | 29.8 |
| 11.2 | -0.80 | -0.70 | -0.67 | -0.09 | 0.03 | 0.07 | 2.07 | 2.07 | 2.24 | 0.01 | -0.03 | -0.05 | 0.872 | 1.218 | 138.32 | 30.1 |
| 11.5 | -0.79 | -0.76 | -0.70 | -0.04 | -0.02 | -0.01 | 2.04 | 1.89 | 2.02 | -0.11 | -0.03 | 0.02 | 0.827 | 1.197 | 139.55 | 30.8 |
| 12.0 | -0.67 | -0.68 | -0.64 | 0.00 | 0.01 | 0.03 | 1.69 | 1.63 | 1.84 | -0.04 | -0.05 | 0.01 | 0.768 | 1.120 | 136.26 | 29.9 |
| 12.5 | -0.62 | -0.57 | -0.64 | -0.03 | 0.02 | 0.02 | 1.54 | 1.53 | 1.62 | 0.01 | 0.04 | 0.04 | 0.731 | 1.070 | 135.51 | 29.4 |
| 13.0 | -0.64 | -0.62 | -0.68 | 0.01 | 0.00 | 0.01 | 1.40 | 1.33 | 1.41 | 0.00 | 0.03 | -0.03 | 0.663 | 1.043 | 137.37 | 31.2 |
| 13.5 | -0.61 | -0.56 | -0.52 | 0.00 | 0.01 | -0.01 | 1.22 | 1.19 | 1.14 | 0.03 | 0.01 | 0.02 | 0.610 | 0.968 | 132.41 | 30.9 |
| 14.0 | -0.57 | -0.55 | -0.45 | -0.02 | 0.01 | 0.01 | 1.01 | 1.03 | 1.08 | 0.01 | 0.01 | 0.01 | 0.566 | 0.919 | 130.35 | 31.4 |
| 14.5 | -0.47 | -0.46 | -0.38 | -0.03 | 0.01 | 0.01 | 0.83 | 0.81 | 0.87 | 0.00 | 0.01 | 0.00 | 0.505 | 0.830 | 121.91 | 31.7 |
| 15.0 | -0.33 | -0.30 | -0.27 | -0.02 | 0.02 | 0.01 | 0.65 | 0.67 | 0.75 | -0.03 | 0.01 | 0.00 | 0.475 | 0.725 | 110.25 | 29.8 |
| 15.5 | -0.20 | -0.18 | -0.22 | -0.02 | -0.01 | -0.01 | 0.60 | 0.60 | 0.70 | -0.04 | 0.01 | 0.01 | 0.482 | 0.656 | 103.04 | 26.7 |
| 16.0 | -0.07 | -0.08 | -0.11 | 0.00 | -0.01 | 0.01 | 0.55 | 0.56 | 0.62 | -0.03 | 0.00 | 0.01 | 0.500 | 0.580 | 94.08 | 22.7 |
| 16.5 | -0.01 | -0.02 | -0.03 | 0.02 | 0.01 | 0.00 | 0.51 | 0.52 | 0.54 | -0.01 | 0.00 | 0.00 | 0.501 | 0.522 | 87.32 | 20.7 |
| 17.0 | 0.04 | 0.04 | 0.02 | 0.02 | 0.00 | 0.00 | 0.47 | 0.48 | 0.52 | -0.02 | 0.02 | 0.01 | 0.512 | 0.477 | 82.23 | 18.5 |
| 17.5 | 0.14 | 0.10 | 0.08 | 0.01 | 0.00 | 0.01 | 0.42 | 0.43 | 0.46 | 0.00 | 0.00 | 0.00 | 0.526 | 0.415 | 73.67 | 15.9 |
| 18.0 | 0.18 | 0.17 | 0.14 | -0.01 | 0.00 | 0.01 | 0.42 | 0.42 | 0.43 | 0.00 | 0.00 | 0.00 | 0.555 | 0.381 | 69.56 | 13.4 |
| 18.5 | 0.21 | 0.22 | 0.19 | 0.00 | 0.00 | 0.00 | 0.39 | 0.38 | 0.37 | 0.01 | 0.00 | 0.00 | 0.563 | 0.337 | 63.16 | 11.9 |
| 19.0 | 0.27 | 0.29 | 0.29 | -0.01 | 0.00 | 0.00 | 0.36 | 0.37 | 0.35 | -0.01 | 0.00 | 0.00 | 0.607 | 0.296 | 57.00 | 9.1 |
| 19.5 | 0.33 | 0.36 | 0.35 | -0.02 | 0.01 | 0.00 | 0.33 | 0.36 | 0.41 | -0.02 | 0.00 | 0.00 | 0.654 | 0.279 | 55.23 | 7.1 |
| 20.0 | 0.42 | 0.42 | 0.37 | 0.00 | -0.01 | 0.00 | 0.32 | 0.33 | 0.32 | -0.01 | 0.00 | 0.00 | 0.676 | 0.237 | 48.11 | 5.6 |
| 20.5 | 0.46 | 0.43 | 0.37 | 0.00 | 0.01 | 0.00 | 0.34 | 0.37 | 0.37 | -0.04 | 0.00 | 0.00 | 0.696 | 0.258 | 53.51 | 5.4 |
| 21.0 | 0.54 | 0.39 | 0.42 | 0.06 | 0.00 | 0.00 | 0.50 | 0.51 | 0.46 | -0.04 | 0.00 | 0.01 | 0.748 | 0.326 | 69.30 | 5.5 |
| 21.5 | 0.29 | 0.32 | 0.31 | 0.01 | -0.02 | -0.01 | 0.49 | 0.41 | 0.50 | 0.03 | 0.00 | 0.01 | 0.658 | 0.355 | 77.36 | 8.5 |
| 22.0 | 0.24 | 0.31 | 0.29 | -0.01 | 0.00 | 0.00 | 0.53 | 0.48 | 0.42 | 0.01 | 0.02 | -0.02 | 0.646 | 0.370 | 82.52 | 9.2 |
| 22.5 | 0.17 | 0.25 | 0.24 | 0.02 | 0.00 | -0.01 | 0.33 | 0.32 | 0.37 | -0.01 | 0.00 | 0.00 | 0.560 | 0.304 | 69.32 | 11.4 |
| 23.0 | 0.28 | 0.31 | 0.32 | 0.00 | 0.00 | 0.00 | 0.21 | 0.23 | 0.26 | 0.01 | 0.00 | 0.00 | 0.585 | 0.201 | 46.93 | 8.4 |
| 23.5 | 0.34 | 0.34 | 0.33 | -0.01 | 0.00 | 0.00 | 0.17 | 0.18 | 0.21 | 0.00 | 0.00 | 0.01 | 0.600 | 0.156 | 37.04 | 7.1 |

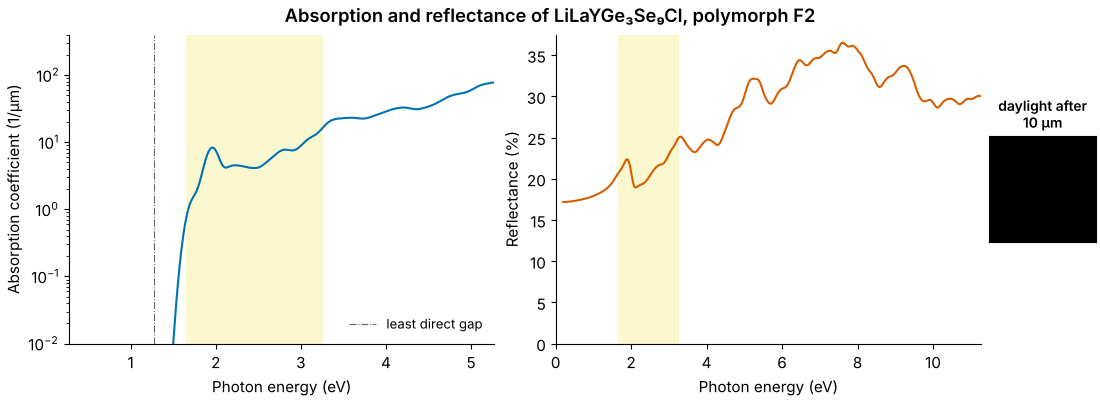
Ordering F2-4 (P1). The absorption coefficient of the mean permittivity (left), and the reflectance face on as a mean over polarisations, smoothed by 0.05 eV (middle), moved up by 0.52 eV to HSE06's gap. Yellow marks the visible range. The square is the colour of daylight after 10 µm of the crystal, with no loss to reflection.

Daylight that has passed 10 µm of the crystal has the CIELAB coordinates L* 0, a* 0, b* 0, which is black. With no shift it has L* 0, a* 0, b* 0, which is black. Daylight and the eye are the CIE's standards, D65 and the observer of 1931.

These are the most prominent peaks of the mean ε₂ between bands below 11 eV, after smoothing by 0.1 eV. The shares are those of the transitions within 0.25 eV of each, by the shells on which they start and end.

| Energy (eV) | ε₂ | Largest shares |
| --- | --- | --- |
| 1.96 | 1.56 | Se p → Se p 34%, Se p → Ge s 27% and Se p → Se s 9% |
| 5.26 | 7.76 | Se p → Se p 17%, Se p → La f 15% and Se p → Y d 12% |
| 6.36 | 7.82 | Se p → Y d 16%, Se p → Se p 15% and Se p → La d 12% |

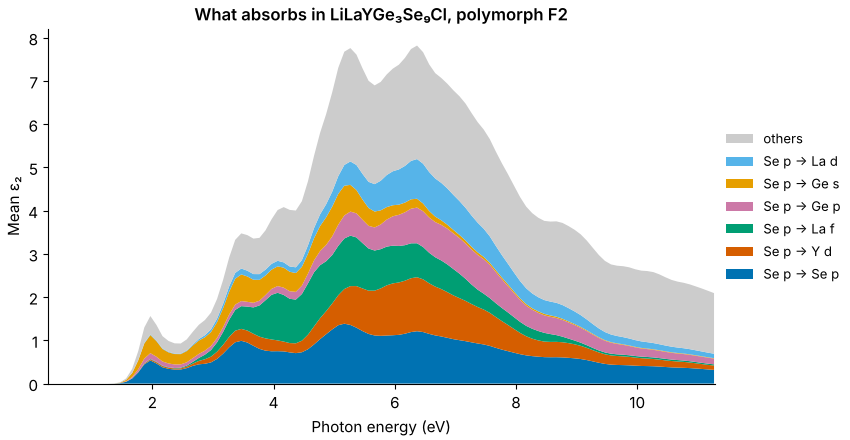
Ordering F2-4 (P1). The mean ε₂, moved up by 0.52 eV to HSE06's gap, smoothed by 0.1 eV and split by the shells on which its transitions start and end. The shares are those at the coarser mesh's points, by the states' weights in the atoms' spheres.

#### Energy loss and films

A fast electron loses energy in proportion to −Im(1/ε), which peaks at a plasmon, where ε₁ passes through zero. A peak at which ε₁ stays far from zero comes from transitions between bands, and the main plasmon can lie above the range shown. Local fields, which are left out, move such peaks, and transitions above 30 eV count here only by their static part.

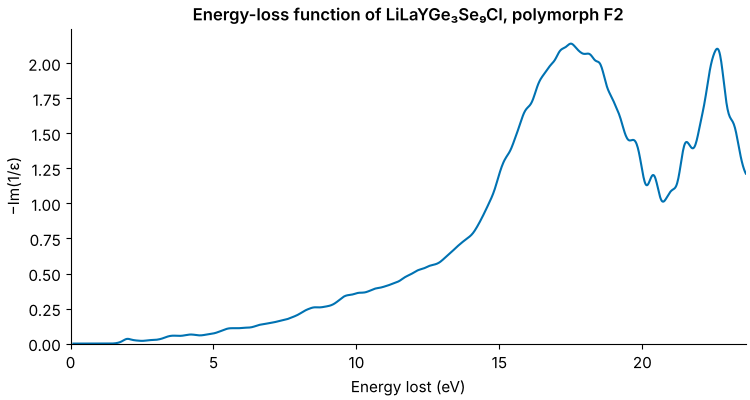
Ordering F2-4 (P1). The loss function of the mean permittivity, as fast electrons would see it at small angles, moved up by 0.52 eV to HSE06's gap, smoothed by 0.1 eV.

| Peak (eV) | −Im(1/ε) | ε₁ there | ε₂ there |
| --- | --- | --- | --- |
| 17.50 | 2.14 | 0.10 | 0.44 |
| 22.62 | 2.10 | 0.22 | 0.31 |

A free-standing film of thickness d passes the share |(1 − r²) e^(iδ) / (1 − r² e^(2iδ))|² of the light, with r = (√ε − 1)/(√ε + 1) and δ = 2π √ε d/λ. The table gives it in %, for the mean permittivity.

| Wavelength (nm) | 50 nm | 200 nm | 1000 nm |
| --- | --- | --- | --- |
| 193 | 0.2 | 0.0 | 0.0 |
| 248 | 2.9 | 0.0 | 0.0 |
| 355 | 21.0 | 0.6 | 0.0 |
| 405 | 33.3 | 7.4 | 0.0 |
| 486 | 37.8 | 26.4 | 0.7 |
| 589 | 41.1 | 27.7 | 1.0 |
| 656 | 33.3 | 17.8 | 0.2 |
| 1064 | 67.0 | 96.0 | 56.7 |
| 1550 | 81.0 | 53.4 | 81.1 |
| 2500 | 91.6 | 52.8 | 96.6 |

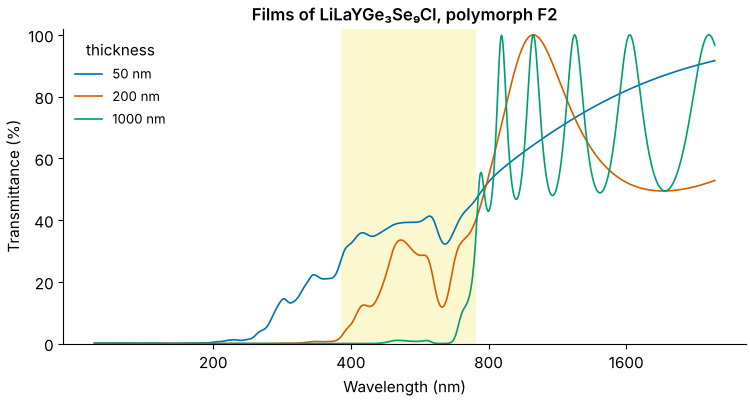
Ordering F2-4 (P1). The transmittance of free-standing films of fine grains, with their interference fringes, moved up by 0.52 eV to HSE06's gap. Yellow marks the visible range.

#### Refractive index

Under the gap the principal indices are the roots of the tensor's eigenvalues, and the birefringence is the greatest less the least. The lattice's part, which lowers the index in the infrared, is left out.

| Wavelength (nm) | Least | Middle | Greatest | Mean | Birefringence |
| --- | --- | --- | --- | --- | --- |
| 1064 | 2.425 | 2.492 | 2.559 | 2.492 | 0.135 |
| 1550 | 2.390 | 2.447 | 2.501 | 2.446 | 0.111 |
| 2500 | 2.374 | 2.426 | 2.475 | 2.425 | 0.101 |
| 5000 | 2.366 | 2.417 | 2.464 | 2.416 | 0.098 |

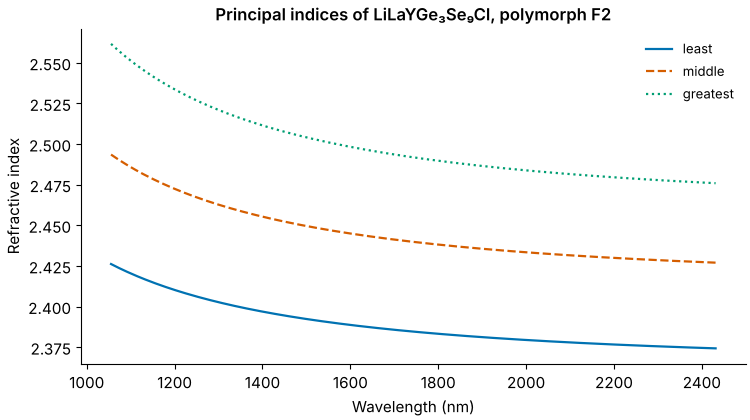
Ordering F2-4 (P1). The three principal refractive indices where the crystal doesn't absorb by direct transitions, moved up by 0.52 eV to HSE06's gap. The lattice's part is left out.

Up to 0.96 eV the mean permittivity fits Sellmeier's form n² = 4.0906 + 1.7326 λ²/(λ² − 0.20643), with λ in µm, and misses by 5.9e-05 as a root mean square. From it come the group index, n − λ dn/dλ, and the dispersion of the group velocity, λ³/(2πc²) d²n/dλ². The lattice's part, which turns the dispersion negative in the infrared, is left out.

| Wavelength (nm) | Index | Group index | Dispersion (fs²/mm) |
| --- | --- | --- | --- |
| 1550 | 2.447 | 2.519 | 669 |
| 2500 | 2.425 | 2.451 | 349 |

#### Excitons

The gap is indirect, so this is the exciton between the two band edges, and not the one that light makes directly. The band structure's run gave the edges' curvatures along x, y and z, as inverse masses in units of the free electron's: 0.220, 0.094, 2.814 for holes and 1.827, 2.929, 7.454 for electrons. Their means are 1.043 and 4.070, so the reduced mass is μ = 1/(1.043 + 4.070) = 0.196. With the electronic permittivity ε = 5.82, the hydrogen model binds an exciton by 13.606 eV × μ/ε² = 78 meV, at a radius of 0.529 Å × ε/μ = 15.8 Å. The model leaves out the masses' anisotropy, and the lattice's own screening, which would lower the binding. kT at 300 K is 25.9 meV.

#### As a solar absorber

A film of thickness d with a mirror behind it absorbs the share 1 − exp(−2αd) of each energy in the standard spectrum AM1.5G (ASTM G173, 1000 W/m²), which gives its short-circuit current J. Its dark current is taken as the emission of a perfect absorber with its gap of 1.2572 eV, without spin–orbit coupling, at 300 K: J₀ = 2πq (kT)³ (x² + 2x + 2) exp(−x)/(h³c²) = 5.11e-16 mA/cm², with q the electron's charge and x the gap over kT. So a weak edge lowers the current, and isn't allowed to raise the open-circuit voltage, V = kT ln(J/J₀ + 1)/q. The efficiency is the greatest power on the diode's curve, J × V × the fill factor, over the sunlight's. All the sunlight above the gap would give 37.2 mA/cm² and 33.0%, which is Shockley and Queisser's limit. Defects, reflection and transport are left out.

| Thickness (nm) | J (mA/cm²) | Share of the light above the gap (%) | V (V) | Fill factor | Efficiency (%) |
| --- | --- | --- | --- | --- | --- |
| 50 | 9.42 | 25 | 0.968 | 0.879 | 8.0 |
| 100 | 14.47 | 39 | 0.979 | 0.880 | 12.5 |
| 200 | 19.43 | 52 | 0.987 | 0.881 | 16.9 |
| 500 | 23.53 | 63 | 0.992 | 0.881 | 20.6 |
| 1000 | 25.11 | 67 | 0.994 | 0.882 | 22.0 |
| 2000 | 26.19 | 70 | 0.995 | 0.882 | 23.0 |
| 5000 | 27.28 | 73 | 0.996 | 0.882 | 23.9 |

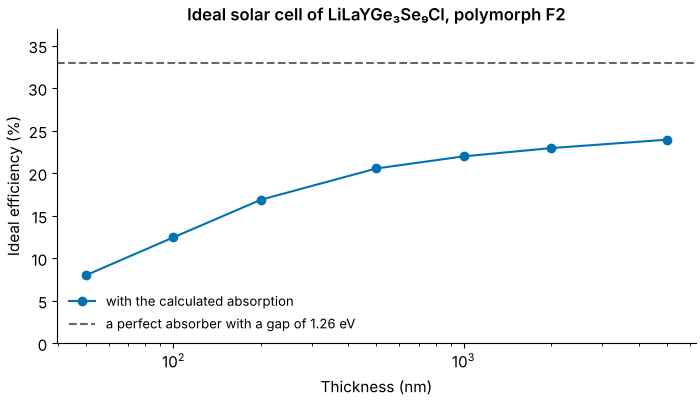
Ordering F2-4 (P1). An ideal solar cell's efficiency against the film's thickness, with two passes of the light and a perfect absorber's dark current.

#### Error bars

Each value was found again from the coarser mesh's spectrum, and with the gap raised by its own error bar. Its error bar is the root of the sum of the two changes' squares. That covers the sampling of the Brillouin zone alone. The last column has each value with r²SCAN+rVV10's own gap, and so shows how much it hangs on the functional. Neither covers excitons, local fields or the lattice's motion.

|  | Finer mesh | Coarser mesh | Gap raised by its error bar | ± | With no shift |
| --- | --- | --- | --- | --- | --- |
| Mean electronic permittivity after the shift | 5.823 | 7.626 | 5.816 | 1.803 | 6.382 |
| Least principal permittivity | 5.588 | 6.017 | 5.581 | 0.429 | 6.074 |
| Greatest principal permittivity | 6.053 | 8.927 | 6.045 | 2.875 | 6.686 |
| Mean index at 1550 nm | 2.4462 | 2.9192 | 2.4444 | 0.4730 | – |
| Birefringence at 1550 nm without local fields | 0.1106 | 0.7605 | 0.1102 | 0.6499 | – |
| Energy at which absorption first reaches 1 per µm (eV) | 1.676 | 1.275 | 1.684 | 0.401 | 1.209 |
| Absorption 0.5 eV above the least direct gap (1/µm) | 1.87 | 14.47 | 1.88 | 12.59 | 1.29 |
| Absorption 1 eV above the least direct gap (1/µm) | 4.48 | 3.68 | 4.50 | 0.80 | 3.40 |
| Ideal solar efficiency of a 500 nm film (%) | 20.56 | 32.26 | 20.54 | 11.70 | 16.77 |
| Ideal solar efficiency of a 2 µm film (%) | 22.96 | 32.36 | 22.92 | 9.40 | 18.72 |
| Solar limit of a perfect absorber with the same gap (%) | 32.98 | 32.98 | 32.95 | 0.03 | 24.78 |
| Reflectance at 589 nm (%) | 18.64 | 12.77 | 18.58 | 5.87 | 21.76 |

The error bar of HSE06's gaps is the 0.0080 eV between its two meshes, and covers the mesh alone.

### Ordering F2-1 (P1)

#### Set-up

The cell has 64 atoms, and these vectors in Å, which fix the axes x, y and z and all fractional coordinates: a₁ = (12.1510, 0.0313, 0.0037); a₂ = (5.7512, 10.7169, 0.0041); a₃ = (0.0956, -0.0229, 15.3419). The ground state is that of r²SCAN+rVV10 in VASP, at 600 eV on a 2×2×1 mesh, with 512 valence electrons.

```
       N       E                     dE             d eps       ncg     rms          rms(c)
DAV:   1    -0.976724863111E+03   -0.97672E+03   -0.14390E+01  4035   0.170E+01    0.414E+00
DAV:   2    -0.976598032199E+03    0.12683E+00   -0.18401E+00  5010   0.826E+00    0.412E+00
DAV:   3    -0.976583488071E+03    0.14544E-01   -0.27797E-01  4800   0.198E+00    0.299E+00
DAV:   4    -0.976568132639E+03    0.15355E-01   -0.95000E-02  4980   0.154E+00    0.158E+00
DAV:   5    -0.976569635342E+03   -0.15027E-02   -0.43966E-02  4935   0.734E-01    0.415E-01
DAV:   6    -0.976570719448E+03   -0.10841E-02   -0.84438E-03  5040   0.435E-01    0.359E-01
DAV:   7    -0.976571068969E+03   -0.34952E-03   -0.15862E-03  4980   0.168E-01    0.304E-01
DAV:   8    -0.976571743761E+03   -0.67479E-03   -0.70121E-04  4920   0.129E-01    0.101E-01
DAV:   9    -0.976572159727E+03   -0.41597E-03   -0.19983E-04  3660   0.497E-02    0.188E-02
DAV:  10    -0.976572405324E+03   -0.24560E-03   -0.47915E-05  2445   0.383E-02    0.108E-02
DAV:  11    -0.976572934235E+03   -0.52891E-03   -0.24930E-04  2730   0.410E-02    0.961E-03
DAV:  12    -0.976573061856E+03   -0.12762E-03   -0.51891E-05  2475   0.394E-02    0.386E-03
DAV:  13    -0.976573243838E+03   -0.18198E-03   -0.15461E-04  2850   0.325E-02    0.357E-03
DAV:  14    -0.976573265963E+03   -0.22125E-04   -0.16798E-05  2145   0.321E-02    0.212E-03
DAV:  15    -0.976573278003E+03   -0.12040E-04   -0.21263E-05  2220   0.247E-02
   1 F= -.97657328E+03 E0= -.97657328E+03  d E =-.715380E-21
```

Its density was then held while many empty bands were found on other meshes. ε₂ is the sum of the squared dipoles of all the vertical transitions at each energy, broadened by Gaussians of 0.1 eV, since tetrahedra need too much memory in so large a cell. This treats electrons and holes as independent, so it has no excitons, no local fields and no transitions that need a phonon. These are the optical run's main settings.

```
ENCUT = 600
NBANDS = 795
ISMEAR = 0
SIGMA = 0.1
METAGGA = R2SCAN
LUSE_VDW = True
BPARAM = 11.95
CPARAM = 0.0093
ICHARG = 11
LOPTICS = True
OMEGAMAX = 120
NEDOS = 12001
CSHIFT = 1e-06
```

#### Convergence

Both meshes are moved off Γ by half a step, along each axis that has more than one point. A point that lies right on a light band's edge gives that edge too much weight, and here the edge is at Γ.

On the 1×1×1 mesh VASP's real part begins with the static tensor:

```
  frequency dependent      REAL DIELECTRIC FUNCTION (independent particle, no local field effects) density-density
     E(ev)        X           Y           Z
    0.000000    7.269655    9.081336   11.521574
```

On the 2×2×2 mesh VASP's real part begins with the static tensor:

```
  frequency dependent      REAL DIELECTRIC FUNCTION (independent particle, no local field effects) density-density
     E(ev)        X           Y           Z
    0.000000    6.283407    6.520936    6.391387
```

| Mesh | Distinct points | Bands | Complete to (eV) | Least direct gap (eV) | ε₁(0) along x | Along y | Along z | Mean |
| --- | --- | --- | --- | --- | --- | --- | --- | --- |
| 1×1×1 | 1 | 840 | 23.18 | 0.704 | 7.264 | 9.068 | 11.498 | 9.277 |
| 2×2×2 | 4 | 840 | 23.12 | 1.148 | 6.282 | 6.519 | 6.390 | 6.397 |

A run is complete up to its top band's lowest level, measured from the valence top. VASP rounds the number of bands up to suit its processors, so two meshes can have unlike numbers. The finer mesh is the one used from here on. As a check, the static limit was also summed directly from the dipoles at the mesh's points, as ε = 1 + (8π e²/V) Σ w r²/ΔE, where r² is the squared dipole as a mean over x, y and z, with e² = 14.400 eV Å, V = 1995.09 Å³ and w each point's weight with its spins. That gives 6.396, against 6.399 from VASP. Up to 21 eV, where both runs are complete, this sum is 9.212 on the coarser mesh and 6.340 on the finer. The table shows how this sum and the oscillator strengths build up with the transitions' energy.

| Up to (eV) | ε₁(0) so far | Electrons' worth of strength |
| --- | --- | --- |
| 2 | 1.389 | 1.35 |
| 3 | 1.890 | 6.27 |
| 4 | 2.589 | 18.62 |
| 5 | 3.533 | 46.74 |
| 6 | 4.379 | 83.87 |
| 7 | 5.040 | 123.91 |
| 8 | 5.427 | 155.08 |
| 9 | 5.687 | 182.00 |
| 10 | 5.862 | 204.83 |
| 12 | 6.093 | 244.63 |
| 14 | 6.212 | 273.13 |
| 16 | 6.267 | 290.89 |
| 18 | 6.301 | 304.84 |
| 20 | 6.326 | 317.76 |
| 22 | 6.353 | 335.16 |
| 24 | 6.364 | 343.42 |
| 26 | 6.370 | 348.93 |
| 28 | 6.382 | 361.24 |
| 30 | 6.388 | 368.88 |
| all | 6.396 | 385.67 |

A complete set of bands would give about the cell's 512 electrons, so 126 are missing, all in transitions above 23.12 eV. One electron's strength at the energy ΔE adds (4π e² ħ²/mV)/ΔE² = 0.69 eV²/ΔE² to the static permittivity. So the permittivity here is too low, by at most 126 × 0.69/23.12² = 0.16, and by less as far as those transitions lie higher.

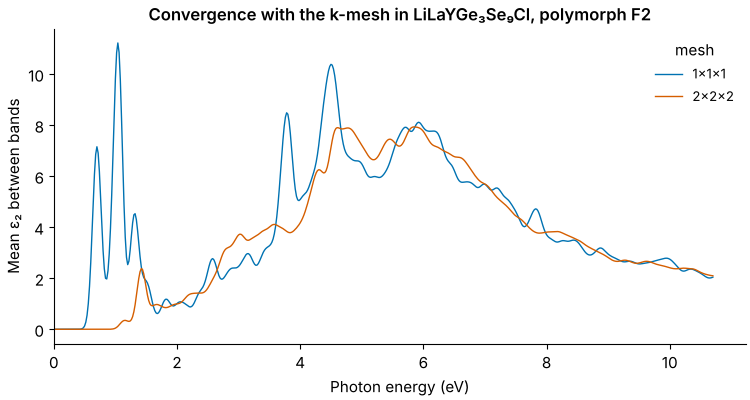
Ordering F2-1 (P1). The mean ε₂ of transitions between bands on each k-mesh, as calculated, with no shift and no further smoothing.

#### The gap

The band edges were sought on the finer mesh and in a further run at the held density, at Γ and at the band edges' own points. These are VASP's levels in eV round the gap, where the edges and the least direct gap lie.

```
 k-point     2 :       0.5000    0.0000    0.0000
  band No.  band energies     occupation
    255       0.8777      2.00000
    256       1.0652      2.00000
    257       2.1550      0.00000
    258       2.3202      0.00000
 k-point     3 :       0.0000    0.0000    0.0000
  band No.  band energies     occupation
    255       0.9107      2.00000
    256       1.0501      2.00000
    257       1.7539      0.00000
    258       2.4243      0.00000
```

So r²SCAN+rVV10 has the valence top at (0.5, 0, 0) and the conduction bottom at Γ, and its gap is 1.7539 − 1.0652 = 0.689 eV. The least direct gap is 0.704 eV, at Γ.

A semilocal functional tends to make gaps too narrow, so the levels were calculated again in the hybrid HSE06. A gap needs fewer k-points than a spectrum does. It was run at 500 eV on a 2×2×1 mesh, with the band edges' own points added at no weight where the mesh lacks them. r²SCAN was run first with the same settings and no rVV10, to give the starting orbitals and a gap to compare with.

```
 k-point     2 :       0.5000    0.0000    0.0000
  band No.  band energies     occupation
    255       0.8908      2.00000
    256       1.0763      2.00000
    257       2.1824      0.00000
    258       2.3459      0.00000
 k-point     1 :       0.0000    0.0000    0.0000
  band No.  band energies     occupation
    255       0.9234      2.00000
    256       1.0611      2.00000
    257       1.7840      0.00000
    258       2.4502      0.00000
```

Its gap is 1.7840 − 1.0763 = 0.708 eV, and its least direct gap among these few points 0.723 eV. The hybrid then took these settings and cycles.

```
ENCUT = 500
NBANDS = 304
GGA = PE
LHFCALC = True
HFSCREEN = 0.20787
PRECFOCK = Fast
```

```
       N       E                     dE             d eps       ncg     rms          rms(c)
DAV:   1    -0.367558308159E+03   -0.36756E+03   -0.11243E+01  4064   0.197E+01    0.378E+00
DAV:   2    -0.367742266279E+03   -0.18396E+00   -0.14742E+00  4832   0.707E+00    0.293E+00
DAV:   3    -0.367733567713E+03    0.86986E-02   -0.10242E-01  4016   0.108E+00    0.242E+00
DAV:   4    -0.367726412553E+03    0.71552E-02   -0.39639E-02  4592   0.889E-01    0.192E+00
DAV:   5    -0.367721975585E+03    0.44370E-02   -0.42505E-03  2352   0.321E-01    0.142E+00
DAV:   6    -0.367720162865E+03    0.18127E-02   -0.87113E-03  2768   0.432E-01    0.115E+00
DAV:   7    -0.367719222138E+03    0.94073E-03   -0.10236E-03  1792   0.339E-01    0.868E-01
DAV:   8    -0.367718683814E+03    0.53832E-03   -0.11590E-03  1792   0.415E-01
   1 F= -.36771868E+03 E0= -.36771868E+03  d E =-.457560E-14
```

These are its levels at every point that was run.

```
 k-point     1 :       0.0000    0.0000    0.0000
  band No.  band energies     occupation
    255       0.6163      2.00000
    256       0.7710      2.00000
    257       1.9816      0.00000
    258       2.6916      0.00000
 k-point     2 :       0.5000    0.0000    0.0000
  band No.  band energies     occupation
    255       0.5792      2.00000
    256       0.7804      2.00000
    257       2.3934      0.00000
    258       2.5737      0.00000
 k-point     3 :       0.0000    0.5000    0.0000
  band No.  band energies     occupation
    255       0.6388      2.00000
    256       0.7684      2.00000
    257       2.4211      0.00000
    258       2.5331      0.00000
 k-point     4 :       0.5000    0.5000    0.0000
  band No.  band energies     occupation
    255       0.6138      2.00000
    256       0.7555      2.00000
    257       2.1733      0.00000
    258       2.4211      0.00000
```

The valence top lies at (0.5, 0, 0) and the conduction bottom at Γ, so the gap is 1.9816 − 0.7804 = 1.201 eV. Among these points the least direct gap is 1.211 eV, at Γ. At the same settings the hybrid thus changes the gap by +0.494 eV. Those settings, with no rVV10, a lower cutoff and fewer points, take the gap from r²SCAN+rVV10's 0.689 to 0.708 eV, which no error bar here covers. Against the gap of the spectrum's own bands, HSE06's lies 1.2012 − 0.6887 = 0.5125 eV higher. Moving all their empty levels up by that puts their least direct gap at 0.704 + 0.512 = 1.22 eV.

For an error bar both were run again on a 1×1×1 mesh. First r²SCAN, then HSE06:

```
 k-point     2 :       0.5000    0.0000    0.0000
  band No.  band energies     occupation
    255       0.8950      2.00000
    256       1.0802      2.00000
    257       2.1825      0.00000
    258       2.3478      0.00000
 k-point     1 :       0.0000    0.0000    0.0000
  band No.  band energies     occupation
    255       0.9277      2.00000
    256       1.0647      2.00000
    257       1.7853      0.00000
    258       2.4488      0.00000
```

```
 k-point     2 :       0.5000    0.0000    0.0000
  band No.  band energies     occupation
    255       0.5846      2.00000
    256       0.7861      2.00000
    257       2.3976      0.00000
    258       2.5779      0.00000
 k-point     1 :       0.0000    0.0000    0.0000
  band No.  band energies     occupation
    255       0.6200      2.00000
    256       0.7755      2.00000
    257       1.9950      0.00000
    258       2.6982      0.00000
```

Here the gaps are 1.7853 − 1.0802 = 0.705 eV and 1.9950 − 0.7861 = 1.209 eV, so the hybrid's change is +0.504 eV. HSE06's gaps on the two meshes differ by |1.2012 − 1.2089| = 0.0077 eV.

Heavy atoms' orbitals make up part of the band edges, so r²SCAN was also run with spinors and spin–orbit coupling, self-consistently on a 1×1×1 mesh with the band edges' own points added. Without the coupling it gave edges that are already printed above. These are the edges with it, where each level holds one electron.

```
 k-point     2 :       0.5000    0.0000    0.0000
  band No.  band energies     occupation
    509       0.9045      1.00000
    510       0.9046      1.00000
    511       1.0997      1.00000
    512       1.0997      1.00000
    513       2.1844      0.00000
    514       2.1845      0.00000
    515       2.3499      0.00000
    516       2.3500      0.00000
 k-point     1 :       0.0000    0.0000    0.0000
  band No.  band energies     occupation
    509       0.9373      1.00000
    510       0.9374      1.00000
    511       1.0973      1.00000
    512       1.0973      1.00000
    513       1.7882      0.00000
    514       1.7883      0.00000
    515       2.4486      0.00000
    516       2.4487      0.00000
```

The gap goes from 1.7853 − 1.0802 = 0.705 eV to 1.7882 − 1.0997 = 0.689 eV, a change of -0.017 eV. Added to HSE06's gap, that gives 1.18 eV. The spectrum below leaves the coupling out.

#### Which transitions are allowed

A transition's oscillator strength along an axis is f = ΔE |r|² / (ħ²/2m), with r the dipole between its two states, read from VASP's file WAVEDER. It is added up over degenerate levels, for one spin. ħ²/2m is 3.810 eV Å². Here and below, physical constants are CODATA's. V1 is the highest filled band and C1 the lowest empty one. Here a transition counts as allowed if f reaches 0.05 along some axis, as forbidden if it stays under 0.001, and as weak in between. These are the lowest at the points of the further run, among those from at most the 11 highest filled bands to at most the 7 lowest empty ones, with r²SCAN+rVV10's own energies.

At (-0.25, -0.25, 0.25):

| ΔE (eV) | From | To | r² along x, y, z (Å²) | f along x | f along y | f along z | Kind |
| --- | --- | --- | --- | --- | --- | --- | --- |
| 1.148 | V1 (Se p 91%) | C1 (Se p 41% and Ge s 29%) | 0.0674, 0.1713, 0.4152 | 0.0203 | 0.0516 | 0.1251 | allowed |
| 1.243 | V2 (Se p 91%) | C1 (Se p 41% and Ge s 29%) | 0.0250, 0.0035, 0.0710 | 0.0082 | 0.0011 | 0.0232 | weak |
| 1.319 | V3 (Se p 92%) | C1 (Se p 41% and Ge s 29%) | 0.0304, 0.0359, 0.0689 | 0.0105 | 0.0124 | 0.0238 | weak |
| 1.428 | V4 (Se p 89%) | C1 (Se p 41% and Ge s 29%) | 0.7380, 3.0162, 0.0776 | 0.2766 | 1.1305 | 0.0291 | allowed |
| 1.478 | V5 (Se p 87%) | C1 (Se p 41% and Ge s 29%) | 0.1127, 0.1221, 0.1129 | 0.0437 | 0.0474 | 0.0438 | weak |
| 1.544 | V1 (Se p 91%) | C2 (Se p 42% and Ge s 30%) | 0.0031, 0.0122, 0.0733 | 0.0013 | 0.0049 | 0.0297 | weak |
| 1.589 | V6 (Se p 88%) | C1 (Se p 41% and Ge s 29%) | 0.0822, 0.0508, 0.0374 | 0.0343 | 0.0212 | 0.0156 | weak |
| 1.595 | V1 (Se p 91%) | C3 (Se p 44% and Ge s 31%) | 0.0022, 0.0146, 0.0415 | 0.0009 | 0.0061 | 0.0174 | weak |
| 1.630 | V7 (Se p 89%) | C1 (Se p 41% and Ge s 29%) | 0.1410, 0.1903, 0.1399 | 0.0603 | 0.0814 | 0.0598 | allowed |
| 1.639 | V2 (Se p 91%) | C2 (Se p 42% and Ge s 30%) | 0.0011, 0.0115, 0.0665 | 0.0005 | 0.0050 | 0.0286 | weak |
| 1.691 | V2 (Se p 91%) | C3 (Se p 44% and Ge s 31%) | 0.0018, 0.0124, 0.0971 | 0.0008 | 0.0055 | 0.0431 | weak |
| 1.715 | V3 (Se p 92%) | C2 (Se p 42% and Ge s 30%) | 0.0040, 0.0021, 0.0395 | 0.0018 | 0.0009 | 0.0178 | weak |

At (0.5, 0, 0):

| ΔE (eV) | From | To | r² along x, y, z (Å²) | f along x | f along y | f along z | Kind |
| --- | --- | --- | --- | --- | --- | --- | --- |
| 1.090 | V1 (Se p 92%) | C1 (Se p 40%, Ge s 26% and Ge p 13%) | 0.0000, 0.0000, 1.1495 | 0.0000 | 0.0000 | 0.3288 | allowed |
| 1.255 | V1 (Se p 92%) | C2 (Se p 39%, Ge s 27% and Ge p 12%) | 0.0001, 0.0011, 0.0001 | 0.0001 | 0.0004 | 0.0000 | forbidden |
| 1.277 | V2 (Se p 92%) | C1 (Se p 40%, Ge s 26% and Ge p 13%) | 0.0005, 0.0019, 0.0515 | 0.0002 | 0.0006 | 0.0173 | weak |
| 1.380 | V1 (Se p 92%) | C3 (Se p 40%, Ge s 27% and Ge p 12%) | 0.0001, 0.0009, 0.1900 | 0.0000 | 0.0003 | 0.0688 | allowed |
| 1.391 | V3 (Se p 91%) | C1 (Se p 40%, Ge s 26% and Ge p 13%) | 0.0017, 0.0051, 0.0635 | 0.0006 | 0.0019 | 0.0232 | weak |
| 1.432 | V4 (Se p 88%) | C1 (Se p 40%, Ge s 26% and Ge p 13%) | 0.0009, 0.0002, 0.2177 | 0.0003 | 0.0001 | 0.0818 | allowed |
| 1.442 | V2 (Se p 92%) | C2 (Se p 39%, Ge s 27% and Ge p 12%) | 0.0000, 0.0023, 0.1970 | 0.0000 | 0.0009 | 0.0746 | allowed |
| 1.556 | V3 (Se p 91%) | C2 (Se p 39%, Ge s 27% and Ge p 12%) | 0.0009, 0.0000, 0.0535 | 0.0004 | 0.0000 | 0.0219 | weak |
| 1.567 | V2 (Se p 92%) | C3 (Se p 40%, Ge s 27% and Ge p 12%) | 0.0001, 0.0013, 0.2212 | 0.0000 | 0.0005 | 0.0910 | allowed |
| 1.597 | V4 (Se p 88%) | C2 (Se p 39%, Ge s 27% and Ge p 12%) | 0.0001, 0.0007, 0.1765 | 0.0000 | 0.0003 | 0.0740 | allowed |
| 1.601 | V5 (Se p 89%) | C1 (Se p 40%, Ge s 26% and Ge p 13%) | 0.4386, 0.3540, 0.0001 | 0.1843 | 0.1487 | 0.0000 | allowed |
| 1.681 | V3 (Se p 91%) | C3 (Se p 40%, Ge s 27% and Ge p 12%) | 0.0004, 0.0004, 0.0072 | 0.0002 | 0.0002 | 0.0032 | weak |

At Γ:

| ΔE (eV) | From | To | r² along x, y, z (Å²) | f along x | f along y | f along z | Kind |
| --- | --- | --- | --- | --- | --- | --- | --- |
| 0.704 | V1 (Se p 92%) | C1 (Se p 38%, Ge s 31% and Se s 12%) | 0.0005, 0.0035, 6.6304 | 0.0001 | 0.0006 | 1.2248 | allowed |
| 0.843 | V2 (Se p 91%) | C1 (Se p 38%, Ge s 31% and Se s 12%) | 0.0067, 0.0099, 0.2389 | 0.0015 | 0.0022 | 0.0529 | allowed |
| 0.945 | V3 (Se p 91%) | C1 (Se p 38%, Ge s 31% and Se s 12%) | 0.0397, 0.2112, 1.1363 | 0.0099 | 0.0524 | 0.2818 | allowed |
| 1.040 | V4 (Se p 90%) | C1 (Se p 38%, Ge s 31% and Se s 12%) | 0.9005, 7.5435, 0.1744 | 0.2459 | 2.0599 | 0.0476 | allowed |
| 1.079 | V5 (Se p 88%) | C1 (Se p 38%, Ge s 31% and Se s 12%) | 0.1371, 0.8212, 0.6066 | 0.0388 | 0.2326 | 0.1718 | allowed |
| 1.300 | V6 (Se p 87%) | C1 (Se p 38%, Ge s 31% and Se s 12%) | 3.2254, 0.0196, 0.0007 | 1.1010 | 0.0067 | 0.0002 | allowed |
| 1.348 | V7 (Se p 90%) | C1 (Se p 38%, Ge s 31% and Se s 12%) | 0.0594, 0.8017, 0.0010 | 0.0210 | 0.2836 | 0.0003 | allowed |
| 1.374 | V1 (Se p 92%) | C2 (Se p 40% and Ge s 30%) | 0.0001, 0.0013, 0.1727 | 0.0000 | 0.0005 | 0.0623 | allowed |
| 1.397 | V1 (Se p 92%) | C3 (Se p 43% and Ge s 32%) | 0.0048, 0.0000, 0.0753 | 0.0018 | 0.0000 | 0.0276 | weak |
| 1.413 | V8 (Se p 87%) | C1 (Se p 38%, Ge s 31% and Se s 12%) | 0.0982, 0.0421, 0.0054 | 0.0364 | 0.0156 | 0.0020 | weak |
| 1.441 | V9 (Se p 87%) | C1 (Se p 38%, Ge s 31% and Se s 12%) | 0.0011, 0.0000, 0.0007 | 0.0004 | 0.0000 | 0.0003 | forbidden |
| 1.471 | V10 (Se p 87%) | C1 (Se p 38%, Ge s 31% and Se s 12%) | 0.1850, 0.0782, 0.0001 | 0.0714 | 0.0302 | 0.0000 | allowed |

The lowest transition, at Γ, goes from Se p 92% to Se p 38%, Ge s 31% and Se s 12%. It is allowed, with f = 1.225 along z.

#### The spectrum

These are rows of VASP's imaginary part, every 0.1 eV and then every 0.5, on the 2×2×2 mesh, from just under the gap, before any shift.

```
  frequency dependent IMAGINARY DIELECTRIC FUNCTION (independent particle, no local field effects) density-density
     E(ev)      X         Y         Z
    0.500000    0.000000    0.000000    0.000000
    0.600000    0.000000    0.000000    0.000000
    0.700000    0.000000    0.000000    0.000000
    0.800000    0.000001    0.000001    0.000003
    0.900000    0.000235    0.000479    0.001278
    1.000000    0.012521    0.025191    0.067216
    1.100000    0.098215    0.186256    0.489881
    1.200000    0.176636    0.269669    0.570832
    1.300000    0.397141    1.217992    0.389888
    1.400000    1.192270    4.760023    0.711382
    1.500000    1.045847    3.132601    0.813014
    1.600000    0.724999    0.958267    1.115789
    1.700000    0.754855    0.825309    1.287384
    1.800000    0.929885    0.645528    1.009153
    1.900000    1.293864    0.633589    0.842728
    2.000000    1.342758    0.782706    0.806603
    2.100000    1.143804    0.830635    1.378071
    2.200000    1.021206    0.939804    2.182711
    2.300000    1.112329    1.040489    2.092421
    2.400000    1.212278    1.207843    1.851358
    2.500000    1.240491    1.588808    1.978627
    2.600000    1.317673    2.172902    2.702410
    2.700000    1.752256    3.183496    3.044838
    2.800000    2.354335    3.695935    3.394612
    2.900000    2.593520    3.672329    3.762881
    3.000000    3.123181    3.884950    4.034566
    3.100000    3.377920    3.316392    4.016891
    3.200000    3.433234    3.223719    3.977783
    3.300000    3.634394    3.629675    3.746708
    3.400000    3.792650    4.075937    3.682195
    3.500000    4.238696    4.350331    3.472549
    3.600000    4.648054    4.519097    3.150393
    3.700000    4.666414    4.451138    2.822907
    3.800000    4.512837    4.261184    2.664607
    3.900000    4.475095    4.259199    2.824598
    4.000000    4.727727    4.520170    3.223179
    4.100000    5.024812    5.088115    4.132438
    4.200000    5.215760    5.739519    6.025122
    4.300000    5.239247    5.625552    7.886993
    4.400000    5.224076    5.550869    7.773013
    4.500000    5.666903    5.653486    9.974603
    4.600000    6.361990    6.001557   11.341100
    4.700000    7.371656    6.479882    9.839722
    4.800000    8.199126    6.990767    8.467695
    4.900000    7.961159    7.149386    7.631459
    5.000000    8.065255    7.176541    6.411497
    5.100000    7.929519    6.915748    5.624574
    5.200000    7.627538    6.724898    5.563341
    5.300000    7.868170    6.967560    5.941755
    5.400000    8.125925    7.531243    6.423320
    5.500000    7.806175    7.542019    6.808820
    5.600000    7.502880    7.085847    6.966368
    5.700000    7.622517    7.024488    7.682662
    5.800000    7.901194    7.382513    8.392932
    5.900000    7.991937    7.373370    8.417671
    6.000000    7.799752    7.231819    8.251453
    6.100000    7.736323    6.981151    7.379064
    6.200000    8.040377    6.777334    6.693026
    6.300000    7.979815    6.711452    6.388171
    6.400000    7.820010    6.684885    6.192328
    6.500000    7.388152    6.895103    6.045781
    6.600000    7.104278    7.220670    5.862612
    6.700000    7.127443    6.995785    5.392338
    6.800000    7.011403    6.584852    4.883407
    6.900000    6.659546    6.250963    4.653461
    7.000000    6.466591    5.855404    4.749134
    7.100000    6.106737    5.593726    4.662441
    7.200000    5.600822    5.344730    4.519067
    7.300000    5.297208    5.071699    4.441605
    7.400000    5.191851    4.857234    4.040184
    7.500000    4.858057    4.728322    3.740599
    7.600000    4.334860    4.703003    3.803293
    7.700000    3.916154    4.391346    3.788412
    7.800000    3.805831    4.054885    3.589957
    7.900000    3.619506    4.060482    3.626759
    8.000000    3.580674    4.069218    3.798510
    8.100000    3.622750    3.962512    3.890494
    8.200000    3.484500    4.116460    3.867726
    8.300000    3.286367    3.955771    3.937411
    8.400000    3.194805    3.556751    4.127103
    8.500000    3.143083    3.433935    3.940936
    8.600000    3.162081    3.340274    3.551740
    8.700000    3.103496    3.093231    3.406055
    8.800000    3.048625    2.942773    3.259086
    8.900000    2.829482    2.898134    3.135167
    9.000000    2.599689    2.803255    2.998551
    9.100000    2.484689    2.728524    2.821664
    9.200000    2.525904    2.781141    2.738333
    9.300000    2.584232    2.766232    2.742416
    9.400000    2.611254    2.636181    2.597640
    9.500000    2.640397    2.582162    2.582169
    9.600000    2.610313    2.651338    2.721082
    9.700000    2.564274    2.632005    2.659089
    9.800000    2.517368    2.551451    2.529601
    9.900000    2.494385    2.528990    2.439068
   10.000000    2.463002    2.462723    2.324555
   10.100000    2.451456    2.382088    2.278334
   10.200000    2.432425    2.350263    2.375105
   10.300000    2.419294    2.284705    2.445435
   10.400000    2.323938    2.260751    2.468938
   10.500000    2.160510    2.161858    2.365115
   10.600000    2.077119    2.103600    2.254968
   10.700000    2.023410    2.083992    2.198975
   11.000000    1.813396    2.076666    1.932164
   11.500000    1.651158    1.759177    1.761949
   12.000000    1.556848    1.564352    1.640188
   12.500000    1.391262    1.410163    1.386288
   13.000000    1.204170    1.191132    1.165761
   13.500000    0.990716    0.970810    1.048356
   14.000000    0.807760    0.834407    0.870974
   14.500000    0.658624    0.666894    0.763379
   15.000000    0.561416    0.630524    0.698521
   15.500000    0.535473    0.581379    0.618539
   16.000000    0.506467    0.525361    0.539632
   16.500000    0.464690    0.473058    0.496735
   17.000000    0.426336    0.426368    0.455877
   17.500000    0.409678    0.425665    0.435587
   18.000000    0.399768    0.392055    0.366777
   18.500000    0.358668    0.379953    0.368804
   19.000000    0.343656    0.344990    0.450858
   19.500000    0.371167    0.369540    0.403776
   20.000000    0.372050    0.398185    0.354727
   20.500000    0.477686    0.507428    0.426098
   21.000000    0.448045    0.464441    0.479126
   21.500000    0.499771    0.556721    0.414067
   22.000000    0.301115    0.309370    0.388388
   22.500000    0.232355    0.208662    0.259202
   23.000000    0.174113    0.175414    0.202590
```

Every transition under 30 eV was moved up by the 0.512 eV that brings the gap to HSE06's, with its dipole kept, and ε₁ was found again. That takes the mean static permittivity from 6.40 to 5.84, with principal values from 5.60 to 6.08.

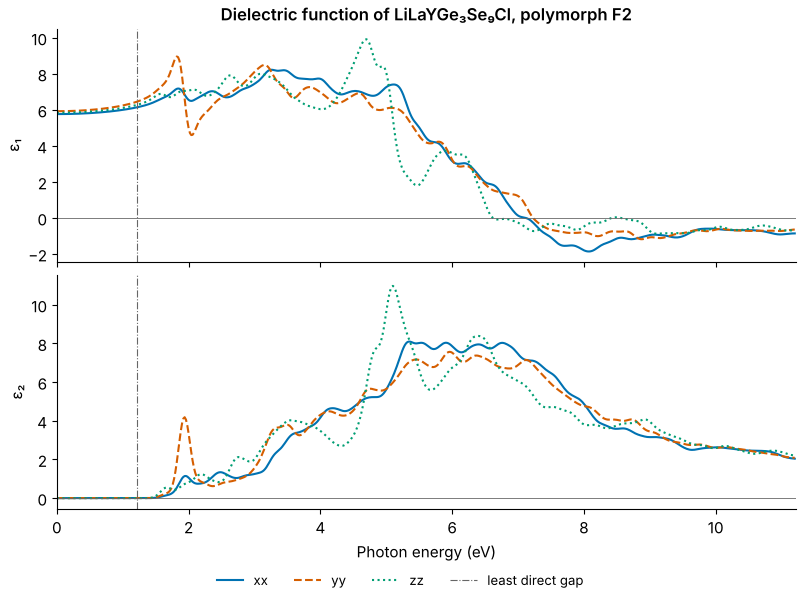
Ordering F2-1 (P1). The real (top) and imaginary (bottom) diagonal parts of the dielectric tensor from independent transitions in r²SCAN+rVV10, moved up by 0.51 eV to HSE06's gap, smoothed by 0.05 eV.

The table gives the tensor that results, in the axes above, each value as a mean over 0.02 eV. The complex index is n + ik = √ε, the absorption coefficient is α = 4πk/λ, and the reflectance face on is |(√ε − 1)/(√ε + 1)|². In the table n, k and α are those of the mean of the tensor's diagonal, and R is the mean over its three principal polarisations.

| Energy (eV) | ε₁ xx | ε₁ yy | ε₁ zz | ε₁ xy | ε₁ xz | ε₁ yz | ε₂ xx | ε₂ yy | ε₂ zz | ε₂ xy | ε₂ xz | ε₂ yz | n | k | α (1/µm) | R (%) |
| --- | --- | --- | --- | --- | --- | --- | --- | --- | --- | --- | --- | --- | --- | --- | --- | --- |
| 0.0 | 5.76 | 5.92 | 5.83 | -0.22 | 0.00 | 0.00 | 0.00 | 0.00 | 0.00 | 0.00 | 0.00 | 0.00 | 2.417 | 0.000 | 0.00 | 17.2 |
| 0.3 | 5.78 | 5.95 | 5.86 | -0.23 | 0.00 | 0.00 | 0.00 | 0.00 | 0.00 | 0.00 | 0.00 | 0.00 | 2.421 | 0.000 | 0.00 | 17.2 |
| 0.4 | 5.80 | 5.97 | 5.87 | -0.23 | 0.00 | 0.00 | 0.00 | 0.00 | 0.00 | 0.00 | 0.00 | 0.00 | 2.425 | 0.000 | 0.00 | 17.3 |
| 0.5 | 5.82 | 5.99 | 5.89 | -0.24 | 0.00 | 0.00 | 0.00 | 0.00 | 0.00 | 0.00 | 0.00 | 0.00 | 2.429 | 0.000 | 0.00 | 17.4 |
| 0.6 | 5.84 | 6.02 | 5.92 | -0.24 | 0.00 | 0.00 | 0.00 | 0.00 | 0.00 | 0.00 | 0.00 | 0.00 | 2.435 | 0.000 | 0.00 | 17.4 |
| 0.7 | 5.87 | 6.06 | 5.96 | -0.25 | 0.00 | 0.00 | 0.00 | 0.00 | 0.00 | 0.00 | 0.00 | 0.00 | 2.442 | 0.000 | 0.00 | 17.5 |
| 0.8 | 5.91 | 6.11 | 6.00 | -0.26 | 0.00 | 0.00 | 0.00 | 0.00 | 0.00 | 0.00 | 0.00 | 0.00 | 2.451 | 0.000 | 0.00 | 17.7 |
| 0.9 | 5.95 | 6.17 | 6.05 | -0.27 | 0.00 | 0.00 | 0.00 | 0.00 | 0.00 | 0.00 | 0.00 | 0.00 | 2.461 | 0.000 | 0.00 | 17.8 |
| 1.0 | 6.00 | 6.24 | 6.10 | -0.28 | 0.00 | 0.00 | 0.00 | 0.00 | 0.00 | 0.00 | 0.00 | 0.00 | 2.473 | 0.000 | 0.00 | 18.0 |
| 1.1 | 6.06 | 6.32 | 6.17 | -0.30 | 0.00 | 0.00 | 0.00 | 0.00 | 0.00 | 0.00 | 0.00 | 0.00 | 2.487 | 0.000 | 0.00 | 18.2 |
| 1.2 | 6.12 | 6.43 | 6.26 | -0.32 | 0.00 | 0.00 | 0.00 | 0.00 | 0.00 | 0.00 | 0.00 | 0.00 | 2.504 | 0.000 | 0.00 | 18.4 |
| 1.3 | 6.21 | 6.56 | 6.36 | -0.35 | 0.00 | 0.00 | 0.00 | 0.00 | 0.00 | 0.00 | 0.00 | 0.00 | 2.525 | 0.000 | 0.00 | 18.7 |
| 1.4 | 6.31 | 6.74 | 6.51 | -0.39 | 0.00 | 0.01 | 0.00 | 0.00 | 0.00 | 0.00 | 0.00 | 0.00 | 2.554 | 0.000 | 0.00 | 19.1 |
| 1.5 | 6.46 | 7.01 | 6.77 | -0.43 | 0.01 | 0.02 | 0.01 | 0.02 | 0.06 | 0.01 | 0.00 | 0.00 | 2.597 | 0.006 | 0.09 | 19.7 |
| 1.6 | 6.64 | 7.34 | 6.95 | -0.55 | 0.00 | 0.03 | 0.09 | 0.18 | 0.46 | 0.07 | 0.01 | 0.03 | 2.642 | 0.046 | 0.75 | 20.3 |
| 1.7 | 6.80 | 7.76 | 6.63 | -0.88 | -0.01 | -0.01 | 0.16 | 0.26 | 0.57 | 0.03 | -0.01 | 0.08 | 2.658 | 0.062 | 1.07 | 20.5 |
| 1.8 | 7.16 | 9.10 | 6.85 | -1.41 | 0.03 | -0.13 | 0.35 | 0.99 | 0.36 | -0.42 | -0.01 | 0.06 | 2.778 | 0.102 | 1.86 | 21.9 |
| 1.9 | 7.17 | 8.39 | 7.08 | -1.01 | 0.00 | -0.10 | 1.13 | 4.48 | 0.68 | -1.94 | 0.06 | -0.14 | 2.773 | 0.377 | 7.27 | 23.2 |
| 2.0 | 6.41 | 4.31 | 7.04 | 0.82 | -0.06 | 0.07 | 1.10 | 3.51 | 0.80 | -1.52 | -0.01 | -0.05 | 2.461 | 0.366 | 7.43 | 20.5 |
| 2.1 | 6.59 | 4.89 | 7.17 | 0.69 | -0.02 | 0.00 | 0.71 | 1.02 | 1.06 | -0.57 | -0.07 | 0.01 | 2.501 | 0.186 | 3.96 | 18.6 |
| 2.2 | 6.77 | 5.66 | 6.87 | 0.74 | 0.07 | -0.03 | 0.75 | 0.84 | 1.30 | -0.31 | -0.05 | -0.02 | 2.544 | 0.190 | 4.23 | 19.2 |
| 2.3 | 7.01 | 5.96 | 6.73 | 0.56 | 0.07 | 0.00 | 0.89 | 0.66 | 1.03 | 0.16 | 0.02 | -0.05 | 2.568 | 0.167 | 3.90 | 19.4 |
| 2.4 | 7.05 | 6.42 | 6.96 | 0.25 | 0.04 | 0.05 | 1.24 | 0.60 | 0.86 | 0.33 | 0.06 | -0.07 | 2.615 | 0.172 | 4.19 | 20.2 |
| 2.5 | 6.75 | 6.69 | 7.40 | -0.13 | -0.03 | 0.10 | 1.38 | 0.79 | 0.80 | 0.38 | 0.06 | 0.01 | 2.642 | 0.188 | 4.75 | 20.6 |
| 2.6 | 6.67 | 6.85 | 7.98 | -0.39 | -0.05 | 0.03 | 1.17 | 0.84 | 1.28 | 0.13 | 0.00 | 0.10 | 2.685 | 0.204 | 5.38 | 21.1 |
| 2.7 | 6.84 | 7.10 | 7.79 | -0.39 | 0.01 | -0.07 | 1.02 | 0.91 | 2.10 | -0.10 | -0.03 | 0.05 | 2.703 | 0.249 | 6.80 | 21.5 |
| 2.8 | 7.13 | 7.36 | 7.29 | -0.34 | 0.01 | -0.06 | 1.09 | 1.03 | 2.12 | -0.20 | 0.04 | -0.03 | 2.707 | 0.261 | 7.40 | 21.6 |
| 2.9 | 7.22 | 7.72 | 7.33 | -0.31 | -0.07 | 0.00 | 1.21 | 1.17 | 1.88 | -0.20 | 0.00 | -0.06 | 2.737 | 0.259 | 7.62 | 22.0 |
| 3.0 | 7.45 | 8.11 | 7.81 | -0.40 | 0.00 | 0.05 | 1.24 | 1.55 | 1.92 | -0.26 | -0.07 | -0.01 | 2.805 | 0.280 | 8.50 | 22.9 |
| 3.1 | 7.69 | 8.45 | 8.06 | -0.42 | 0.04 | 0.01 | 1.31 | 2.08 | 2.59 | -0.43 | 0.02 | 0.02 | 2.862 | 0.348 | 10.94 | 23.9 |
| 3.2 | 8.23 | 8.52 | 7.87 | -0.37 | -0.07 | 0.00 | 1.65 | 3.05 | 3.01 | -0.66 | -0.01 | -0.01 | 2.899 | 0.444 | 14.39 | 24.8 |
| 3.3 | 8.19 | 7.76 | 7.73 | 0.01 | 0.02 | 0.04 | 2.32 | 3.69 | 3.39 | -0.80 | -0.11 | 0.00 | 2.862 | 0.547 | 18.30 | 24.9 |
| 3.4 | 8.18 | 7.37 | 7.48 | 0.15 | 0.10 | 0.01 | 2.53 | 3.63 | 3.73 | -0.41 | -0.03 | 0.06 | 2.831 | 0.582 | 20.06 | 24.7 |
| 3.5 | 8.20 | 7.00 | 7.11 | -0.13 | 0.05 | -0.06 | 3.07 | 3.90 | 4.03 | -0.52 | 0.04 | 0.01 | 2.804 | 0.653 | 23.17 | 24.8 |
| 3.6 | 7.82 | 6.53 | 6.65 | 0.15 | 0.03 | 0.01 | 3.38 | 3.44 | 4.00 | -0.69 | 0.01 | -0.03 | 2.727 | 0.661 | 24.13 | 23.9 |
| 3.7 | 7.73 | 7.01 | 6.46 | 0.25 | -0.01 | 0.01 | 3.41 | 3.18 | 3.96 | -0.50 | 0.09 | 0.02 | 2.735 | 0.643 | 24.11 | 23.9 |
| 3.8 | 7.71 | 7.28 | 6.21 | 0.21 | -0.09 | 0.00 | 3.61 | 3.57 | 3.80 | -0.52 | -0.09 | 0.06 | 2.741 | 0.668 | 25.72 | 24.1 |
| 3.9 | 7.68 | 7.23 | 6.13 | 0.40 | 0.10 | -0.12 | 3.78 | 4.03 | 3.72 | -0.59 | -0.06 | 0.03 | 2.739 | 0.701 | 27.72 | 24.4 |
| 4.0 | 7.79 | 6.97 | 6.02 | 0.60 | 0.04 | -0.08 | 4.14 | 4.32 | 3.48 | -0.36 | 0.00 | -0.09 | 2.731 | 0.729 | 29.55 | 24.4 |
| 4.1 | 7.41 | 6.69 | 6.06 | 0.55 | 0.09 | -0.04 | 4.63 | 4.51 | 3.18 | -0.04 | -0.02 | -0.09 | 2.702 | 0.760 | 31.58 | 24.3 |
| 4.2 | 7.04 | 6.37 | 6.40 | 0.22 | 0.09 | 0.03 | 4.67 | 4.46 | 2.85 | 0.11 | 0.05 | -0.14 | 2.676 | 0.746 | 31.74 | 23.9 |
| 4.3 | 6.81 | 6.37 | 6.93 | 0.02 | 0.05 | 0.12 | 4.55 | 4.26 | 2.67 | -0.14 | 0.07 | -0.07 | 2.685 | 0.713 | 31.06 | 23.9 |
| 4.4 | 6.93 | 6.58 | 7.73 | 0.12 | 0.02 | 0.09 | 4.47 | 4.27 | 2.79 | -0.29 | 0.07 | 0.06 | 2.751 | 0.699 | 31.16 | 24.6 |
| 4.5 | 7.06 | 6.82 | 8.49 | 0.16 | 0.01 | -0.02 | 4.69 | 4.50 | 3.18 | -0.34 | 0.07 | 0.04 | 2.826 | 0.730 | 33.28 | 25.7 |
| 4.6 | 7.03 | 6.99 | 9.45 | 0.27 | -0.02 | -0.01 | 4.99 | 5.01 | 4.00 | -0.45 | 0.08 | -0.03 | 2.909 | 0.802 | 37.38 | 27.1 |
| 4.7 | 6.86 | 6.57 | 10.16 | 0.58 | -0.04 | 0.04 | 5.19 | 5.68 | 5.76 | -0.48 | 0.04 | -0.01 | 2.957 | 0.938 | 44.67 | 28.6 |
| 4.8 | 6.75 | 6.06 | 9.00 | 0.81 | -0.01 | 0.03 | 5.23 | 5.63 | 7.82 | -0.10 | 0.03 | 0.01 | 2.902 | 1.073 | 52.21 | 29.0 |
| 4.9 | 6.89 | 5.95 | 8.18 | 0.61 | -0.03 | 0.01 | 5.21 | 5.55 | 7.64 | 0.29 | 0.04 | 0.02 | 2.857 | 1.073 | 53.30 | 28.5 |
| 5.0 | 7.31 | 6.09 | 8.58 | 0.20 | -0.03 | -0.03 | 5.58 | 5.61 | 9.66 | 0.30 | 0.01 | -0.01 | 2.951 | 1.177 | 59.64 | 30.2 |
| 5.1 | 7.42 | 6.11 | 5.40 | 0.12 | -0.02 | 0.06 | 6.26 | 5.97 | 11.41 | -0.01 | 0.04 | -0.07 | 2.864 | 1.376 | 71.12 | 31.9 |
| 5.2 | 7.35 | 6.04 | 3.02 | 0.36 | -0.05 | 0.08 | 7.21 | 6.40 | 9.95 | -0.11 | 0.02 | 0.04 | 2.742 | 1.432 | 75.46 | 32.4 |
| 5.3 | 6.42 | 5.66 | 2.37 | 0.54 | -0.08 | 0.02 | 8.16 | 6.93 | 8.57 | 0.12 | -0.02 | 0.04 | 2.651 | 1.487 | 79.89 | 32.4 |
| 5.4 | 5.41 | 5.09 | 1.94 | 0.37 | 0.04 | 0.01 | 8.01 | 7.15 | 7.79 | 0.43 | -0.10 | 0.05 | 2.535 | 1.510 | 82.63 | 31.9 |
| 5.5 | 5.08 | 4.52 | 1.74 | 0.02 | 0.10 | -0.05 | 8.04 | 7.19 | 6.55 | 0.42 | 0.05 | 0.03 | 2.446 | 1.484 | 82.74 | 30.9 |
| 5.6 | 4.41 | 4.16 | 2.35 | -0.11 | -0.02 | -0.03 | 7.99 | 6.92 | 5.69 | 0.11 | 0.10 | -0.04 | 2.389 | 1.438 | 81.59 | 29.5 |
| 5.7 | 4.20 | 4.12 | 3.15 | 0.16 | -0.06 | 0.05 | 7.65 | 6.74 | 5.55 | -0.01 | 0.06 | -0.03 | 2.397 | 1.386 | 80.10 | 28.7 |
| 5.8 | 4.19 | 4.29 | 3.62 | 0.20 | -0.12 | 0.01 | 7.82 | 6.91 | 5.88 | 0.32 | -0.02 | 0.05 | 2.450 | 1.402 | 82.45 | 29.2 |
| 5.9 | 3.68 | 4.00 | 3.78 | -0.23 | -0.01 | -0.04 | 8.11 | 7.50 | 6.36 | 0.36 | -0.13 | -0.01 | 2.457 | 1.490 | 89.11 | 30.6 |
| 6.0 | 3.10 | 3.17 | 3.59 | -0.37 | 0.12 | 0.01 | 7.87 | 7.60 | 6.79 | -0.05 | -0.02 | -0.04 | 2.388 | 1.554 | 94.52 | 31.3 |
| 6.1 | 2.97 | 2.80 | 3.49 | -0.15 | 0.01 | 0.05 | 7.53 | 7.12 | 6.93 | -0.30 | 0.08 | -0.01 | 2.336 | 1.540 | 95.19 | 30.8 |
| 6.2 | 3.09 | 2.92 | 3.53 | 0.08 | -0.01 | 0.01 | 7.58 | 7.00 | 7.57 | -0.28 | -0.02 | 0.07 | 2.368 | 1.559 | 97.97 | 31.2 |
| 6.3 | 2.81 | 2.76 | 2.74 | 0.16 | 0.08 | -0.06 | 7.88 | 7.35 | 8.34 | -0.23 | 0.06 | 0.00 | 2.356 | 1.667 | 106.47 | 32.9 |
| 6.4 | 2.39 | 2.23 | 1.76 | 0.25 | -0.06 | 0.00 | 7.99 | 7.38 | 8.40 | -0.21 | 0.13 | -0.05 | 2.273 | 1.743 | 113.05 | 33.9 |
| 6.5 | 1.93 | 1.87 | 0.81 | 0.36 | -0.09 | 0.04 | 7.83 | 7.24 | 8.30 | -0.15 | 0.01 | -0.02 | 2.177 | 1.789 | 117.88 | 34.5 |
| 6.6 | 1.89 | 1.55 | -0.04 | 0.48 | -0.05 | 0.03 | 7.69 | 7.03 | 7.51 | 0.04 | -0.04 | 0.03 | 2.077 | 1.784 | 119.32 | 34.6 |
| 6.7 | 1.65 | 1.46 | -0.10 | 0.33 | 0.04 | -0.03 | 8.01 | 6.78 | 6.74 | 0.30 | -0.01 | 0.00 | 2.031 | 1.767 | 119.99 | 34.3 |
| 6.8 | 1.00 | 1.37 | -0.03 | 0.07 | -0.02 | 0.03 | 8.03 | 6.73 | 6.41 | 0.25 | 0.08 | -0.06 | 1.985 | 1.778 | 122.52 | 34.3 |
| 6.9 | 0.52 | 1.32 | -0.12 | 0.05 | -0.10 | 0.05 | 7.85 | 6.69 | 6.25 | 0.09 | -0.02 | -0.01 | 1.940 | 1.786 | 124.87 | 34.5 |
| 7.0 | 0.07 | 1.26 | -0.25 | 0.11 | 0.05 | 0.08 | 7.45 | 6.86 | 6.04 | 0.08 | -0.05 | 0.00 | 1.891 | 1.793 | 127.23 | 34.8 |
| 7.1 | 0.03 | 0.84 | -0.48 | 0.11 | 0.01 | 0.07 | 7.13 | 7.20 | 5.88 | 0.10 | 0.11 | 0.09 | 1.853 | 1.817 | 130.78 | 35.4 |
| 7.2 | -0.13 | 0.09 | -0.74 | 0.09 | -0.13 | -0.03 | 7.14 | 7.04 | 5.47 | 0.13 | 0.03 | 0.10 | 1.775 | 1.846 | 134.70 | 36.2 |
| 7.3 | -0.55 | -0.26 | -0.72 | 0.04 | -0.08 | -0.07 | 7.02 | 6.62 | 4.95 | 0.03 | -0.06 | 0.01 | 1.690 | 1.834 | 135.73 | 36.3 |
| 7.4 | -0.87 | -0.52 | -0.42 | 0.21 | -0.02 | 0.01 | 6.69 | 6.29 | 4.66 | 0.00 | -0.08 | -0.06 | 1.629 | 1.805 | 135.34 | 35.7 |
| 7.5 | -1.05 | -0.67 | -0.28 | 0.25 | 0.04 | 0.08 | 6.48 | 5.90 | 4.73 | 0.18 | -0.03 | 0.02 | 1.594 | 1.790 | 136.07 | 35.6 |
| 7.6 | -1.43 | -0.73 | -0.41 | 0.16 | 0.01 | 0.03 | 6.18 | 5.62 | 4.68 | 0.31 | 0.02 | 0.09 | 1.534 | 1.791 | 137.99 | 36.1 |
| 7.7 | -1.57 | -0.80 | -0.43 | -0.06 | 0.00 | -0.03 | 5.66 | 5.38 | 4.53 | 0.35 | 0.01 | 0.08 | 1.472 | 1.762 | 137.50 | 35.9 |
| 7.8 | -1.51 | -0.84 | -0.56 | -0.18 | 0.00 | -0.04 | 5.34 | 5.10 | 4.46 | 0.15 | 0.02 | 0.04 | 1.430 | 1.737 | 137.30 | 35.8 |
| 7.9 | -1.57 | -0.83 | -0.71 | -0.09 | -0.02 | -0.04 | 5.20 | 4.90 | 4.11 | 0.02 | 0.04 | 0.04 | 1.381 | 1.716 | 137.36 | 35.7 |
| 8.0 | -1.82 | -0.77 | -0.47 | -0.01 | -0.06 | -0.08 | 4.91 | 4.74 | 3.76 | 0.01 | 0.01 | 0.01 | 1.335 | 1.675 | 135.80 | 35.1 |
| 8.1 | -1.89 | -0.88 | -0.25 | 0.04 | -0.03 | -0.04 | 4.40 | 4.72 | 3.79 | 0.04 | -0.02 | -0.05 | 1.306 | 1.647 | 135.18 | 34.9 |
| 8.2 | -1.68 | -1.05 | -0.26 | 0.03 | -0.03 | 0.01 | 3.95 | 4.43 | 3.80 | 0.08 | -0.01 | -0.04 | 1.261 | 1.608 | 133.67 | 34.6 |
| 8.3 | -1.43 | -0.93 | -0.23 | 0.00 | -0.02 | 0.03 | 3.81 | 4.09 | 3.62 | 0.07 | -0.01 | -0.01 | 1.240 | 1.549 | 130.33 | 33.2 |
| 8.4 | -1.33 | -0.73 | 0.00 | 0.03 | -0.01 | 0.01 | 3.64 | 4.05 | 3.61 | 0.04 | 0.01 | 0.01 | 1.254 | 1.503 | 127.95 | 31.9 |
| 8.5 | -1.12 | -0.77 | 0.05 | 0.05 | -0.07 | 0.04 | 3.57 | 4.07 | 3.77 | 0.06 | 0.03 | 0.02 | 1.273 | 1.494 | 128.67 | 31.4 |
| 8.6 | -1.09 | -0.74 | -0.04 | 0.10 | -0.10 | 0.01 | 3.63 | 3.96 | 3.87 | 0.07 | -0.05 | 0.06 | 1.274 | 1.499 | 130.63 | 31.6 |
| 8.7 | -1.20 | -0.77 | -0.12 | 0.12 | -0.02 | -0.02 | 3.51 | 4.10 | 3.87 | 0.18 | -0.10 | 0.04 | 1.264 | 1.514 | 133.51 | 32.2 |
| 8.8 | -1.14 | -1.12 | -0.14 | 0.02 | 0.03 | -0.01 | 3.30 | 4.00 | 3.92 | 0.26 | -0.07 | 0.06 | 1.229 | 1.521 | 135.64 | 32.9 |
| 8.9 | -1.05 | -1.21 | -0.33 | -0.09 | 0.07 | -0.07 | 3.21 | 3.60 | 4.10 | 0.27 | 0.00 | 0.08 | 1.199 | 1.516 | 136.74 | 33.2 |
| 9.0 | -0.93 | -1.04 | -0.77 | -0.20 | -0.03 | -0.13 | 3.14 | 3.44 | 4.00 | 0.22 | 0.08 | 0.03 | 1.167 | 1.509 | 137.66 | 33.1 |
| 9.1 | -0.93 | -1.11 | -0.89 | -0.28 | -0.08 | -0.12 | 3.17 | 3.37 | 3.60 | 0.11 | -0.06 | -0.06 | 1.127 | 1.500 | 138.35 | 33.5 |
| 9.2 | -0.96 | -1.12 | -0.85 | -0.25 | 0.04 | -0.06 | 3.11 | 3.13 | 3.42 | -0.05 | -0.05 | -0.11 | 1.093 | 1.473 | 137.33 | 33.4 |
| 9.3 | -1.03 | -0.99 | -0.85 | -0.15 | 0.03 | 0.03 | 3.06 | 2.95 | 3.27 | -0.09 | 0.04 | -0.10 | 1.069 | 1.448 | 136.48 | 33.1 |
| 9.4 | -1.10 | -0.88 | -0.84 | -0.12 | -0.05 | 0.05 | 2.86 | 2.90 | 3.15 | -0.09 | 0.05 | -0.03 | 1.044 | 1.425 | 135.72 | 32.8 |
| 9.5 | -1.03 | -0.86 | -0.86 | -0.08 | -0.09 | 0.03 | 2.64 | 2.83 | 3.03 | -0.13 | -0.03 | 0.00 | 1.014 | 1.395 | 134.30 | 32.5 |
| 9.6 | -0.85 | -0.75 | -0.83 | 0.01 | -0.03 | 0.00 | 2.49 | 2.73 | 2.84 | -0.13 | -0.08 | 0.00 | 1.000 | 1.344 | 130.81 | 31.2 |
| 9.7 | -0.65 | -0.67 | -0.69 | 0.03 | 0.01 | 0.02 | 2.51 | 2.77 | 2.74 | -0.04 | -0.05 | 0.00 | 1.021 | 1.309 | 128.68 | 29.6 |
| 9.8 | -0.60 | -0.72 | -0.68 | -0.03 | 0.00 | -0.03 | 2.58 | 2.78 | 2.75 | -0.06 | -0.04 | 0.02 | 1.030 | 1.314 | 130.48 | 29.5 |
| 9.9 | -0.59 | -0.75 | -0.67 | 0.03 | 0.03 | -0.03 | 2.61 | 2.66 | 2.61 | -0.12 | -0.06 | -0.05 | 1.010 | 1.300 | 130.42 | 29.5 |
| 10.0 | -0.60 | -0.64 | -0.51 | 0.09 | 0.06 | 0.02 | 2.63 | 2.58 | 2.57 | -0.06 | -0.01 | -0.03 | 1.018 | 1.272 | 128.95 | 28.4 |
| 10.1 | -0.65 | -0.59 | -0.48 | 0.08 | 0.04 | 0.02 | 2.62 | 2.64 | 2.70 | 0.00 | 0.03 | 0.00 | 1.035 | 1.282 | 131.28 | 28.5 |
| 10.2 | -0.67 | -0.67 | -0.64 | 0.04 | -0.02 | 0.00 | 2.57 | 2.65 | 2.69 | 0.01 | 0.06 | 0.01 | 1.014 | 1.299 | 134.29 | 29.4 |
| 10.3 | -0.68 | -0.70 | -0.67 | 0.04 | -0.07 | 0.00 | 2.53 | 2.56 | 2.55 | -0.01 | 0.01 | 0.00 | 0.988 | 1.288 | 134.46 | 29.6 |
| 10.4 | -0.68 | -0.69 | -0.67 | 0.06 | -0.07 | -0.02 | 2.49 | 2.52 | 2.45 | -0.01 | -0.04 | 0.00 | 0.974 | 1.277 | 134.59 | 29.5 |
| 10.5 | -0.68 | -0.73 | -0.62 | 0.07 | -0.03 | 0.00 | 2.45 | 2.47 | 2.33 | -0.01 | -0.08 | -0.04 | 0.958 | 1.262 | 134.30 | 29.4 |
| 10.6 | -0.69 | -0.71 | -0.49 | 0.12 | 0.03 | 0.04 | 2.46 | 2.39 | 2.27 | 0.01 | -0.08 | 0.01 | 0.955 | 1.242 | 133.41 | 28.8 |
| 10.7 | -0.72 | -0.71 | -0.40 | 0.11 | 0.04 | -0.02 | 2.44 | 2.36 | 2.36 | 0.12 | -0.01 | 0.03 | 0.963 | 1.240 | 134.51 | 28.6 |
| 10.8 | -0.80 | -0.71 | -0.46 | 0.02 | -0.02 | -0.02 | 2.42 | 2.29 | 2.44 | 0.13 | 0.00 | -0.01 | 0.953 | 1.251 | 136.90 | 29.2 |
| 10.9 | -0.89 | -0.71 | -0.56 | -0.01 | -0.02 | 0.00 | 2.34 | 2.26 | 2.47 | 0.10 | -0.06 | -0.01 | 0.934 | 1.262 | 139.42 | 30.0 |
| 11.0 | -0.93 | -0.73 | -0.67 | -0.03 | 0.01 | -0.01 | 2.18 | 2.18 | 2.39 | 0.09 | -0.07 | -0.01 | 0.895 | 1.256 | 140.02 | 30.8 |
| 11.1 | -0.87 | -0.68 | -0.70 | -0.04 | 0.04 | 0.00 | 2.08 | 2.11 | 2.27 | 0.09 | -0.06 | 0.00 | 0.874 | 1.231 | 138.53 | 30.5 |
| 11.2 | -0.86 | -0.63 | -0.67 | -0.08 | 0.05 | -0.03 | 2.03 | 2.08 | 2.19 | 0.05 | -0.04 | -0.01 | 0.866 | 1.213 | 137.67 | 30.1 |
| 11.5 | -0.77 | -0.69 | -0.68 | -0.03 | 0.02 | 0.01 | 1.82 | 2.08 | 1.93 | 0.02 | 0.00 | -0.01 | 0.824 | 1.179 | 137.37 | 30.2 |
| 12.0 | -0.67 | -0.70 | -0.67 | -0.04 | 0.03 | 0.01 | 1.65 | 1.76 | 1.77 | 0.02 | 0.02 | -0.03 | 0.767 | 1.126 | 137.00 | 30.1 |
| 12.5 | -0.61 | -0.63 | -0.64 | -0.04 | 0.05 | 0.01 | 1.56 | 1.57 | 1.65 | 0.02 | 0.05 | 0.02 | 0.736 | 1.081 | 136.99 | 29.6 |
| 13.0 | -0.61 | -0.67 | -0.67 | 0.00 | -0.01 | 0.00 | 1.40 | 1.42 | 1.39 | 0.03 | -0.04 | 0.06 | 0.670 | 1.047 | 138.02 | 31.1 |
| 13.5 | -0.61 | -0.60 | -0.50 | -0.02 | -0.01 | 0.04 | 1.21 | 1.20 | 1.16 | 0.03 | 0.02 | -0.01 | 0.613 | 0.972 | 132.97 | 30.9 |
| 14.0 | -0.60 | -0.54 | -0.46 | -0.03 | 0.01 | 0.00 | 1.00 | 0.98 | 1.05 | -0.01 | 0.02 | 0.00 | 0.551 | 0.916 | 129.93 | 32.1 |
| 14.5 | -0.48 | -0.43 | -0.36 | -0.02 | 0.00 | 0.01 | 0.81 | 0.84 | 0.87 | 0.01 | 0.00 | -0.01 | 0.508 | 0.827 | 121.55 | 31.3 |
| 15.0 | -0.35 | -0.31 | -0.28 | -0.01 | 0.01 | 0.00 | 0.66 | 0.67 | 0.77 | -0.01 | 0.01 | 0.00 | 0.476 | 0.734 | 111.63 | 30.1 |
| 15.5 | -0.22 | -0.19 | -0.21 | -0.01 | -0.01 | 0.00 | 0.57 | 0.63 | 0.70 | -0.02 | 0.02 | 0.00 | 0.480 | 0.660 | 103.73 | 27.0 |
| 16.0 | -0.08 | -0.07 | -0.12 | 0.00 | 0.00 | -0.01 | 0.54 | 0.58 | 0.62 | -0.01 | -0.01 | -0.01 | 0.497 | 0.582 | 94.36 | 22.9 |
| 16.5 | -0.01 | -0.03 | -0.05 | 0.01 | 0.00 | 0.01 | 0.51 | 0.53 | 0.54 | -0.01 | -0.01 | 0.00 | 0.498 | 0.527 | 88.11 | 21.0 |
| 17.0 | 0.07 | 0.02 | 0.03 | 0.01 | 0.00 | 0.00 | 0.47 | 0.48 | 0.50 | -0.01 | 0.01 | 0.01 | 0.510 | 0.471 | 81.14 | 18.5 |
| 17.5 | 0.12 | 0.11 | 0.09 | 0.01 | 0.01 | -0.01 | 0.43 | 0.43 | 0.46 | 0.00 | 0.01 | 0.00 | 0.527 | 0.416 | 73.77 | 15.8 |
| 18.0 | 0.16 | 0.18 | 0.14 | -0.01 | 0.00 | 0.00 | 0.41 | 0.43 | 0.44 | 0.00 | 0.00 | 0.00 | 0.554 | 0.385 | 70.17 | 13.6 |
| 18.5 | 0.24 | 0.22 | 0.20 | 0.00 | 0.00 | 0.00 | 0.40 | 0.39 | 0.37 | 0.01 | 0.01 | 0.00 | 0.575 | 0.337 | 63.15 | 11.4 |
| 19.0 | 0.29 | 0.28 | 0.31 | -0.02 | 0.01 | 0.00 | 0.36 | 0.38 | 0.37 | -0.01 | 0.01 | 0.00 | 0.617 | 0.299 | 57.53 | 8.7 |
| 19.5 | 0.36 | 0.36 | 0.30 | -0.03 | 0.00 | 0.00 | 0.34 | 0.34 | 0.45 | -0.03 | 0.00 | 0.00 | 0.650 | 0.292 | 57.69 | 7.5 |
| 20.0 | 0.38 | 0.40 | 0.40 | 0.02 | 0.00 | 0.00 | 0.37 | 0.37 | 0.40 | -0.02 | 0.00 | 0.00 | 0.686 | 0.277 | 56.05 | 6.0 |
| 20.5 | 0.46 | 0.47 | 0.38 | 0.01 | 0.01 | 0.01 | 0.37 | 0.40 | 0.36 | -0.01 | 0.00 | 0.00 | 0.711 | 0.263 | 54.60 | 5.2 |
| 21.0 | 0.46 | 0.46 | 0.45 | 0.05 | 0.00 | 0.01 | 0.48 | 0.51 | 0.42 | -0.02 | 0.01 | 0.01 | 0.746 | 0.315 | 67.10 | 5.3 |
| 21.5 | 0.38 | 0.36 | 0.34 | 0.02 | -0.01 | 0.00 | 0.45 | 0.47 | 0.48 | 0.04 | 0.01 | -0.01 | 0.689 | 0.338 | 73.55 | 7.1 |
| 22.0 | 0.30 | 0.28 | 0.33 | -0.06 | 0.00 | 0.00 | 0.50 | 0.55 | 0.41 | 0.05 | 0.00 | 0.01 | 0.664 | 0.368 | 81.98 | 8.6 |
| 22.5 | 0.27 | 0.18 | 0.29 | -0.02 | -0.01 | -0.01 | 0.30 | 0.31 | 0.39 | -0.01 | -0.01 | 0.00 | 0.575 | 0.291 | 66.26 | 10.6 |
| 23.0 | 0.28 | 0.26 | 0.30 | -0.01 | 0.01 | -0.01 | 0.24 | 0.21 | 0.26 | 0.00 | -0.01 | 0.00 | 0.569 | 0.207 | 48.24 | 9.2 |
| 23.5 | 0.33 | 0.34 | 0.32 | -0.01 | 0.00 | 0.00 | 0.18 | 0.18 | 0.20 | 0.00 | 0.01 | 0.00 | 0.594 | 0.156 | 37.18 | 7.4 |

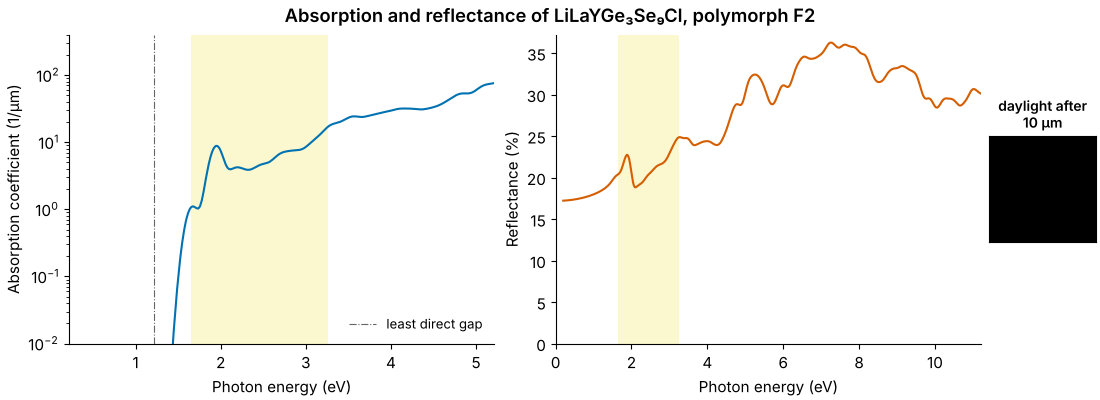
Ordering F2-1 (P1). The absorption coefficient of the mean permittivity (left), and the reflectance face on as a mean over polarisations, smoothed by 0.05 eV (middle), moved up by 0.51 eV to HSE06's gap. Yellow marks the visible range. The square is the colour of daylight after 10 µm of the crystal, with no loss to reflection.

Daylight that has passed 10 µm of the crystal has the CIELAB coordinates L* 0, a* 0, b* 0, which is black. With no shift it has L* 0, a* 0, b* 0, which is black. Daylight and the eye are the CIE's standards, D65 and the observer of 1931.

These are the most prominent peaks of the mean ε₂ between bands below 11 eV, after smoothing by 0.1 eV. The shares are those of the transitions within 0.25 eV of each, by the shells on which they start and end.

| Energy (eV) | ε₂ | Largest shares |
| --- | --- | --- |
| 1.96 | 1.59 | Se p → Se p 34%, Se p → Ge s 27% and Se p → Se s 10% |
| 5.24 | 7.81 | Se p → Se p 17%, Se p → La f 16% and Se p → Y d 12% |
| 6.40 | 7.81 | Se p → Y d 16%, Se p → Se p 16% and Se p → La d 11% |

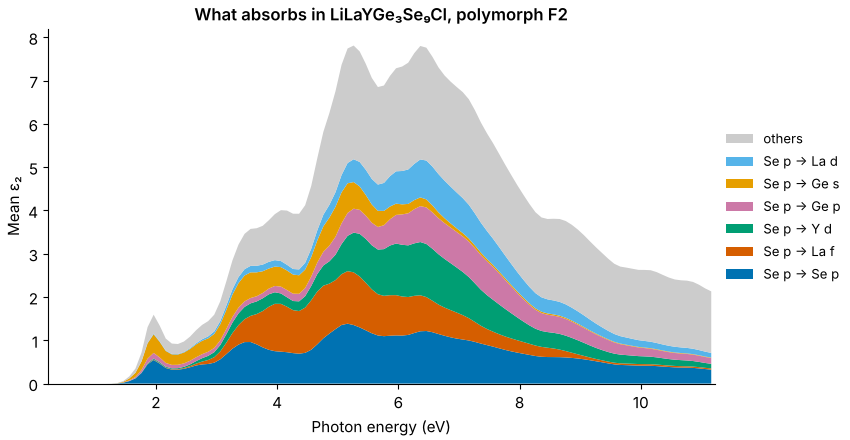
Ordering F2-1 (P1). The mean ε₂, moved up by 0.51 eV to HSE06's gap, smoothed by 0.1 eV and split by the shells on which its transitions start and end. The shares are those at the coarser mesh's points, by the states' weights in the atoms' spheres.

#### Energy loss and films

A fast electron loses energy in proportion to −Im(1/ε), which peaks at a plasmon, where ε₁ passes through zero. A peak at which ε₁ stays far from zero comes from transitions between bands, and the main plasmon can lie above the range shown. Local fields, which are left out, move such peaks, and transitions above 30 eV count here only by their static part.

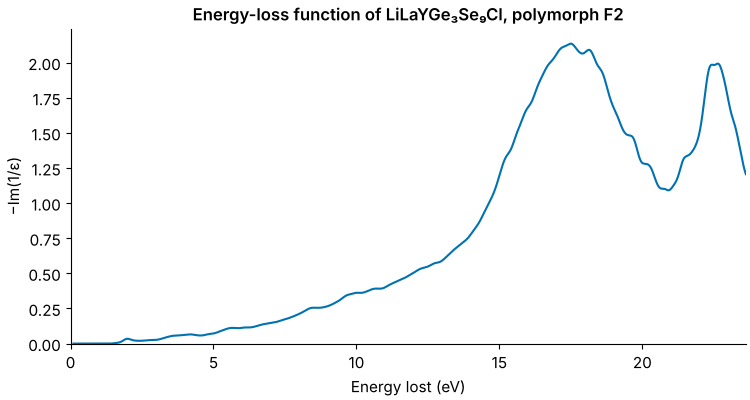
Ordering F2-1 (P1). The loss function of the mean permittivity, as fast electrons would see it at small angles, moved up by 0.51 eV to HSE06's gap, smoothed by 0.1 eV.

| Peak (eV) | −Im(1/ε) | ε₁ there | ε₂ there |
| --- | --- | --- | --- |
| 17.50 | 2.14 | 0.10 | 0.44 |
| 22.64 | 1.99 | 0.24 | 0.31 |

A free-standing film of thickness d passes the share |(1 − r²) e^(iδ) / (1 − r² e^(2iδ))|² of the light, with r = (√ε − 1)/(√ε + 1) and δ = 2π √ε d/λ. The table gives it in %, for the mean permittivity.

| Wavelength (nm) | 50 nm | 200 nm | 1000 nm |
| --- | --- | --- | --- |
| 193 | 0.2 | 0.0 | 0.0 |
| 248 | 2.8 | 0.0 | 0.0 |
| 355 | 20.7 | 0.6 | 0.0 |
| 405 | 34.2 | 8.4 | 0.0 |
| 486 | 37.2 | 24.2 | 0.4 |
| 589 | 41.5 | 29.1 | 1.3 |
| 656 | 32.1 | 15.7 | 0.1 |
| 1064 | 66.8 | 96.2 | 57.6 |
| 1550 | 80.9 | 53.4 | 80.2 |
| 2500 | 91.6 | 52.7 | 96.9 |

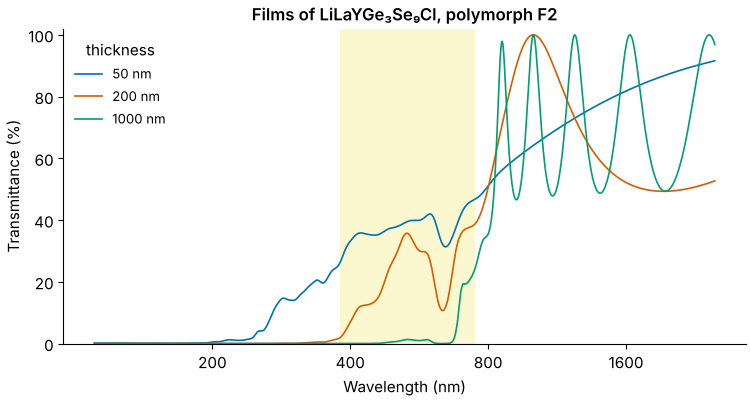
Ordering F2-1 (P1). The transmittance of free-standing films of fine grains, with their interference fringes, moved up by 0.51 eV to HSE06's gap. Yellow marks the visible range.

#### Refractive index

Under the gap the principal indices are the roots of the tensor's eigenvalues, and the birefringence is the greatest less the least. The lattice's part, which lowers the index in the infrared, is left out.

| Wavelength (nm) | Least | Middle | Greatest | Mean | Birefringence |
| --- | --- | --- | --- | --- | --- |
| 1550 | 2.394 | 2.449 | 2.507 | 2.450 | 0.113 |
| 2500 | 2.377 | 2.428 | 2.481 | 2.429 | 0.104 |
| 5000 | 2.370 | 2.419 | 2.469 | 2.419 | 0.100 |

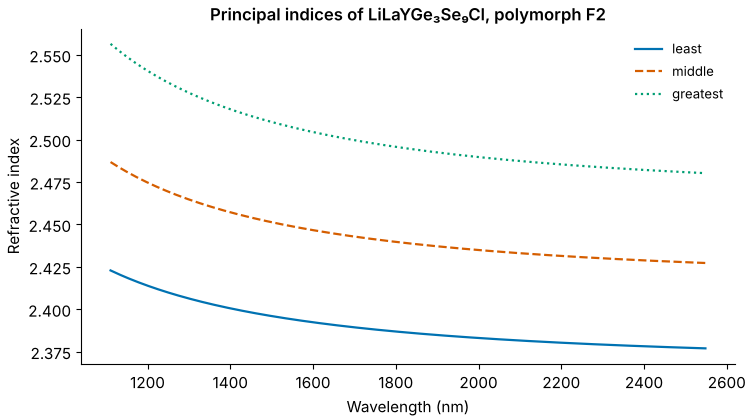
Ordering F2-1 (P1). The three principal refractive indices where the crystal doesn't absorb by direct transitions, moved up by 0.51 eV to HSE06's gap. The lattice's part is left out.

Up to 0.91 eV the mean permittivity fits Sellmeier's form n² = 4.1129 + 1.7272 λ²/(λ² − 0.20947), with λ in µm, and misses by 4.8e-05 as a root mean square. From it come the group index, n − λ dn/dλ, and the dispersion of the group velocity, λ³/(2πc²) d²n/dλ². The lattice's part, which turns the dispersion negative in the infrared, is left out.

| Wavelength (nm) | Index | Group index | Dispersion (fs²/mm) |
| --- | --- | --- | --- |
| 1550 | 2.451 | 2.524 | 679 |
| 2500 | 2.429 | 2.454 | 353 |

#### Excitons

The gap is indirect, so this is the exciton between the two band edges, and not the one that light makes directly. The band structure's run gave the edges' curvatures along x, y and z, as inverse masses in units of the free electron's: 0.063, 0.157, 2.814 for holes and 1.680, 3.139, 7.538 for electrons. Their means are 1.011 and 4.119, so the reduced mass is μ = 1/(1.011 + 4.119) = 0.195. With the electronic permittivity ε = 5.84, the hydrogen model binds an exciton by 13.606 eV × μ/ε² = 78 meV, at a radius of 0.529 Å × ε/μ = 15.9 Å. The model leaves out the masses' anisotropy, and the lattice's own screening, which would lower the binding. kT at 300 K is 25.9 meV.

#### As a solar absorber

A film of thickness d with a mirror behind it absorbs the share 1 − exp(−2αd) of each energy in the standard spectrum AM1.5G (ASTM G173, 1000 W/m²), which gives its short-circuit current J. Its dark current is taken as the emission of a perfect absorber with its gap of 1.2012 eV, without spin–orbit coupling, at 300 K: J₀ = 2πq (kT)³ (x² + 2x + 2) exp(−x)/(h³c²) = 4.08e-15 mA/cm², with q the electron's charge and x the gap over kT. So a weak edge lowers the current, and isn't allowed to raise the open-circuit voltage, V = kT ln(J/J₀ + 1)/q. The efficiency is the greatest power on the diode's curve, J × V × the fill factor, over the sunlight's. All the sunlight above the gap would give 39.9 mA/cm² and 33.3%, which is Shockley and Queisser's limit. Defects, reflection and transport are left out.

| Thickness (nm) | J (mA/cm²) | Share of the light above the gap (%) | V (V) | Fill factor | Efficiency (%) |
| --- | --- | --- | --- | --- | --- |
| 50 | 9.48 | 24 | 0.915 | 0.874 | 7.6 |
| 100 | 14.58 | 37 | 0.926 | 0.875 | 11.8 |
| 200 | 19.70 | 49 | 0.934 | 0.876 | 16.1 |
| 500 | 24.42 | 61 | 0.939 | 0.876 | 20.1 |
| 1000 | 26.69 | 67 | 0.941 | 0.877 | 22.0 |
| 2000 | 28.22 | 71 | 0.943 | 0.877 | 23.3 |
| 5000 | 29.48 | 74 | 0.944 | 0.877 | 24.4 |

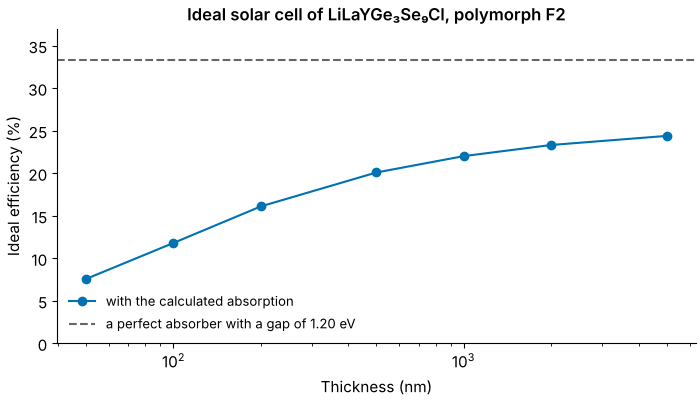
Ordering F2-1 (P1). An ideal solar cell's efficiency against the film's thickness, with two passes of the light and a perfect absorber's dark current.

#### Error bars

Each value was found again from the coarser mesh's spectrum, and with the gap raised by its own error bar. Its error bar is the root of the sum of the two changes' squares. That covers the sampling of the Brillouin zone alone. The last column has each value with r²SCAN+rVV10's own gap, and so shows how much it hangs on the functional. Neither covers excitons, local fields or the lattice's motion.

|  | Finer mesh | Coarser mesh | Gap raised by its error bar | ± | With no shift |
| --- | --- | --- | --- | --- | --- |
| Mean electronic permittivity after the shift | 5.840 | 7.695 | 5.833 | 1.855 | 6.397 |
| Least principal permittivity | 5.605 | 6.029 | 5.598 | 0.424 | 6.088 |
| Greatest principal permittivity | 6.080 | 9.077 | 6.072 | 2.996 | 6.713 |
| Mean index at 1550 nm | 2.4501 | 2.9468 | 2.4483 | 0.4968 | – |
| Birefringence at 1550 nm without local fields | 0.1132 | 0.8313 | 0.1128 | 0.7181 | – |
| Energy at which absorption first reaches 1 per µm (eV) | 1.635 | 1.216 | 1.640 | 0.418 | 1.270 |
| Absorption 0.5 eV above the least direct gap (1/µm) | 1.04 | 11.17 | 1.04 | 10.13 | 0.71 |
| Absorption 1 eV above the least direct gap (1/µm) | 4.21 | 3.30 | 4.23 | 0.90 | 3.18 |
| Ideal solar efficiency of a 500 nm film (%) | 20.09 | 32.62 | 20.06 | 12.52 | 15.06 |
| Ideal solar efficiency of a 2 µm film (%) | 23.32 | 32.72 | 23.27 | 9.40 | 17.47 |
| Solar limit of a perfect absorber with the same gap (%) | 33.34 | 33.34 | 33.30 | 0.04 | 23.21 |
| Reflectance at 589 nm (%) | 18.64 | 11.74 | 18.54 | 6.90 | 21.74 |

The error bar of HSE06's gaps is the 0.0077 eV between its two meshes, and covers the mesh alone.

### Means over the orderings

The weights are scaled to add to one: 0.635 and 0.365. The spread is the weighted standard deviation, and the error bar is the weighted mean of the orderings' own.

|  | F2-4 (P1) | F2-1 (P1) | Weighted mean | Spread |
| --- | --- | --- | --- | --- |
| Gap in r²SCAN+rVV10 (eV) | 0.74 | 0.69 | 0.72 | 0.02 |
| Least direct gap in r²SCAN+rVV10 (eV) | 0.76 | 0.70 | 0.74 | 0.03 |
| Gap in HSE06 (eV) | 1.26 | 1.20 | 1.24 ± 0.01 | 0.03 |
| Least direct gap after the shift (eV) | 1.27 | 1.22 | 1.25 ± 0.01 | 0.03 |
| Change of the gap by spin–orbit coupling (eV) | -0.02 | -0.02 | -0.02 | 0.00 |
| Gap in HSE06 with r²SCAN's spin–orbit change (eV) | 1.24 | 1.18 | 1.22 ± 0.01 | 0.03 |
| Mean electronic permittivity after the shift | 5.82 | 5.84 | 5.83 ± 1.82 | 0.01 |
| Most that the missing bands could add to it, by the sum rule | 0.16 | 0.16 | 0.16 | 0.00 |
| Least principal permittivity | 5.59 | 5.60 | 5.59 ± 0.43 | 0.01 |
| Greatest principal permittivity | 6.05 | 6.08 | 6.06 ± 2.92 | 0.01 |
| Mean permittivity with no shift | 6.38 | 6.40 | 6.39 | 0.01 |
| Mean index at 1550 nm | 2.446 | 2.450 | 2.448 ± 0.482 | 0.002 |
| Birefringence at 1550 nm without local fields | 0.111 | 0.113 | 0.112 ± 0.675 | 0.001 |
| Energy at which absorption first reaches 1 per µm (eV) | 1.68 | 1.63 | 1.66 ± 0.41 | 0.02 |
| Absorption 0.5 eV above the least direct gap (1/µm) | 1.9 | 1.0 | 1.6 ± 11.7 | 0.4 |
| Absorption 1 eV above the least direct gap (1/µm) | 4.5 | 4.2 | 4.4 ± 0.8 | 0.1 |
| Exciton's binding in the hydrogen model (meV) | 78 | 78 | 78 | 0 |
| Exciton's radius in the hydrogen model (Å) | 15.8 | 15.9 | 15.8 | 0.0 |
| Ideal solar efficiency of a 500 nm film (%) | 20.6 | 20.1 | 20.4 ± 12.0 | 0.2 |
| Ideal solar efficiency of a 2 µm film (%) | 23.0 | 23.3 | 23.1 ± 9.4 | 0.2 |
| Solar limit of a perfect absorber with the same gap (%) | 33.0 | 33.3 | 33.1 ± 0.1 | 0.2 |
| Reflectance at 589 nm (%) | 18.6 | 18.6 | 18.6 ± 6.2 | 0.0 |

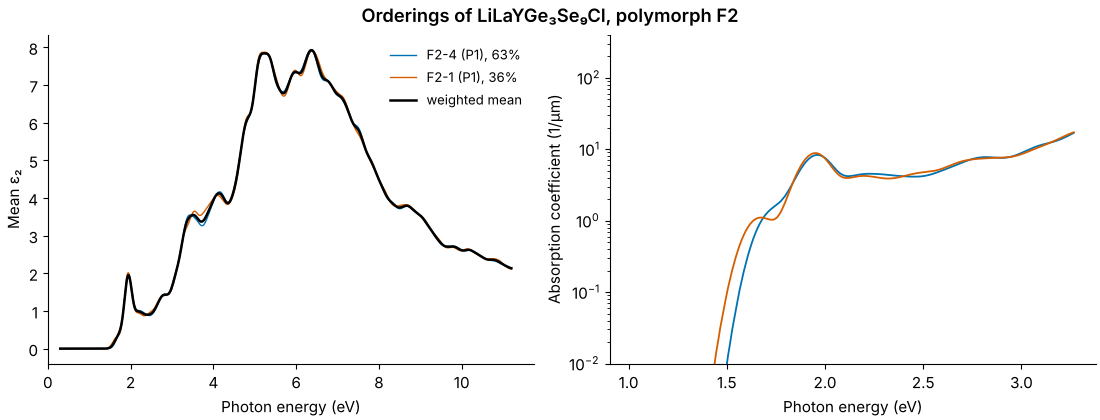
The mean ε₂ of each ordering, with the weight that it stands for at 300 K, and their weighted mean, smoothed by 0.05 eV (left), and each one's absorption near its edge (right). Any shift is each ordering's own.

### Limits

The shift rests on HSE06. Another hybrid can give another gap, which the error bars don't cover.

Local fields differ between the axes, so they can change the birefringence by far more than its error bar here. A self-consistent response to a field includes them, and this spectrum doesn't.

Gaussians at a few k-points give the absorption just above the edge as separate bumps, and what they spill under the least direct gap is cut from ε₂ but kept in ε₁. So the onset and any thin film's efficiency are rough.



## Carrier masses

The bands are VASP's, in r²SCAN, with a Hubbard U where the polymorph has one.

### Carrier masses of LiLaYGe3Se9Cl (F2)

The values are means over the orderings F2-1 (36%) and F2-4 (63%), by the shares that they stand for at 300 K. The other 1% of the polymorph is left out, and may differ. Each is treated as a perfect crystal, so the scattering by disorder among them is left out.

### Ordering F2-1

#### The bands

The cell, in Å, is the one relaxed in r²SCAN+rVV10, with 64 atoms. Tensors below are in its Cartesian frame, directions in square brackets are the nearest short multiples of its vectors, within 8°, and k-points are fractions of its reciprocal vectors.

```
   12.1510     0.0313     0.0037
    5.7512    10.7169     0.0041
    0.0956    -0.0229    15.3419
```

The density was found in r²SCAN without spin–orbit coupling, in VASP, with plane waves to 500 eV on a 3×3×2 mesh. rVV10, which serves the forces, is left out.

VASP printed these iterations, with the energy, its change and the residuals:

```
       N       E                     dE             d eps       ncg     rms          rms(c)
DAV:   1    -0.992122553892E+03   -0.99212E+03   -0.13923E+01  9990   0.157E+01    0.401E+00
DAV:   2    -0.991984622737E+03    0.13793E+00   -0.14557E+00 12465   0.810E+00    0.363E+00
DAV:   3    -0.991960464454E+03    0.24158E-01   -0.22633E-01 10980   0.178E+00    0.249E+00
DAV:   4    -0.991950420681E+03    0.10044E-01   -0.10297E-01 12285   0.141E+00    0.117E+00
DAV:   5    -0.991953682477E+03   -0.32618E-02   -0.22455E-02 11205   0.587E-01    0.540E-01
DAV:   6    -0.991954161785E+03   -0.47931E-03   -0.47415E-03 11910   0.343E-01    0.407E-01
DAV:   7    -0.991954223463E+03   -0.61678E-04   -0.52073E-04  6150   0.115E-01    0.345E-01
DAV:   8    -0.991954682232E+03   -0.45877E-03   -0.41437E-04  5850   0.147E-01    0.413E-02
DAV:   9    -0.991954790692E+03   -0.10846E-03   -0.32748E-04  5670   0.128E-01    0.211E-02
DAV:  10    -0.991954924754E+03   -0.13406E-03   -0.94436E-05  4950   0.104E-01    0.106E-02
DAV:  11    -0.991955174589E+03   -0.24983E-03   -0.24362E-04  5490   0.101E-01    0.182E-02
DAV:  12    -0.991955196917E+03   -0.22328E-04   -0.77778E-05  4950   0.110E-01    0.139E-02
DAV:  13    -0.991955274076E+03   -0.77159E-04   -0.76826E-05  4950   0.738E-02    0.497E-03
DAV:  14    -0.991955295219E+03   -0.21143E-04   -0.58784E-05  4950   0.910E-02    0.430E-03
DAV:  15    -0.991955305279E+03   -0.10060E-04   -0.48895E-05  4950   0.610E-02
   1 F= -.99195531E+03 E0= -.99195531E+03  d E =-.435533E-17
```

Transport needs the bands' slopes within a few kT of each edge, which a uniform mesh smooths over where a valley is narrow. So the levels were found on a 4×4×4 mesh, and its spacing was then halved at some of the places where a band bends sharply near an edge, the sharpest first. That gave 74 distinct k-points, 36 of them on the uniform mesh. 26 valence and 6 conduction bands come within 1.2 eV of the edges, and BoltzTraP2 fitted each by a Fourier series that reaches 113 Å in real space. The density, the levels and the fit took 19136 s on 60 CPUs (Intel Xeon).

These are the levels in eV that VASP returned at those k-points, beginning with the nearest to either edge. V1 is the highest valence level and C1 the lowest conduction level.

| k | V3 | V2 | V1 | C1 | C2 | C3 |
| --- | --- | --- | --- | --- | --- | --- |
| (0.5, 0, 0) | 0.7737 | 0.8869 | 1.0730 | 2.1745 | 2.3379 | 2.4613 |
| (0, 0, 0) | 0.8176 | 0.9193 | 1.0575 | 1.7761 | 2.4432 | 2.4681 |
| (0.375, 0, 0) | 0.7837 | 0.8907 | 1.0713 | 2.0979 | 2.3715 | 2.4941 |
| (0.25, −0.125, 0) | 0.7805 | 0.9089 | 1.0692 | 2.0829 | 2.4042 | 2.4737 |
| (0.25, −0.25, 0) | 0.7700 | 0.9191 | 1.0670 | 2.1763 | 2.3328 | 2.4400 |
| (0.25, 0, 0) | 0.8000 | 0.9013 | 1.0665 | 1.9606 | 2.4095 | 2.5605 |
| (0.375, 0.125, 0) | 0.7973 | 0.8918 | 1.0658 | 1.9941 | 2.3491 | 2.5720 |
| (0.125, −0.125, 0) | 0.7951 | 0.9185 | 1.0644 | 1.9512 | 2.4285 | 2.5486 |
| (0, 0.5, 0) | 0.7668 | 0.9422 | 1.0624 | 2.1940 | 2.3077 | 2.4268 |
| (0.5, 0.25, 0) | 0.7886 | 0.8978 | 1.0623 | 2.0418 | 2.2739 | 2.5755 |
| (0, 0.25, 0) | 0.7892 | 0.9306 | 1.0609 | 1.9709 | 2.3883 | 2.5515 |
| (0.125, 0, 0) | 0.8126 | 0.9136 | 1.0605 | 1.8325 | 2.4363 | 2.5192 |
| (0.25, 0.125, 0) | 0.8104 | 0.9042 | 1.0601 | 1.8656 | 2.3820 | 2.5159 |
| (0, 0.125, 0) | 0.8084 | 0.9227 | 1.0587 | 1.8365 | 2.4302 | 2.5202 |
| (0.375, 0.25, 0) | 0.8008 | 0.9021 | 1.0576 | 1.9221 | 2.2971 | 2.5149 |
| (0.125, 0.125, 0) | 0.8146 | 0.9176 | 1.0567 | 1.7984 | 2.4117 | 2.4638 |
| (0.25, 0.5, 0) | 0.7842 | 0.9255 | 1.0563 | 2.0674 | 2.2377 | 2.5672 |
| (0.125, 0.25, 0) | 0.8022 | 0.9255 | 1.0558 | 1.8769 | 2.3652 | 2.5186 |
| (0.25, 0.25, 0) | 0.8067 | 0.9143 | 1.0545 | 1.8549 | 2.3308 | 2.4607 |
| (0.5, 0.375, 0) | 0.7923 | 0.9069 | 1.0543 | 1.9799 | 2.2189 | 2.5161 |
| (0.25, 0.375, 0) | 0.7963 | 0.9220 | 1.0531 | 1.9379 | 2.2759 | 2.5178 |
| (0.375, 0.5, 0) | 0.7917 | 0.9147 | 1.0524 | 1.9902 | 2.2064 | 2.5174 |
| (0.375, 0.375, 0) | 0.7975 | 0.9118 | 1.0520 | 1.9221 | 2.2402 | 2.4599 |
| (0.5, 0.5, 0) | 0.7930 | 0.9109 | 1.0509 | 1.9589 | 2.1940 | 2.4598 |
| (0.375, 0, 0.125) | 0.7827 | 0.8800 | 1.0430 | 2.1537 | 2.4192 | 2.5373 |
| (0.25, −0.125, 0.125) | 0.7795 | 0.8977 | 1.0414 | 2.1394 | 2.4495 | 2.5197 |
| (0.375, 0.125, 0.125) | 0.7941 | 0.8804 | 1.0371 | 2.0524 | 2.3971 | 2.6156 |
| (0.25, 0, 0.125) | 0.7967 | 0.8896 | 1.0365 | 2.0208 | 2.4556 | 2.6073 |
| (0.25, 0, −0.125) | 0.7920 | 0.8866 | 1.0362 | 2.0201 | 2.4560 | 2.6045 |
| (0.125, −0.125, −0.125) | 0.7885 | 0.9026 | 1.0340 | 2.0116 | 2.4736 | 2.5931 |
| (0.375, 0.25, 0.125) | 0.7948 | 0.8878 | 1.0293 | 1.9845 | 2.3448 | 2.5286 |
| (0.25, 0.125, 0.125) | 0.8045 | 0.8909 | 1.0285 | 1.9317 | 2.4281 | 2.5298 |
| (0.5, 0.375, 0.125) | 0.7862 | 0.8905 | 1.0285 | 2.0393 | 2.2676 | 2.5315 |
| (0.25, 0.125, −0.125) | 0.7981 | 0.8876 | 1.0281 | 1.9309 | 2.4283 | 2.5363 |
| (0.375, 0.5, −0.125) | 0.7854 | 0.8967 | 1.0274 | 2.0485 | 2.2564 | 2.5343 |
| (0.25, 0.375, −0.125) | 0.7894 | 0.9035 | 1.0270 | 1.9982 | 2.3261 | 2.5357 |
| (0.125, 0, 0.125) | 0.8064 | 0.8991 | 1.0269 | 1.9012 | 2.4784 | 2.5384 |
| (0.125, 0.25, −0.125) | 0.7949 | 0.9075 | 1.0268 | 1.9412 | 2.4135 | 2.5373 |
| (0, 0.125, −0.125) | 0.8013 | 0.9062 | 1.0263 | 1.9045 | 2.4735 | 2.5413 |
| (0.125, 0, −0.125) | 0.7996 | 0.8969 | 1.0261 | 1.9010 | 2.4776 | 2.5428 |
| (0.375, 0.375, −0.125) | 0.7884 | 0.8918 | 1.0251 | 1.9839 | 2.2898 | 2.4808 |
| (0.5, 0.5, 0.125) | 0.7850 | 0.8914 | 1.0249 | 2.0199 | 2.2425 | 2.4799 |
| (0.25, 0.25, −0.125) | 0.7957 | 0.8947 | 1.0246 | 1.9211 | 2.3790 | 2.4826 |
| (0.375, 0.375, 0.125) | 0.7894 | 0.8934 | 1.0246 | 1.9853 | 2.2875 | 2.4787 |
| (0.25, 0.25, 0.125) | 0.7971 | 0.8972 | 1.0237 | 1.9225 | 2.3766 | 2.4790 |
| (0.125, 0.125, −0.125) | 0.8017 | 0.8990 | 1.0224 | 1.8700 | 2.4499 | 2.4937 |
| (0.125, 0.125, 0.125) | 0.8029 | 0.9011 | 1.0216 | 1.8708 | 2.4492 | 2.4897 |
| (0, 0, 0.125) | 0.8045 | 0.9021 | 1.0205 | 1.8505 | 2.4654 | 2.5110 |
| (0.25, −0.25, −0.25) | 0.7706 | 0.8691 | 0.9724 | 2.3833 | 2.5219 | 2.5851 |
| (0.25, −0.25, 0.25) | 0.7696 | 0.8761 | 0.9723 | 2.3840 | 2.5172 | 2.5903 |
| (0, 0.5, 0.25) | 0.7654 | 0.8919 | 0.9718 | 2.3969 | 2.4978 | 2.5750 |
| (0.5, 0, 0.25) | 0.7742 | 0.8477 | 0.9714 | 2.3834 | 2.5227 | 2.6099 |
| (0.25, 0.5, −0.25) | 0.7723 | 0.8720 | 0.9645 | 2.2732 | 2.4280 | 2.7015 |
| (0.5, 0.25, 0.25) | 0.7756 | 0.8549 | 0.9636 | 2.2528 | 2.4600 | 2.6897 |
| (0.25, 0.5, 0.25) | 0.7698 | 0.8768 | 0.9621 | 2.2735 | 2.4217 | 2.6881 |
| (0.5, 0.25, −0.25) | 0.7715 | 0.8551 | 0.9617 | 2.2510 | 2.4587 | 2.6883 |
| (0, 0.25, −0.25) | 0.7762 | 0.8755 | 0.9604 | 2.1949 | 2.5616 | 2.7100 |
| (0.25, 0, 0.25) | 0.7859 | 0.8571 | 0.9577 | 2.1873 | 2.5799 | 2.7026 |
| (0, 0.25, 0.25) | 0.7715 | 0.8764 | 0.9575 | 2.1945 | 2.5575 | 2.6959 |
| (0.25, 0, −0.25) | 0.7789 | 0.8530 | 0.9567 | 2.1850 | 2.5800 | 2.7039 |
| (0.5, 0.5, 0.25) | 0.7691 | 0.8461 | 0.9547 | 2.1876 | 2.3765 | 2.5390 |
| (0.25, 0.25, 0.25) | 0.7755 | 0.8544 | 0.9456 | 2.1047 | 2.4932 | 2.5477 |
| (0.25, 0.25, −0.25) | 0.7747 | 0.8499 | 0.9452 | 2.1029 | 2.4990 | 2.5515 |
| (0, 0, 0.25) | 0.7773 | 0.8588 | 0.9295 | 2.0477 | 2.5179 | 2.6386 |
| (0, 0.5, 0.5) | 0.7232 | 0.8010 | 0.8809 | 2.7576 | 2.8135 | 2.8490 |
| (0.25, −0.25, 0.5) | 0.7278 | 0.7875 | 0.8676 | 2.7751 | 2.8213 | 2.8611 |
| (0.5, 0, 0.5) | 0.7225 | 0.7765 | 0.8532 | 2.8061 | 2.8459 | 2.8583 |
| (0, 0.25, 0.5) | 0.7181 | 0.7863 | 0.8487 | 2.6784 | 2.6877 | 2.8249 |
| (0.25, 0.5, 0.5) | 0.7243 | 0.8052 | 0.8437 | 2.6905 | 2.7081 | 2.7975 |
| (0.25, 0, 0.5) | 0.7186 | 0.7772 | 0.8342 | 2.6731 | 2.6931 | 2.7876 |
| (0.5, 0.25, 0.5) | 0.7293 | 0.7898 | 0.8317 | 2.6893 | 2.7153 | 2.7746 |
| (0.5, 0.5, 0.5) | 0.7276 | 0.7805 | 0.8094 | 2.6417 | 2.6890 | 2.7124 |
| (0, 0, 0.5) | 0.6936 | 0.7782 | 0.7969 | 2.6254 | 2.6321 | 2.6628 |
| (0.25, 0.25, 0.5) | 0.7127 | 0.7889 | 0.7963 | 2.6422 | 2.6571 | 2.6848 |

BoltzTraP2 returned 1.0730 eV for the valence band's top and 1.7761 eV for the conduction band's bottom. Their difference is a gap of 0.703 eV, against 0.684 eV in the run that relaxed the cell, which had rVV10 and other settings. A semilocal gap is too narrow, and a hybrid functional widens it by mixing in exact exchange. In separate runs in our DFT code, the dielectric-dependent hybrid of r²SCAN made this state's gap 0.945 eV wider than r²SCAN did, so for transport the two sides were moved that much further apart. That matters only for carriers that heat excites across it, and leaves the masses as they are.

A series can swing between its points, so 36 further k-points beside the edges were calculated and kept out of the fit:

| k | V1 calculated | V1 fitted | C1 calculated | C1 fitted |
| --- | --- | --- | --- | --- |
| (0.007, −0.018, −0.011) | 1.0573 | 1.0573 | 1.7791 | 1.7791 |
| (−0.039, −0.013, 0.028) | 1.0557 | 1.0556 | 1.7834 | 1.7838 |
| (−0.024, 0.048, −0.071) | 1.0466 | 1.0468 | 1.8188 | 1.8212 |
| (−0.102, 0.088, 0.057) | 1.0553 | 1.0554 | 1.9022 | 1.9020 |
| (0.007, 0.232, −0.011) | 1.0601 | 1.0602 | 1.9440 | 1.9441 |
| (−0.039, 0.237, 0.028) | 1.0607 | 1.0606 | 1.9954 | 1.9944 |
| (−0.024, 0.298, −0.071) | 1.0539 | 1.0535 | 2.0669 | 2.0613 |
| (−0.102, 0.338, 0.057) | 1.0586 | 1.0578 | 2.1625 | 2.1623 |
| (0.007, 0.482, −0.011) | 1.0622 | 1.0621 | 2.1908 | 2.1909 |
| (−0.039, 0.487, 0.028) | 1.0610 | 1.0608 | 2.1960 | 2.1929 |
| (−0.024, −0.452, −0.071) | 1.0536 | 1.0528 | 2.1854 | 2.1823 |
| (−0.102, −0.412, 0.057) | 1.0541 | 1.0540 | 2.0862 | 2.0828 |
| (0.257, −0.018, −0.011) | 1.0673 | 1.0673 | 1.9863 | 1.9862 |
| (0.211, −0.013, 0.028) | 1.0635 | 1.0636 | 1.9322 | 1.9324 |
| (0.226, 0.048, −0.071) | 1.0526 | 1.0528 | 1.9125 | 1.9142 |
| (0.148, 0.088, 0.057) | 1.0507 | 1.0507 | 1.8215 | 1.8223 |
| (0.257, 0.232, −0.011) | 1.0550 | 1.0550 | 1.8529 | 1.8530 |
| (0.211, 0.237, 0.028) | 1.0527 | 1.0527 | 1.8488 | 1.8492 |
| (0.226, 0.298, −0.071) | 1.0446 | 1.0447 | 1.9015 | 1.9034 |
| (0.148, 0.338, 0.057) | 1.0496 | 1.0493 | 1.9688 | 1.9610 |
| (0.257, −0.268, −0.011) | 1.0662 | 1.0662 | 2.1871 | 2.1811 |
| (0.211, −0.263, 0.028) | 1.0652 | 1.0650 | 2.1663 | 2.1693 |
| (0.226, −0.202, −0.071) | 1.0593 | 1.0587 | 2.1473 | 2.1478 |
| (0.148, −0.162, 0.057) | 1.0601 | 1.0599 | 2.0279 | 2.0257 |
| (−0.493, −0.018, −0.011) | 1.0727 | 1.0727 | 2.1721 | 2.1718 |
| (0.461, −0.013, 0.028) | 1.0714 | 1.0715 | 2.1721 | 2.1707 |
| (0.476, 0.048, −0.071) | 1.0632 | 1.0627 | 2.1699 | 2.1633 |
| (0.398, 0.088, 0.057) | 1.0628 | 1.0630 | 2.0609 | 2.0619 |
| (−0.493, 0.232, −0.011) | 1.0635 | 1.0636 | 2.0612 | 2.0593 |
| (0.461, 0.237, 0.028) | 1.0604 | 1.0605 | 2.0124 | 2.0138 |
| (0.476, 0.298, −0.071) | 1.0491 | 1.0492 | 2.0096 | 2.0023 |
| (0.398, 0.338, 0.057) | 1.0477 | 1.0478 | 1.9373 | 1.9389 |
| (−0.493, 0.482, −0.011) | 1.0508 | 1.0508 | 1.9607 | 1.9606 |
| (0.461, 0.487, 0.028) | 1.0495 | 1.0495 | 1.9624 | 1.9624 |
| (0.476, −0.452, −0.071) | 1.0435 | 1.0435 | 1.9899 | 1.9923 |
| (0.398, −0.412, 0.057) | 1.0497 | 1.0500 | 2.0501 | 2.0381 |

Over all the bands, weighted by how near each level is to its edge, the root mean square miss is 1.2 meV. The series doesn't overshoot the calculated edges.

#### Valleys and band edges

A valley is a minimum of a band's distance from the gap. Minima with a barrier of under 15 meV between them count as one valley, which is placed at a point of symmetry if it holds one, and its depth is that of its lowest point. These lie within 0.3 eV of their edge. Copies are those that symmetry makes, less any that are joined in that way, and more copies or bands hold more carriers at the same energy.

| Carriers | k | Depth (eV) | Copies | Bands |
| --- | --- | --- | --- | --- |
| holes | (0.5, 0, 0) | 0.000 | 1 | 1 |
| holes | (0, 0.5, 0) | 0.131 | 1 | 1 |
| holes | (0, 0, 0) | 0.255 | 1 | 1 |
| electrons | (0, 0, 0) | 0.000 | 1 | 1 |

The highest valence band is 0.28 eV wide among the calculated points, and the lowest conduction band 1.03 eV.

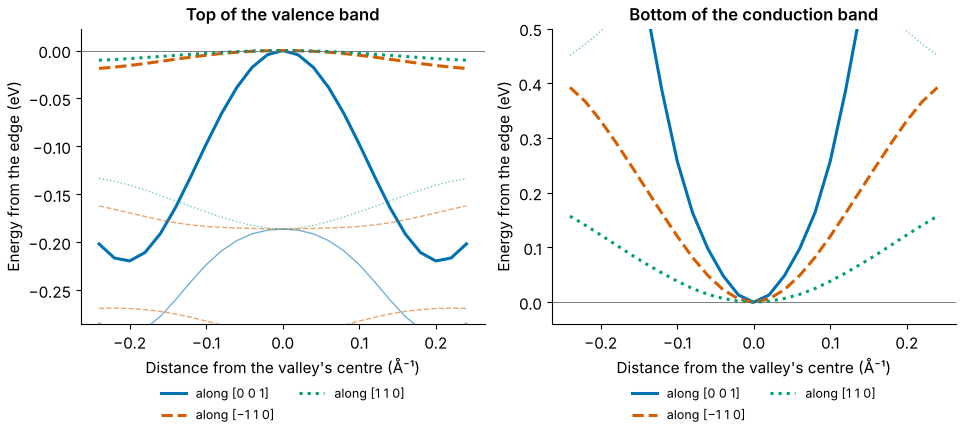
The interpolated bands of ordering F2-1 of LiLaYGe3Se9Cl (F2) near each edge, in r²SCAN, along the three principal axes of that side's conductivity. Thick lines are the band at the edge, and thin ones any of the next three that come into view. The two panels have their own scales.

The band at the holes' edge, in eV from that edge, through k = (0.5, 0, 0):

| Distance (Å⁻¹) | Along [0 0 1] | Along [−1 1 0] | Along [1 1 0] |
| --- | --- | --- | --- |
| −0.24 | −0.2016 | −0.0187 | −0.0101 |
| −0.22 | −0.2163 | −0.0173 | −0.0094 |
| −0.20 | −0.2194 | −0.0156 | −0.0084 |
| −0.18 | −0.2106 | −0.0136 | −0.0073 |
| −0.16 | −0.1911 | −0.0113 | −0.0062 |
| −0.14 | −0.1636 | −0.0091 | −0.0050 |
| −0.12 | −0.1313 | −0.0069 | −0.0039 |
| −0.10 | −0.0976 | −0.0049 | −0.0029 |
| −0.08 | −0.0658 | −0.0031 | −0.0019 |
| −0.06 | −0.0385 | −0.0018 | −0.0011 |
| −0.04 | −0.0175 | −0.0008 | −0.0005 |
| −0.02 | −0.0044 | −0.0002 | −0.0001 |
| 0.00 | 0.0000 | 0.0000 | 0.0000 |
| 0.02 | −0.0044 | −0.0002 | −0.0001 |
| 0.04 | −0.0175 | −0.0008 | −0.0005 |
| 0.06 | −0.0385 | −0.0018 | −0.0011 |
| 0.08 | −0.0658 | −0.0031 | −0.0019 |
| 0.10 | −0.0976 | −0.0049 | −0.0029 |
| 0.12 | −0.1313 | −0.0069 | −0.0039 |
| 0.14 | −0.1636 | −0.0091 | −0.0050 |
| 0.16 | −0.1911 | −0.0113 | −0.0062 |
| 0.18 | −0.2106 | −0.0136 | −0.0073 |
| 0.20 | −0.2194 | −0.0156 | −0.0084 |
| 0.22 | −0.2163 | −0.0173 | −0.0094 |
| 0.24 | −0.2016 | −0.0187 | −0.0101 |

Its rise is its mean move away from the gap at ±0.04 Å⁻¹, and a parabola has m/mₑ = 3.81 eV Å² × k² over that rise. These masses are the fitted series' at this one point, and the next section's average over all the warm carriers. A rise that is smaller than the fit's miss of 1.2 meV gives only a rough one.

| Along | Rise (meV) | Mass (mₑ) |
| --- | --- | --- |
| [0 0 1] | 17.50 | 0.35 |
| [−1 1 0] | 0.80 | 7.6 |
| [1 1 0] | 0.50 | 12 |

The band at the electrons' edge, in eV from that edge, through k = (0, 0, 0):

| Distance (Å⁻¹) | Along [0 0 1] | Along [−1 1 0] | Along [1 1 0] |
| --- | --- | --- | --- |
| −0.24 | 0.7418 | 0.3925 | 0.1573 |
| −0.22 | 0.8275 | 0.3666 | 0.1407 |
| −0.20 | 0.8464 | 0.3317 | 0.1230 |
| −0.18 | 0.7929 | 0.2917 | 0.1048 |
| −0.16 | 0.6815 | 0.2493 | 0.0867 |
| −0.14 | 0.5371 | 0.2059 | 0.0696 |
| −0.12 | 0.3872 | 0.1626 | 0.0535 |
| −0.10 | 0.2581 | 0.1206 | 0.0384 |
| −0.08 | 0.1637 | 0.0819 | 0.0250 |
| −0.06 | 0.0979 | 0.0489 | 0.0144 |
| −0.04 | 0.0484 | 0.0229 | 0.0068 |
| −0.02 | 0.0132 | 0.0060 | 0.0018 |
| 0.00 | 0.0000 | 0.0000 | 0.0000 |
| 0.02 | 0.0132 | 0.0060 | 0.0018 |
| 0.04 | 0.0484 | 0.0229 | 0.0068 |
| 0.06 | 0.0979 | 0.0489 | 0.0144 |
| 0.08 | 0.1637 | 0.0819 | 0.0250 |
| 0.10 | 0.2581 | 0.1206 | 0.0384 |
| 0.12 | 0.3872 | 0.1626 | 0.0535 |
| 0.14 | 0.5371 | 0.2059 | 0.0696 |
| 0.16 | 0.6815 | 0.2493 | 0.0867 |
| 0.18 | 0.7929 | 0.2917 | 0.1048 |
| 0.20 | 0.8464 | 0.3317 | 0.1230 |
| 0.22 | 0.8275 | 0.3666 | 0.1407 |
| 0.24 | 0.7418 | 0.3925 | 0.1573 |

Its rises and masses are found in the same way.

| Along | Rise (meV) | Mass (mₑ) |
| --- | --- | --- |
| [0 0 1] | 48.40 | 0.13 |
| [−1 1 0] | 22.90 | 0.27 |
| [1 1 0] | 6.80 | 0.90 |

#### Effective masses

The mass that counts for conduction averages over every valley and band that the carriers occupy. With one time τ between collisions, σ = ne²τ/m, so the calculated σ/τ and n give the tensor 1/m without any knowledge of τ.

For holes at 300 K, BoltzTraP2 returned these densities and conductivities, with σ/τ in 10¹⁶ S/(m s):

| Fermi level into the band (eV) | Holes per cm³ | xx | xy | xz | yy | yz | zz |
| --- | --- | --- | --- | --- | --- | --- | --- |
| −0.240 | 1.30×10¹⁶ | 0.0003 | −0.0003 | 0.0007 | 0.0008 | −0.0002 | 0.0968 |
| −0.220 | 2.82×10¹⁶ | 0.0007 | −0.0006 | 0.0014 | 0.0017 | −0.0004 | 0.2098 |
| −0.200 | 6.11×10¹⁶ | 0.0016 | −0.0013 | 0.0031 | 0.0037 | −0.0009 | 0.4548 |
| −0.180 | 1.32×10¹⁷ | 0.0035 | −0.0028 | 0.0067 | 0.0080 | −0.0020 | 0.9856 |
| −0.160 | 2.87×10¹⁷ | 0.0076 | −0.0060 | 0.0145 | 0.0174 | −0.0043 | 2.1351 |
| −0.140 | 6.21×10¹⁷ | 0.0165 | −0.0131 | 0.0313 | 0.0376 | −0.0093 | 4.6226 |
| −0.120 | 1.34×10¹⁸ | 0.0355 | −0.0282 | 0.0677 | 0.0811 | −0.0201 | 9.9942 |
| −0.100 | 2.89×10¹⁸ | 0.0764 | −0.0607 | 0.1458 | 0.1742 | −0.0432 | 21.5431 |
| −0.080 | 6.20×10¹⁸ | 0.1625 | −0.1297 | 0.3120 | 0.3702 | −0.0920 | 46.1417 |
| −0.060 | 1.31×10¹⁹ | 0.3391 | −0.2721 | 0.6578 | 0.7698 | −0.1926 | 97.5187 |
| −0.040 | 2.71×10¹⁹ | 0.6802 | −0.5521 | 1.3471 | 1.5331 | −0.3882 | 200.6560 |
| −0.020 | 5.34×10¹⁹ | 1.2731 | −1.0527 | 2.6137 | 2.8267 | −0.7315 | 392.7780 |
| 0.000 | 9.74×10¹⁹ | 2.1537 | −1.8209 | 4.6457 | 4.6403 | −1.2386 | 708.4320 |

Between those rows, the 1.0×10¹⁷ holes per cm³ of a net doping of 10¹⁷ have this σ/τ, in the same unit:

```
    0.0027    -0.0021     0.0050
   -0.0021     0.0061    -0.0015
    0.0050    -0.0015     0.7448
```

Dividing by ne²/mₑ = 0.2818, also in that unit, gives 1/m in 1/mₑ:

```
    0.009    -0.007     0.018
   -0.007     0.022    -0.005
    0.018    -0.005     2.643
```

Its principal masses are 0.38 along [0 0 1], over 30 along [−1 1 0] and over 30 along [1 1 0]. The conductivity mass of grains side by side is their harmonic mean, 1.12 mₑ. The Fermi level lies 0.187 eV from the edge, inside the gap, where one parabolic band of free electrons would hold 1.79×10¹⁶ per cm³. The density-of-states mass is therefore (1.00×10¹⁷/1.79×10¹⁶)^(2/3) = 3.14 mₑ.

With four different tenths of the k-points left out of the fit, though never the two at the edges, the conductivity mass is 1.118, 1.104, 1.114 and 1.117. Its largest change, 0.018 mₑ, is taken as the error from the sampling.

For electrons at 300 K, BoltzTraP2 returned these densities and conductivities, with σ/τ in 10¹⁶ S/(m s):

| Fermi level into the band (eV) | Electrons per cm³ | xx | xy | xz | yy | yz | zz |
| --- | --- | --- | --- | --- | --- | --- | --- |
| −0.158 | 1.09×10¹⁶ | 0.0426 | −0.0298 | 0.0028 | 0.0812 | −0.0042 | 0.2180 |
| −0.138 | 2.37×10¹⁶ | 0.0923 | −0.0645 | 0.0061 | 0.1759 | −0.0090 | 0.4722 |
| −0.118 | 5.13×10¹⁶ | 0.1997 | −0.1396 | 0.0133 | 0.3805 | −0.0195 | 1.0216 |
| −0.098 | 1.11×10¹⁷ | 0.4311 | −0.3014 | 0.0287 | 0.8212 | −0.0422 | 2.2054 |
| −0.078 | 2.38×10¹⁷ | 0.9259 | −0.6474 | 0.0615 | 1.7639 | −0.0905 | 4.7385 |
| −0.058 | 5.07×10¹⁷ | 1.9690 | −1.3770 | 0.1304 | 3.7504 | −0.1921 | 10.0818 |
| −0.038 | 1.06×10¹⁸ | 4.1038 | −2.8711 | 0.2705 | 7.8150 | −0.3987 | 21.0385 |
| −0.018 | 2.15×10¹⁸ | 8.2450 | −5.7733 | 0.5384 | 15.6958 | −0.7941 | 42.3742 |
| +0.002 | 4.12×10¹⁸ | 15.6183 | −10.9576 | 1.0034 | 29.7192 | −1.4791 | 80.6631 |
| +0.022 | 7.35×10¹⁸ | 27.3425 | −19.2638 | 1.7160 | 52.0209 | −2.5145 | 142.4960 |
| +0.042 | 1.21×10¹⁹ | 43.8786 | −31.1605 | 2.6864 | 83.5541 | −3.8603 | 232.1580 |
| +0.062 | 1.86×10¹⁹ | 64.8963 | −46.6819 | 3.9189 | 123.9080 | −5.3916 | 351.2500 |
| +0.082 | 2.69×10¹⁹ | 89.5861 | −65.6374 | 5.4619 | 171.9440 | −6.9837 | 500.1430 |
| +0.102 | 3.69×10¹⁹ | 116.9810 | −87.8348 | 7.3959 | 226.4090 | −8.5825 | 679.3500 |
| +0.122 | 4.88×10¹⁹ | 146.0740 | −113.2030 | 9.7668 | 286.1580 | −10.1906 | 889.9860 |
| +0.142 | 6.27×10¹⁹ | 175.7850 | −141.8090 | 12.5651 | 350.0550 | −11.8219 | 1133.9100 |

Between those rows, the 1.0×10¹⁷ electrons per cm³ of a net doping of 10¹⁷ have this σ/τ, in the same unit:

```
    0.3893    -0.2722     0.0259
   -0.2722     0.7417    -0.0381
    0.0259    -0.0381     1.9918
```

Dividing by ne²/mₑ = 0.2818, also in that unit, gives 1/m in 1/mₑ:

```
    1.382    -0.966     0.092
   -0.966     2.632    -0.135
    0.092    -0.135     7.068
```

Its principal masses are 0.14 along [0 0 1], 0.32 along [−1 1 0] and 1.2 along [1 1 0]. The conductivity mass of grains side by side is their harmonic mean, 0.271 mₑ. The Fermi level lies 0.101 eV from the edge, inside the gap, where one parabolic band of free electrons would hold 5.06×10¹⁷ per cm³. The density-of-states mass is therefore (1.00×10¹⁷/5.06×10¹⁷)^(2/3) = 0.340 mₑ.

With four different tenths of the k-points left out of the fit, though never the two at the edges, the conductivity mass is 0.2776, 0.2704, 0.2696 and 0.2731. Its largest change, 0.0069 mₑ, is taken as the error from the sampling. BoltzTraP2's four fits and sums, for both carriers, took 9 s on 4 CPUs (AMD EPYC).

Hotter carriers reach further from the edge, where a band is no longer a parabola and other valleys begin:

| Carriers | T (K) | Lightest | Middle | Heaviest | Conductivity mass | Density-of-states mass |
| --- | --- | --- | --- | --- | --- | --- |
| holes | 300 | 0.378 | over 30 | over 30 | 1.12 | 3.14 |
| holes | 600 | 0.471 | over 30 | over 30 | 1.39 | 2.48 |
| holes | 900 | 0.640 | over 30 | over 30 | 1.88 | 2.26 |
| electrons | 300 | 0.141 | 0.317 | 1.17 | 0.271 | 0.340 |
| electrons | 600 | 0.150 | 0.381 | 1.58 | 0.303 | 0.375 |
| electrons | 900 | 0.155 | 0.462 | 2.17 | 0.330 | 0.404 |

#### The undoped crystal

A band holds carriers as N = 2(m kT/2πħ²)^(3/2) levels at its edge would, with m the density-of-states mass above. Heat then excites nᵢ = √(N_c N_v) exp(−E_g/2kT) of each kind. The gap is 0.703 + 0.945 = 1.648 eV, with the correction from the dielectric-dependent hybrid of r²SCAN, and is kept at its value for atoms at rest. Hybrids differ in how much exact exchange they mix in, and so in the gap. In the calculation of this polymorph's optics, HSE06 widens it by 1.237 − 0.721 = 0.516 eV. That would multiply nᵢ at 300 K by exp((0.945 − 0.516) eV/2kT), which is about 4000, and shows how uncertain nᵢ is.

| T (K) | N_c (per cm³) | N_v (per cm³) | E_g/2kT | nᵢ (per cm³) | Fermi level above the valence top (eV) |
| --- | --- | --- | --- | --- | --- |
| 300 | 4.96×10¹⁸ | 1.40×10²⁰ | 31.88 | 3.78×10⁵ | 0.867 |
| 600 | 1.63×10¹⁹ | 2.77×10²⁰ | 15.94 | 8.04×10¹² | 0.897 |
| 900 | 3.35×10¹⁹ | 4.44×10²⁰ | 10.63 | 2.96×10¹⁵ | 0.924 |

#### The Hall effect

With one kind of carrier alone, a Hall measurement gives n/r in place of the carriers' density n. With one time between collisions, the factor r is 1 for a single parabolic band, and departs from it where bands are warped or where light and heavy carriers conduct together. The sums were taken on a mesh of 45×45×33. For each carrier, S is the sum of v²(−∂f/∂E) along an axis, in 1/mₑ, and A is that of the slopes times the band's curvature in the plane of two axes, in 1/mₑ². For a field along axis 3, r₃ = A₁₂/(S₁S₂), and likewise for the others. None is given where the carriers would have to move along an axis with a mass over 3, since they would hop. A time that changes with energy would raise r. The fit and these sums took 8 s on 16 CPUs (Intel Xeon @ 2.80GHz).

For electrons, axes 1, 2 and 3 lie along [0 0 1], [−1 1 0] and [1 1 0].

| T (K) | Per cm³ | S₁ | S₂ | S₃ | A₂₃ | A₁₃ | A₁₂ | r₁ | r₂ | r₃ |
| --- | --- | --- | --- | --- | --- | --- | --- | --- | --- | --- |
| 300 | 10¹⁷ | 7.076 | 3.147 | 0.8560 | 2.735 | 6.096 | 22.42 | 1.02 | 1.01 | 1.01 |
| 300 | 10¹⁹ | 6.832 | 2.971 | 0.7953 | 2.403 | 5.459 | 20.40 | 1.02 | 1.00 | 1.00 |
| 300 | 10²⁰ | 6.355 | 2.197 | 0.4100 | 0.9420 | 2.680 | 14.07 | 1.05 | 1.03 | 1.01 |
| 600 | 10¹⁷ | 6.648 | 2.624 | 0.6348 | 1.807 | 4.316 | 17.68 | 1.08 | 1.02 | 1.01 |
| 600 | 10¹⁹ | 6.580 | 2.533 | 0.5952 | 1.645 | 4.006 | 16.88 | 1.09 | 1.02 | 1.01 |
| 600 | 10²⁰ | 6.369 | 1.965 | 0.3360 | 0.7698 | 2.263 | 12.77 | 1.17 | 1.06 | 1.02 |
| 900 | 10¹⁷ | 6.461 | 2.165 | 0.4615 | 1.207 | 3.116 | 14.37 | 1.21 | 1.05 | 1.03 |
| 900 | 10¹⁹ | 6.434 | 2.105 | 0.4377 | 1.122 | 2.948 | 13.92 | 1.22 | 1.05 | 1.03 |
| 900 | 10²⁰ | 6.301 | 1.668 | 0.2797 | 0.6091 | 1.902 | 10.96 | 1.31 | 1.08 | 1.04 |

### Ordering F2-4

#### The bands

The cell, in Å, is the one relaxed in r²SCAN+rVV10, with 64 atoms. Tensors below are in its Cartesian frame, directions in square brackets are the nearest short multiples of its vectors, within 8°, and k-points are fractions of its reciprocal vectors.

```
   12.1536     0.0352     0.0044
    5.7575    10.7282    -0.0004
    0.0276     0.0927    15.3565
```

The density was found in r²SCAN without spin–orbit coupling, in VASP, with plane waves to 500 eV on a 3×3×2 mesh. rVV10, which serves the forces, is left out.

VASP printed these iterations, with the energy, its change and the residuals:

```
       N       E                     dE             d eps       ncg     rms          rms(c)
DAV:   1    -0.992119177462E+03   -0.99212E+03   -0.13941E+01  9975   0.157E+01    0.397E+00
DAV:   2    -0.991980852521E+03    0.13832E+00   -0.14784E+00 12540   0.799E+00    0.374E+00
DAV:   3    -0.991957608255E+03    0.23244E-01   -0.22354E-01 11160   0.173E+00    0.252E+00
DAV:   4    -0.991945390237E+03    0.12218E-01   -0.10877E-01 12285   0.144E+00    0.123E+00
DAV:   5    -0.991948968372E+03   -0.35781E-02   -0.22023E-02 11085   0.593E-01    0.526E-01
DAV:   6    -0.991949336611E+03   -0.36824E-03   -0.55451E-03 11955   0.332E-01    0.392E-01
DAV:   7    -0.991949443218E+03   -0.10661E-03   -0.72608E-04  6975   0.117E-01    0.367E-01
DAV:   8    -0.991949953231E+03   -0.51001E-03   -0.36895E-04  5970   0.135E-01    0.796E-02
DAV:   9    -0.991950099878E+03   -0.14665E-03   -0.33252E-04  5685   0.116E-01    0.276E-02
DAV:  10    -0.991950208240E+03   -0.10836E-03   -0.80285E-05  4950   0.103E-01    0.243E-02
DAV:  11    -0.991950533126E+03   -0.32489E-03   -0.32627E-04  5820   0.921E-02    0.218E-02
DAV:  12    -0.991950538953E+03   -0.58271E-05   -0.69970E-05  4950   0.109E-01
   1 F= -.99195054E+03 E0= -.99195054E+03  d E =-.712937E-11
```

Transport needs the bands' slopes within a few kT of each edge, which a uniform mesh smooths over where a valley is narrow. So the levels were found on a 4×4×4 mesh, and its spacing was then halved at some of the places where a band bends sharply near an edge, the sharpest first. That gave 189 distinct k-points, 36 of them on the uniform mesh. 27 valence and 6 conduction bands come within 1.2 eV of the edges, and BoltzTraP2 fitted each by a Fourier series that reaches 227 Å in real space. The density, the levels and the fit took 19179 s on 60 CPUs (AMD EPYC).

These are the levels in eV that VASP returned at the 160 k-points that come nearest to either edge, with the nearest first. V1 is the highest valence level and C1 the lowest conduction level.

| k | V3 | V2 | V1 | C1 | C2 | C3 |
| --- | --- | --- | --- | --- | --- | --- |
| (0, 0.5, 0) | 0.7978 | 0.8270 | 1.0093 | 2.1599 | 2.3004 | 2.4297 |
| (0, 0, 0) | 0.7975 | 0.8703 | 0.9910 | 1.7636 | 2.4154 | 2.4663 |
| (0, 0.375, 0) | 0.7972 | 0.8328 | 1.0074 | 2.0845 | 2.3294 | 2.4681 |
| (0.125, −0.375, 0) | 0.7755 | 0.8541 | 1.0061 | 2.1604 | 2.2988 | 2.4271 |
| (0.125, 0.5, 0) | 0.7878 | 0.8399 | 1.0051 | 2.1125 | 2.2831 | 2.4730 |
| (0.062, 0.062, 0) | 0.7964 | 0.8706 | 0.9906 | 1.7691 | 2.4071 | 2.4654 |
| (0.125, −0.25, 0) | 0.7714 | 0.8675 | 1.0034 | 2.0695 | 2.3595 | 2.4569 |
| (0, 0.25, 0) | 0.7967 | 0.8473 | 1.0017 | 1.9481 | 2.3694 | 2.5384 |
| (0.125, 0.375, 0) | 0.8003 | 0.8359 | 1.0007 | 1.9816 | 2.3103 | 2.5465 |
| (0.25, −0.25, 0) | 0.7532 | 0.8886 | 0.9981 | 2.1652 | 2.2917 | 2.4219 |
| (0, 0.188, 0) | 0.7968 | 0.8556 | 0.9981 | 1.8795 | 2.3880 | 2.5644 |
| (0.125, −0.125, 0) | 0.7756 | 0.8770 | 0.9976 | 1.9372 | 2.3938 | 2.5294 |
| (0.25, −0.375, 0) | 0.7634 | 0.8728 | 0.9976 | 2.1494 | 2.2323 | 2.4722 |
| (0.062, −0.125, 0) | 0.7883 | 0.8680 | 0.9966 | 1.8726 | 2.4022 | 2.5614 |
| (0.25, −0.125, 0) | 0.7514 | 0.8979 | 0.9956 | 2.0727 | 2.3565 | 2.4507 |
| (0.062, 0.188, 0) | 0.8008 | 0.8556 | 0.9949 | 1.8329 | 2.3809 | 2.5198 |
| (0.25, 0.5, 0) | 0.7764 | 0.8592 | 0.9947 | 2.0274 | 2.2414 | 2.5490 |
| (0, 0.125, 0) | 0.7971 | 0.8631 | 0.9946 | 1.8200 | 2.4032 | 2.5208 |
| (0, 0.062, 0) | 0.7974 | 0.8684 | 0.9919 | 1.7786 | 2.4126 | 2.4799 |
| (0.125, 0.25, 0) | 0.7998 | 0.8522 | 0.9942 | 1.8533 | 2.3480 | 2.5183 |
| (0.125, −0.062, 0) | 0.7798 | 0.8795 | 0.9941 | 1.8739 | 2.4017 | 2.5603 |
| (0.062, 0, 0) | 0.7938 | 0.8730 | 0.9910 | 1.7792 | 2.4125 | 2.4793 |
| (0.062, −0.062, 0) | 0.7910 | 0.8718 | 0.9933 | 1.8163 | 2.4110 | 2.5206 |
| (0.062, 0.125, 0) | 0.7987 | 0.8645 | 0.9920 | 1.7885 | 2.3965 | 2.4789 |
| (0.125, 0.188, 0) | 0.7969 | 0.8626 | 0.9913 | 1.8077 | 2.3670 | 2.4772 |
| (0.125, 0, 0) | 0.7845 | 0.8798 | 0.9912 | 1.8222 | 2.4025 | 2.5189 |
| (0.188, 0, 0) | 0.7725 | 0.8887 | 0.9911 | 1.8833 | 2.3858 | 2.5617 |
| (0.25, 0, 0) | 0.7603 | 0.8983 | 0.9905 | 1.9536 | 2.3648 | 2.5315 |
| (0, 0, 0.062) | 0.7916 | 0.8651 | 0.9807 | 1.7824 | 2.4220 | 2.4762 |
| (0.25, 0.375, 0) | 0.7850 | 0.8597 | 0.9899 | 1.9082 | 2.2671 | 2.5159 |
| (0.375, −0.125, 0) | 0.7403 | 0.9137 | 0.9896 | 2.1771 | 2.2779 | 2.4183 |
| (0.125, 0.125, 0) | 0.7934 | 0.8714 | 0.9895 | 1.7851 | 2.3835 | 2.4633 |
| (0, 0.188, 0.062) | 0.7932 | 0.8526 | 0.9894 | 1.8958 | 2.3991 | 2.5750 |
| (0.125, 0.062, 0) | 0.7892 | 0.8772 | 0.9894 | 1.7904 | 2.3959 | 2.4774 |
| (0.375, −0.25, 0) | 0.7498 | 0.9010 | 0.9889 | 2.1731 | 2.2061 | 2.4689 |
| (0.062, −0.125, 0.062) | 0.7829 | 0.8620 | 0.9885 | 1.8885 | 2.4131 | 2.5698 |
| (0.188, 0.062, 0) | 0.7786 | 0.8859 | 0.9885 | 1.8370 | 2.3788 | 2.5166 |
| (0.062, −0.125, −0.062) | 0.7847 | 0.8642 | 0.9880 | 1.8890 | 2.4128 | 2.5743 |
| (0.375, 0, 0) | 0.7417 | 0.9156 | 0.9878 | 2.0952 | 2.3158 | 2.4565 |
| (0.188, 0.188, 0) | 0.7889 | 0.8726 | 0.9878 | 1.8094 | 2.3481 | 2.4613 |
| (0.188, 0.125, 0) | 0.7842 | 0.8805 | 0.9873 | 1.8106 | 2.3656 | 2.4752 |
| (0.375, −0.375, 0) | 0.7617 | 0.8839 | 0.9868 | 2.0624 | 2.1963 | 2.5479 |
| (0.5, 0, 0) | 0.7357 | 0.9230 | 0.9859 | 2.1856 | 2.2687 | 2.4173 |
| (0.125, −0.062, −0.062) | 0.7761 | 0.8748 | 0.9859 | 1.8901 | 2.4122 | 2.5746 |
| (0.25, 0.125, 0) | 0.7738 | 0.8899 | 0.9857 | 1.8592 | 2.3441 | 2.5146 |
| (0, 0.125, −0.062) | 0.7907 | 0.8571 | 0.9857 | 1.8372 | 2.4130 | 2.5277 |
| (0.062, 0.188, 0.062) | 0.7970 | 0.8525 | 0.9857 | 1.8501 | 2.3920 | 2.5234 |
| (0.25, 0.25, 0) | 0.7836 | 0.8742 | 0.9856 | 1.8394 | 2.3058 | 2.4598 |
| (0, 0.125, 0.062) | 0.7934 | 0.8593 | 0.9852 | 1.8375 | 2.4134 | 2.5260 |
| (0.062, 0.062, −0.062) | 0.7905 | 0.8646 | 0.9807 | 1.7877 | 2.4141 | 2.4754 |
| (0.062, 0.062, 0.062) | 0.7906 | 0.8660 | 0.9803 | 1.7879 | 2.4154 | 2.4731 |
| (0.5, 0.125, 0) | 0.7425 | 0.9169 | 0.9846 | 2.1322 | 2.2584 | 2.4639 |
| (0.062, −0.062, 0.062) | 0.7850 | 0.8661 | 0.9843 | 1.8336 | 2.4210 | 2.5264 |
| (0.062, −0.062, −0.062) | 0.7873 | 0.8672 | 0.9841 | 1.8338 | 2.4206 | 2.5271 |
| (0.375, 0.5, 0) | 0.7706 | 0.8736 | 0.9839 | 1.9610 | 2.1971 | 2.5148 |
| (0.375, 0.125, 0) | 0.7544 | 0.9069 | 0.9838 | 1.9926 | 2.2982 | 2.5392 |
| (0.188, 0, −0.062) | 0.7689 | 0.8833 | 0.9833 | 1.8993 | 2.3968 | 2.5766 |
| (0.188, 0, 0.062) | 0.7681 | 0.8833 | 0.9830 | 1.8993 | 2.3973 | 2.5659 |
| (0.062, 0.125, −0.062) | 0.7922 | 0.8582 | 0.9827 | 1.8065 | 2.4052 | 2.4875 |
| (0.125, 0, −0.062) | 0.7806 | 0.8743 | 0.9825 | 1.8394 | 2.4122 | 2.5258 |
| (0, 0.062, −0.062) | 0.7907 | 0.8626 | 0.9822 | 1.7970 | 2.4206 | 2.4887 |
| (0.125, 0, 0.062) | 0.7790 | 0.8744 | 0.9822 | 1.8395 | 2.4131 | 2.5233 |
| (0.062, 0.125, 0.062) | 0.7941 | 0.8607 | 0.9821 | 1.8068 | 2.4063 | 2.4845 |
| (0.5, 0.25, 0) | 0.7557 | 0.9015 | 0.9820 | 2.0406 | 2.2264 | 2.5448 |
| (0, 0.062, 0.062) | 0.7928 | 0.8639 | 0.9819 | 1.7971 | 2.4208 | 2.4875 |
| (0, 0.5, 0.125) | 0.7761 | 0.8163 | 0.9818 | 2.2136 | 2.3487 | 2.4692 |
| (0.125, 0.188, 0.062) | 0.7925 | 0.8591 | 0.9818 | 1.8255 | 2.3782 | 2.4812 |
| (0.375, 0.375, 0) | 0.7736 | 0.8774 | 0.9813 | 1.9030 | 2.2204 | 2.4583 |
| (0.062, 0, −0.062) | 0.7892 | 0.8676 | 0.9813 | 1.7976 | 2.4202 | 2.4881 |
| (0.062, 0, 0.062) | 0.7874 | 0.8678 | 0.9811 | 1.7977 | 2.4211 | 2.4869 |
| (0.375, 0.25, 0) | 0.7677 | 0.8916 | 0.9810 | 1.9162 | 2.2599 | 2.5133 |
| (0.125, 0.062, −0.062) | 0.7845 | 0.8710 | 0.9804 | 1.8083 | 2.4046 | 2.4856 |
| (0.125, 0.125, −0.062) | 0.7878 | 0.8647 | 0.9804 | 1.8032 | 2.3922 | 2.4720 |
| (0.5, 0.375, 0) | 0.7659 | 0.8855 | 0.9801 | 1.9660 | 2.1923 | 2.5139 |
| (0, 0.375, −0.125) | 0.7766 | 0.8183 | 0.9798 | 2.1382 | 2.3755 | 2.5114 |
| (0.125, −0.375, 0.125) | 0.7595 | 0.8363 | 0.9798 | 2.2138 | 2.3477 | 2.4663 |
| (0.125, 0.062, 0.062) | 0.7834 | 0.8724 | 0.9798 | 1.8086 | 2.4059 | 2.4830 |
| (0.188, 0.062, 0.062) | 0.7737 | 0.8810 | 0.9798 | 1.8541 | 2.3901 | 2.5197 |
| (0.125, 0.125, 0.062) | 0.7880 | 0.8672 | 0.9796 | 1.8035 | 2.3938 | 2.4686 |
| (0.5, 0.5, 0) | 0.7691 | 0.8788 | 0.9794 | 1.9368 | 2.1778 | 2.4580 |
| (0.188, 0.125, −0.062) | 0.7797 | 0.8737 | 0.9791 | 1.8279 | 2.3758 | 2.4824 |
| (0.125, −0.375, −0.125) | 0.7567 | 0.8419 | 0.9788 | 2.2148 | 2.3467 | 2.4671 |
| (0, 0.375, 0.125) | 0.7780 | 0.8225 | 0.9786 | 2.1394 | 2.3763 | 2.5102 |
| (0.188, 0.188, 0.062) | 0.7841 | 0.8685 | 0.9786 | 1.8273 | 2.3595 | 2.4654 |
| (0.188, 0.125, 0.062) | 0.7792 | 0.8759 | 0.9781 | 1.8284 | 2.3768 | 2.4795 |
| (0.125, 0.5, 0.125) | 0.7718 | 0.8249 | 0.9778 | 2.1659 | 2.3321 | 2.5135 |
| (0.125, 0.5, −0.125) | 0.7666 | 0.8277 | 0.9777 | 2.1657 | 2.3306 | 2.5152 |
| (0.125, −0.25, 0.125) | 0.7559 | 0.8474 | 0.9769 | 2.1237 | 2.4053 | 2.5008 |
| (0.125, −0.25, −0.125) | 0.7549 | 0.8539 | 0.9753 | 2.1254 | 2.4043 | 2.5016 |
| (0.25, −0.25, 0.125) | 0.7400 | 0.8678 | 0.9735 | 2.2190 | 2.3413 | 2.4608 |
| (0.25, −0.375, 0.125) | 0.7501 | 0.8536 | 0.9726 | 2.2014 | 2.2832 | 2.5123 |
| (0.25, −0.25, −0.125) | 0.7369 | 0.8739 | 0.9723 | 2.2199 | 2.3397 | 2.4624 |
| (0, 0.25, −0.125) | 0.7768 | 0.8287 | 0.9722 | 2.0062 | 2.4135 | 2.5842 |
| (0.125, 0.375, −0.125) | 0.7778 | 0.8212 | 0.9718 | 2.0384 | 2.3559 | 2.5908 |
| (0.25, −0.375, −0.125) | 0.7459 | 0.8587 | 0.9717 | 2.2017 | 2.2818 | 2.5136 |
| (0.125, 0.375, 0.125) | 0.7841 | 0.8231 | 0.9713 | 2.0392 | 2.3574 | 2.5897 |
| (0, 0.25, 0.125) | 0.7805 | 0.8345 | 0.9707 | 2.0076 | 2.4140 | 2.5843 |
| (0.25, −0.125, 0.125) | 0.7382 | 0.8763 | 0.9701 | 2.1273 | 2.4034 | 2.4937 |
| (0.25, −0.125, −0.125) | 0.7365 | 0.8805 | 0.9693 | 2.1285 | 2.4018 | 2.4955 |
| (0.125, −0.125, 0.125) | 0.7590 | 0.8556 | 0.9686 | 1.9961 | 2.4378 | 2.5741 |
| (0.25, 0.5, 0.125) | 0.7631 | 0.8416 | 0.9682 | 2.0827 | 2.2902 | 2.5916 |
| (0.125, −0.125, −0.125) | 0.7606 | 0.8599 | 0.9675 | 1.9974 | 2.4366 | 2.5775 |
| (0.25, 0.5, −0.125) | 0.7576 | 0.8431 | 0.9675 | 2.0825 | 2.2889 | 2.5907 |
| (0.375, −0.125, 0.125) | 0.7285 | 0.8919 | 0.9659 | 2.2314 | 2.3278 | 2.4571 |
| (0.375, −0.25, 0.125) | 0.7385 | 0.8792 | 0.9656 | 2.2240 | 2.2590 | 2.5090 |
| (0.375, −0.125, −0.125) | 0.7260 | 0.8959 | 0.9652 | 2.2318 | 2.3265 | 2.4586 |
| (0.375, −0.25, −0.125) | 0.7350 | 0.8851 | 0.9643 | 2.2235 | 2.2581 | 2.5100 |
| (0.375, 0, −0.125) | 0.7288 | 0.8948 | 0.9633 | 2.1500 | 2.3644 | 2.4987 |
| (0.25, 0, −0.125) | 0.7463 | 0.8773 | 0.9630 | 2.0126 | 2.4103 | 2.5774 |
| (0.375, 0, 0.125) | 0.7290 | 0.8950 | 0.9629 | 2.1494 | 2.3640 | 2.4986 |
| (0.375, −0.375, 0.125) | 0.7505 | 0.8627 | 0.9628 | 2.1166 | 2.2463 | 2.5908 |
| (0.25, 0, 0.125) | 0.7457 | 0.8775 | 0.9625 | 2.0121 | 2.4107 | 2.5733 |
| (0.5, 0, 0.125) | 0.7232 | 0.9024 | 0.9621 | 2.2402 | 2.3182 | 2.4568 |
| (0.125, 0.25, −0.125) | 0.7780 | 0.8315 | 0.9617 | 1.9178 | 2.3907 | 2.5414 |
| (0.5, 0.125, −0.125) | 0.7313 | 0.8944 | 0.9613 | 2.1853 | 2.3094 | 2.5044 |
| (0.375, −0.375, −0.125) | 0.7462 | 0.8671 | 0.9612 | 2.1162 | 2.2454 | 2.5875 |
| (0.125, 0.25, 0.125) | 0.7828 | 0.8378 | 0.9609 | 1.9186 | 2.3927 | 2.5337 |
| (0.25, 0.375, 0.125) | 0.7703 | 0.8421 | 0.9606 | 1.9697 | 2.3145 | 2.5296 |
| (0.25, 0.375, −0.125) | 0.7661 | 0.8384 | 0.9606 | 1.9693 | 2.3134 | 2.5350 |
| (0.5, 0.125, 0.125) | 0.7291 | 0.8986 | 0.9602 | 2.1849 | 2.3082 | 2.5053 |
| (0, 0.125, −0.125) | 0.7746 | 0.8422 | 0.9600 | 1.8873 | 2.4409 | 2.5478 |
| (0.375, 0.125, −0.125) | 0.7422 | 0.8836 | 0.9592 | 2.0494 | 2.3469 | 2.5830 |
| (0, 0.125, 0.125) | 0.7805 | 0.8463 | 0.9590 | 1.8880 | 2.4414 | 2.5442 |
| (0.5, 0.25, −0.125) | 0.7449 | 0.8782 | 0.9588 | 2.0954 | 2.2766 | 2.5880 |
| (0.375, 0.5, 0.125) | 0.7584 | 0.8521 | 0.9580 | 2.0202 | 2.2454 | 2.5297 |
| (0.125, 0, −0.125) | 0.7682 | 0.8586 | 0.9576 | 1.8897 | 2.4400 | 2.5450 |
| (0.125, 0, 0.125) | 0.7645 | 0.8590 | 0.9572 | 1.8896 | 2.4419 | 2.5410 |
| (0.375, 0.125, 0.125) | 0.7407 | 0.8878 | 0.9572 | 2.0494 | 2.3460 | 2.5788 |
| (0.375, 0.5, −0.125) | 0.7544 | 0.8525 | 0.9570 | 2.0199 | 2.2449 | 2.5313 |
| (0.5, 0.25, 0.125) | 0.7420 | 0.8838 | 0.9566 | 2.0953 | 2.2755 | 2.5836 |
| (0.25, 0.125, −0.125) | 0.7584 | 0.8659 | 0.9565 | 1.9234 | 2.3884 | 2.5353 |
| (0.5, 0.375, −0.125) | 0.7543 | 0.8615 | 0.9555 | 2.0247 | 2.2410 | 2.5304 |
| (0.375, 0.25, −0.125) | 0.7545 | 0.8667 | 0.9553 | 1.9768 | 2.3080 | 2.5312 |
| (0.25, 0.25, −0.125) | 0.7656 | 0.8490 | 0.9552 | 1.9053 | 2.3501 | 2.4837 |
| (0.25, 0.125, 0.125) | 0.7572 | 0.8700 | 0.9545 | 1.9240 | 2.3891 | 2.5299 |
| (0.375, 0.375, −0.125) | 0.7585 | 0.8520 | 0.9543 | 1.9651 | 2.2679 | 2.4793 |
| (0.125, 0.125, −0.125) | 0.7717 | 0.8479 | 0.9537 | 1.8559 | 2.4172 | 2.4964 |
| (0.25, 0.25, 0.125) | 0.7664 | 0.8546 | 0.9537 | 1.9061 | 2.3515 | 2.4783 |
| (0.5, 0.375, 0.125) | 0.7519 | 0.8651 | 0.9536 | 2.0249 | 2.2404 | 2.5287 |
| (0.375, 0.375, 0.125) | 0.7598 | 0.8553 | 0.9533 | 1.9657 | 2.2679 | 2.4766 |
| (0.5, 0.5, 0.125) | 0.7558 | 0.8546 | 0.9531 | 1.9980 | 2.2256 | 2.4775 |
| (0.375, 0.25, 0.125) | 0.7536 | 0.8718 | 0.9528 | 1.9774 | 2.3073 | 2.5271 |
| (0.125, 0.125, 0.125) | 0.7720 | 0.8529 | 0.9526 | 1.8565 | 2.4201 | 2.4903 |
| (0, 0, 0.125) | 0.7742 | 0.8499 | 0.9518 | 1.8369 | 2.4391 | 2.5075 |
| (0, 0.5, 0.25) | 0.7181 | 0.7887 | 0.9095 | 2.3629 | 2.4816 | 2.5771 |
| (0.25, −0.25, 0.25) | 0.7034 | 0.8216 | 0.9087 | 2.3683 | 2.4770 | 2.5691 |
| (0.25, −0.25, −0.25) | 0.7011 | 0.8301 | 0.9076 | 2.3706 | 2.4729 | 2.5730 |
| (0.5, 0, 0.25) | 0.6930 | 0.8477 | 0.9039 | 2.3888 | 2.4580 | 2.5641 |
| (0.25, 0.5, 0.25) | 0.7190 | 0.8039 | 0.8975 | 2.2370 | 2.4230 | 2.6864 |
| (0.5, 0.25, −0.25) | 0.7130 | 0.8261 | 0.8960 | 2.2484 | 2.4126 | 2.6833 |
| (0.25, 0.5, −0.25) | 0.7098 | 0.8048 | 0.8954 | 2.2367 | 2.4194 | 2.6857 |
| (0.25, 0, −0.25) | 0.7107 | 0.8223 | 0.8950 | 2.1761 | 2.5297 | 2.6924 |
| (0, 0.25, −0.25) | 0.7250 | 0.7901 | 0.8944 | 2.1684 | 2.5298 | 2.7031 |
| (0.25, 0, 0.25) | 0.7070 | 0.8248 | 0.8932 | 2.1739 | 2.5313 | 2.6795 |
| (0, 0.25, 0.25) | 0.7371 | 0.7970 | 0.8928 | 2.1718 | 2.5307 | 2.7046 |
| (0.5, 0.25, 0.25) | 0.7096 | 0.8358 | 0.8920 | 2.2471 | 2.4109 | 2.6705 |
| (0.5, 0.5, 0.25) | 0.7183 | 0.7985 | 0.8822 | 2.1663 | 2.3573 | 2.5362 |
| (0.125, 0, −0.25) | 0.7248 | 0.8043 | 0.8755 | 2.0732 | 2.5215 | 2.6361 |
| (0.125, 0, 0.25) | 0.7144 | 0.8069 | 0.8746 | 2.0718 | 2.5253 | 2.6326 |
| (0.25, 0.25, −0.25) | 0.7186 | 0.7946 | 0.8745 | 2.0861 | 2.4613 | 2.5586 |

BoltzTraP2 returned 1.0093 eV for the valence band's top and 1.7636 eV for the conduction band's bottom. Their difference is a gap of 0.754 eV, against 0.735 eV in the run that relaxed the cell, which had rVV10 and other settings. A semilocal gap is too narrow, and a hybrid functional widens it by mixing in exact exchange. In separate runs in our DFT code, the dielectric-dependent hybrid of r²SCAN made this state's gap 0.950 eV wider than r²SCAN did, so for transport the two sides were moved that much further apart. That matters only for carriers that heat excites across it, and leaves the masses as they are.

A series can swing between its points, so 32 further k-points beside the edges were calculated and kept out of the fit:

| k | V1 calculated | V1 fitted | C1 calculated | C1 fitted |
| --- | --- | --- | --- | --- |
| (0.007, −0.018, −0.011) | 0.9908 | 0.9908 | 1.7664 | 1.7665 |
| (−0.039, −0.013, 0.028) | 0.9888 | 0.9888 | 1.7710 | 1.7710 |
| (−0.024, 0.048, −0.071) | 0.9795 | 0.9796 | 1.8054 | 1.8055 |
| (−0.102, 0.088, 0.057) | 0.9883 | 0.9884 | 1.8888 | 1.8889 |
| (0.007, 0.232, −0.011) | 1.0002 | 1.0002 | 1.9218 | 1.9221 |
| (−0.039, 0.237, 0.028) | 1.0006 | 1.0006 | 1.9745 | 1.9749 |
| (−0.024, 0.298, −0.071) | 0.9960 | 0.9962 | 2.0424 | 2.0426 |
| (−0.102, 0.338, 0.057) | 1.0003 | 1.0004 | 2.1404 | 2.1421 |
| (0.007, 0.482, −0.011) | 1.0091 | 1.0091 | 2.1568 | 2.1572 |
| (−0.039, 0.487, 0.028) | 1.0075 | 1.0076 | 2.1611 | 2.1612 |
| (−0.024, −0.452, −0.071) | 0.9994 | 0.9995 | 2.1518 | 2.1526 |
| (−0.102, −0.412, 0.057) | 0.9981 | 0.9981 | 2.0514 | 2.0506 |
| (0.257, −0.018, −0.011) | 0.9909 | 0.9910 | 1.9790 | 1.9789 |
| (0.211, −0.013, 0.028) | 0.9899 | 0.9900 | 1.9238 | 1.9241 |
| (0.226, 0.048, −0.071) | 0.9791 | 0.9791 | 1.9055 | 1.9060 |
| (0.148, 0.088, 0.057) | 0.9808 | 0.9808 | 1.8110 | 1.8110 |
| (0.257, 0.232, −0.011) | 0.9848 | 0.9848 | 1.8399 | 1.8402 |
| (0.211, 0.237, 0.028) | 0.9857 | 0.9857 | 1.8313 | 1.8314 |
| (0.226, 0.298, −0.071) | 0.9787 | 0.9789 | 1.8788 | 1.8799 |
| (0.148, 0.338, 0.057) | 0.9905 | 0.9906 | 1.9382 | 1.9383 |
| (0.257, 0.482, −0.011) | 0.9932 | 0.9932 | 2.0051 | 2.0051 |
| (0.211, 0.487, 0.028) | 0.9965 | 0.9965 | 2.0431 | 2.0434 |
| (0.226, −0.452, −0.071) | 0.9895 | 0.9896 | 2.1098 | 2.1118 |
| (0.148, −0.412, 0.057) | 0.9995 | 0.9995 | 2.1727 | 2.1707 |
| (0.257, −0.268, −0.011) | 0.9974 | 0.9975 | 2.1762 | 2.1755 |
| (0.211, −0.263, 0.028) | 0.9994 | 0.9995 | 2.1517 | 2.1519 |
| (0.226, −0.202, −0.071) | 0.9899 | 0.9899 | 2.1351 | 2.1355 |
| (0.148, −0.162, 0.057) | 0.9938 | 0.9939 | 2.0128 | 2.0125 |
| (−0.493, 0.482, −0.011) | 0.9793 | 0.9793 | 1.9388 | 1.9387 |
| (0.461, 0.487, 0.028) | 0.9784 | 0.9783 | 1.9397 | 1.9400 |
| (0.476, −0.452, −0.071) | 0.9711 | 0.9713 | 1.9687 | 1.9705 |
| (0.398, −0.412, 0.057) | 0.9794 | 0.9795 | 2.0263 | 2.0248 |

Over all the bands, weighted by how near each level is to its edge, the root mean square miss is 0.3 meV. The series doesn't overshoot the calculated edges.

#### Valleys and band edges

A valley is a minimum of a band's distance from the gap. Minima with a barrier of under 15 meV between them count as one valley, which is placed at a point of symmetry if it holds one, and its depth is that of its lowest point. These lie within 0.3 eV of their edge. Copies are those that symmetry makes, less any that are joined in that way, and more copies or bands hold more carriers at the same energy.

| Carriers | k | Depth (eV) | Copies | Bands |
| --- | --- | --- | --- | --- |
| holes | (0, 0.5, 0) | 0.000 | 1 | 1 |
| holes | (0.5, 0, 0) | 0.086 | 1 | 1 |
| holes | (0, 0.5, 0) | 0.206 | 1 | 1 |
| holes | (0, 0, 0) | 0.287 | 1 | 1 |
| electrons | (0, 0, 0) | 0.000 | 1 | 1 |

The highest valence band is 0.27 eV wide among the calculated points, and the lowest conduction band 1.00 eV.

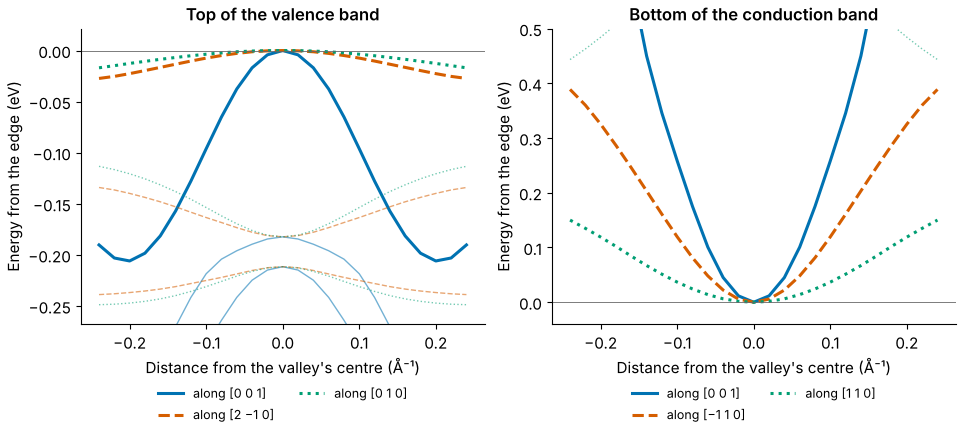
The interpolated bands of ordering F2-4 of LiLaYGe3Se9Cl (F2) near each edge, in r²SCAN, along the three principal axes of that side's conductivity. Thick lines are the band at the edge, and thin ones any of the next three that come into view. The two panels have their own scales.

The band at the holes' edge, in eV from that edge, through k = (0, 0.5, 0):

| Distance (Å⁻¹) | Along [0 0 1] | Along [2 −1 0] | Along [0 1 0] |
| --- | --- | --- | --- |
| −0.24 | −0.1902 | −0.0273 | −0.0169 |
| −0.22 | −0.2030 | −0.0253 | −0.0148 |
| −0.20 | −0.2059 | −0.0226 | −0.0126 |
| −0.18 | −0.1983 | −0.0196 | −0.0106 |
| −0.16 | −0.1814 | −0.0165 | −0.0086 |
| −0.14 | −0.1571 | −0.0134 | −0.0068 |
| −0.12 | −0.1278 | −0.0103 | −0.0051 |
| −0.10 | −0.0961 | −0.0074 | −0.0036 |
| −0.08 | −0.0650 | −0.0049 | −0.0023 |
| −0.06 | −0.0376 | −0.0028 | −0.0012 |
| −0.04 | −0.0169 | −0.0012 | −0.0005 |
| −0.02 | −0.0042 | −0.0003 | −0.0001 |
| 0.00 | 0.0000 | 0.0000 | 0.0000 |
| 0.02 | −0.0042 | −0.0003 | −0.0001 |
| 0.04 | −0.0169 | −0.0012 | −0.0005 |
| 0.06 | −0.0376 | −0.0028 | −0.0012 |
| 0.08 | −0.0650 | −0.0049 | −0.0023 |
| 0.10 | −0.0961 | −0.0074 | −0.0036 |
| 0.12 | −0.1278 | −0.0103 | −0.0051 |
| 0.14 | −0.1571 | −0.0134 | −0.0068 |
| 0.16 | −0.1814 | −0.0165 | −0.0086 |
| 0.18 | −0.1983 | −0.0196 | −0.0106 |
| 0.20 | −0.2059 | −0.0226 | −0.0126 |
| 0.22 | −0.2030 | −0.0253 | −0.0148 |
| 0.24 | −0.1902 | −0.0273 | −0.0169 |

Its rise is its mean move away from the gap at ±0.04 Å⁻¹, and a parabola has m/mₑ = 3.81 eV Å² × k² over that rise. These masses are the fitted series' at this one point, and the next section's average over all the warm carriers.

| Along | Rise (meV) | Mass (mₑ) |
| --- | --- | --- |
| [0 0 1] | 16.90 | 0.36 |
| [2 −1 0] | 1.20 | 5.1 |
| [0 1 0] | 0.50 | 12 |

The band at the electrons' edge, in eV from that edge, through k = (0, 0, 0):

| Distance (Å⁻¹) | Along [0 0 1] | Along [−1 1 0] | Along [1 1 0] |
| --- | --- | --- | --- |
| −0.24 | 0.6629 | 0.3889 | 0.1501 |
| −0.22 | 0.7976 | 0.3602 | 0.1350 |
| −0.20 | 0.8341 | 0.3254 | 0.1190 |
| −0.18 | 0.7420 | 0.2866 | 0.1020 |
| −0.16 | 0.5893 | 0.2457 | 0.0842 |
| −0.14 | 0.4502 | 0.2034 | 0.0670 |
| −0.12 | 0.3456 | 0.1608 | 0.0512 |
| −0.10 | 0.2583 | 0.1195 | 0.0367 |
| −0.08 | 0.1750 | 0.0812 | 0.0242 |
| −0.06 | 0.1007 | 0.0481 | 0.0139 |
| −0.04 | 0.0451 | 0.0222 | 0.0062 |
| −0.02 | 0.0116 | 0.0057 | 0.0016 |
| 0.00 | 0.0000 | 0.0000 | 0.0000 |
| 0.02 | 0.0116 | 0.0057 | 0.0016 |
| 0.04 | 0.0451 | 0.0222 | 0.0062 |
| 0.06 | 0.1007 | 0.0481 | 0.0139 |
| 0.08 | 0.1750 | 0.0812 | 0.0242 |
| 0.10 | 0.2583 | 0.1195 | 0.0367 |
| 0.12 | 0.3456 | 0.1608 | 0.0512 |
| 0.14 | 0.4502 | 0.2034 | 0.0670 |
| 0.16 | 0.5893 | 0.2457 | 0.0842 |
| 0.18 | 0.7420 | 0.2866 | 0.1020 |
| 0.20 | 0.8341 | 0.3254 | 0.1190 |
| 0.22 | 0.7976 | 0.3602 | 0.1350 |
| 0.24 | 0.6629 | 0.3889 | 0.1501 |

Its rises and masses are found in the same way.

| Along | Rise (meV) | Mass (mₑ) |
| --- | --- | --- |
| [0 0 1] | 45.10 | 0.14 |
| [−1 1 0] | 22.20 | 0.27 |
| [1 1 0] | 6.20 | 0.98 |

#### Effective masses

The mass that counts for conduction averages over every valley and band that the carriers occupy. With one time τ between collisions, σ = ne²τ/m, so the calculated σ/τ and n give the tensor 1/m without any knowledge of τ.

For holes at 300 K, BoltzTraP2 returned these densities and conductivities, with σ/τ in 10¹⁶ S/(m s):

| Fermi level into the band (eV) | Holes per cm³ | xx | xy | xz | yy | yz | zz |
| --- | --- | --- | --- | --- | --- | --- | --- |
| −0.240 | 1.10×10¹⁶ | 0.0012 | −0.0003 | 0.0001 | 0.0008 | 0.0004 | 0.0801 |
| −0.220 | 2.39×10¹⁶ | 0.0025 | −0.0006 | 0.0002 | 0.0017 | 0.0010 | 0.1735 |
| −0.200 | 5.18×10¹⁶ | 0.0054 | −0.0014 | 0.0005 | 0.0038 | 0.0021 | 0.3761 |
| −0.180 | 1.12×10¹⁷ | 0.0117 | −0.0030 | 0.0010 | 0.0082 | 0.0046 | 0.8152 |
| −0.160 | 2.43×10¹⁷ | 0.0254 | −0.0065 | 0.0022 | 0.0177 | 0.0099 | 1.7661 |
| −0.140 | 5.26×10¹⁷ | 0.0550 | −0.0140 | 0.0047 | 0.0383 | 0.0214 | 3.8243 |
| −0.120 | 1.14×10¹⁸ | 0.1187 | −0.0303 | 0.0101 | 0.0828 | 0.0463 | 8.2710 |
| −0.100 | 2.46×10¹⁸ | 0.2550 | −0.0651 | 0.0218 | 0.1784 | 0.1000 | 17.8410 |
| −0.080 | 5.27×10¹⁸ | 0.5429 | −0.1391 | 0.0469 | 0.3812 | 0.2146 | 38.2699 |
| −0.060 | 1.12×10¹⁹ | 1.1325 | −0.2921 | 0.1000 | 0.8020 | 0.4557 | 81.1373 |
| −0.040 | 2.33×10¹⁹ | 2.2703 | −0.5934 | 0.2094 | 1.6364 | 0.9460 | 168.0180 |
| −0.020 | 4.64×10¹⁹ | 4.2374 | −1.1349 | 0.4221 | 3.1613 | 1.8804 | 332.8860 |
| 0.000 | 8.65×10¹⁹ | 7.1010 | −1.9743 | 0.7910 | 5.6317 | 3.4657 | 612.7200 |

Between those rows, the 1.0×10¹⁷ holes per cm³ of a net doping of 10¹⁷ have this σ/τ, in the same unit:

```
    0.0105    -0.0027     0.0009
   -0.0027     0.0073     0.0041
    0.0009     0.0041     0.7268
```

Dividing by ne²/mₑ = 0.2818, also in that unit, gives 1/m in 1/mₑ:

```
    0.037    -0.009     0.003
   -0.009     0.026     0.014
    0.003     0.014     2.579
```

Its principal masses are 0.39 along [0 0 1], 24 along [2 −1 0] and over 30 along [0 1 0]. The conductivity mass of grains side by side is their harmonic mean, 1.14 mₑ. The Fermi level lies 0.183 eV from the edge, inside the gap, where one parabolic band of free electrons would hold 2.12×10¹⁶ per cm³. The density-of-states mass is therefore (1.00×10¹⁷/2.12×10¹⁶)^(2/3) = 2.82 mₑ.

With four different tenths of the k-points left out of the fit, though never the two at the edges, the conductivity mass is 1.134, 1.136, 1.139 and 1.132. Its largest change, 0.0035 mₑ, is taken as the error from the sampling.

For electrons at 300 K, BoltzTraP2 returned these densities and conductivities, with σ/τ in 10¹⁶ S/(m s):

| Fermi level into the band (eV) | Electrons per cm³ | xx | xy | xz | yy | yz | zz |
| --- | --- | --- | --- | --- | --- | --- | --- |
| −0.154 | 1.32×10¹⁶ | 0.0559 | −0.0395 | 0.0008 | 0.0934 | 0.0020 | 0.2637 |
| −0.134 | 2.87×10¹⁶ | 0.1209 | −0.0855 | 0.0017 | 0.2022 | 0.0043 | 0.5709 |
| −0.114 | 6.20×10¹⁶ | 0.2615 | −0.1848 | 0.0037 | 0.4372 | 0.0093 | 1.2348 |
| −0.094 | 1.34×10¹⁷ | 0.5640 | −0.3986 | 0.0079 | 0.9430 | 0.0200 | 2.6639 |
| −0.074 | 2.87×10¹⁷ | 1.2093 | −0.8550 | 0.0169 | 2.0223 | 0.0428 | 5.7158 |
| −0.054 | 6.10×10¹⁷ | 2.5623 | −1.8126 | 0.0360 | 4.2861 | 0.0908 | 12.1276 |
| −0.034 | 1.27×10¹⁸ | 5.3037 | −3.7566 | 0.0750 | 8.8771 | 0.1885 | 25.1736 |
| −0.014 | 2.54×10¹⁸ | 10.5281 | −7.4753 | 0.1506 | 17.6424 | 0.3763 | 50.2417 |
| +0.006 | 4.80×10¹⁸ | 19.5888 | −13.9701 | 0.2871 | 32.8943 | 0.7094 | 94.3645 |
| +0.026 | 8.41×10¹⁸ | 33.5459 | −24.0975 | 0.5133 | 56.5241 | 1.2481 | 163.9710 |
| +0.046 | 1.36×10¹⁹ | 52.6231 | −38.2217 | 0.8598 | 89.1372 | 2.0511 | 262.4700 |
| +0.066 | 2.06×10¹⁹ | 76.2267 | −56.2618 | 1.3473 | 130.1270 | 3.1651 | 390.1800 |
| +0.086 | 2.93×10¹⁹ | 103.3560 | −78.0118 | 1.9484 | 178.3890 | 4.5919 | 546.1930 |
| +0.106 | 4.00×10¹⁹ | 132.9120 | −103.3610 | 2.5296 | 232.8600 | 6.2555 | 730.1430 |
| +0.126 | 5.25×10¹⁹ | 163.7710 | −132.3100 | 2.8183 | 292.6070 | 7.9973 | 942.4740 |
| +0.146 | 6.72×10¹⁹ | 194.7700 | −164.8770 | 2.4560 | 356.6650 | 9.6334 | 1184.6100 |

Between those rows, the 1.0×10¹⁷ electrons per cm³ of a net doping of 10¹⁷ have this σ/τ, in the same unit:

```
    0.4217    -0.2980     0.0059
   -0.2980     0.7051     0.0149
    0.0059     0.0149     1.9915
```

Dividing by ne²/mₑ = 0.2818, also in that unit, gives 1/m in 1/mₑ:

```
    1.496    -1.058     0.021
   -1.058     2.502     0.053
    0.021     0.053     7.067
```

Its principal masses are 0.14 along [0 0 1], 0.32 along [−1 1 0] and 1.2 along [1 1 0]. The conductivity mass of grains side by side is their harmonic mean, 0.271 mₑ. The Fermi level lies 0.102 eV from the edge, inside the gap, where one parabolic band of free electrons would hold 4.84×10¹⁷ per cm³. The density-of-states mass is therefore (1.00×10¹⁷/4.84×10¹⁷)^(2/3) = 0.349 mₑ.

With four different tenths of the k-points left out of the fit, though never the two at the edges, the conductivity mass is 0.2701, 0.2731, 0.2715 and 0.2736. Its largest change, 0.0025 mₑ, is taken as the error from the sampling. BoltzTraP2's four fits and sums, for both carriers, took 37 s on 4 CPUs (AMD EPYC).

Hotter carriers reach further from the edge, where a band is no longer a parabola and other valleys begin:

| Carriers | T (K) | Lightest | Middle | Heaviest | Conductivity mass | Density-of-states mass |
| --- | --- | --- | --- | --- | --- | --- |
| holes | 300 | 0.388 | 23.5 | over 30 | 1.14 | 2.82 |
| holes | 600 | 0.493 | 27.0 | over 30 | 1.44 | 2.44 |
| holes | 900 | 0.665 | 26.5 | over 30 | 1.92 | 2.32 |
| electrons | 300 | 0.141 | 0.315 | 1.21 | 0.271 | 0.349 |
| electrons | 600 | 0.152 | 0.376 | 1.66 | 0.306 | 0.382 |
| electrons | 900 | 0.161 | 0.452 | 2.29 | 0.338 | 0.411 |

#### The undoped crystal

A band holds carriers as N = 2(m kT/2πħ²)^(3/2) levels at its edge would, with m the density-of-states mass above. Heat then excites nᵢ = √(N_c N_v) exp(−E_g/2kT) of each kind. The gap is 0.754 + 0.950 = 1.704 eV, with the correction from the dielectric-dependent hybrid of r²SCAN, and is kept at its value for atoms at rest. Hybrids differ in how much exact exchange they mix in, and so in the gap. In the calculation of this polymorph's optics, HSE06 widens it by 1.237 − 0.721 = 0.516 eV. That would multiply nᵢ at 300 K by exp((0.950 − 0.516) eV/2kT), which is about 4400, and shows how uncertain nᵢ is.

| T (K) | N_c (per cm³) | N_v (per cm³) | E_g/2kT | nᵢ (per cm³) | Fermi level above the valence top (eV) |
| --- | --- | --- | --- | --- | --- |
| 300 | 5.18×10¹⁸ | 1.19×10²⁰ | 32.96 | 1.20×10⁵ | 0.893 |
| 600 | 1.67×10¹⁹ | 2.71×10²⁰ | 16.48 | 4.68×10¹² | 0.924 |
| 900 | 3.43×10¹⁹ | 4.61×10²⁰ | 10.99 | 2.13×10¹⁵ | 0.953 |

#### The Hall effect

With one kind of carrier alone, a Hall measurement gives n/r in place of the carriers' density n. With one time between collisions, the factor r is 1 for a single parabolic band, and departs from it where bands are warped or where light and heavy carriers conduct together. The sums were taken on a mesh of 45×45×33. For each carrier, S is the sum of v²(−∂f/∂E) along an axis, in 1/mₑ, and A is that of the slopes times the band's curvature in the plane of two axes, in 1/mₑ². For a field along axis 3, r₃ = A₁₂/(S₁S₂), and likewise for the others. None is given where the carriers would have to move along an axis with a mass over 3, since they would hop. A time that changes with energy would raise r. The fit and these sums took 12 s on 16 CPUs (AMD EPYC).

For electrons, axes 1, 2 and 3 lie along [0 0 1], [−1 1 0] and [1 1 0].

| T (K) | Per cm³ | S₁ | S₂ | S₃ | A₂₃ | A₁₃ | A₁₂ | r₁ | r₂ | r₃ |
| --- | --- | --- | --- | --- | --- | --- | --- | --- | --- | --- |
| 300 | 10¹⁷ | 7.063 | 3.169 | 0.8277 | 2.669 | 5.895 | 22.51 | 1.02 | 1.01 | 1.01 |
| 300 | 10¹⁹ | 6.892 | 3.001 | 0.7640 | 2.340 | 5.317 | 20.82 | 1.02 | 1.01 | 1.01 |
| 300 | 10²⁰ | 6.086 | 2.228 | 0.3709 | 0.8526 | 2.283 | 13.64 | 1.03 | 1.01 | 1.01 |
| 600 | 10¹⁷ | 6.558 | 2.656 | 0.6019 | 1.729 | 4.066 | 17.71 | 1.08 | 1.03 | 1.02 |
| 600 | 10¹⁹ | 6.470 | 2.567 | 0.5622 | 1.568 | 3.748 | 16.89 | 1.09 | 1.03 | 1.02 |
| 600 | 10²⁰ | 6.024 | 2.026 | 0.3150 | 0.6992 | 1.925 | 12.37 | 1.10 | 1.01 | 1.01 |
| 900 | 10¹⁷ | 6.230 | 2.215 | 0.4377 | 1.135 | 2.827 | 14.20 | 1.17 | 1.04 | 1.03 |
| 900 | 10¹⁹ | 6.185 | 2.158 | 0.4151 | 1.052 | 2.655 | 13.73 | 1.17 | 1.03 | 1.03 |
| 900 | 10²⁰ | 5.914 | 1.749 | 0.2716 | 0.5568 | 1.598 | 10.65 | 1.17 | 1.00 | 1.03 |

### The polymorph's means

Each ordering counts by the share that it stands for at 300 K, among those that have the value.

| Ordering | Share | Holes' mass | Electrons' mass |
| --- | --- | --- | --- |
| F2-1 | 0.363 | 1.12 | 0.271 |
| F2-4 | 0.630 | 1.14 | 0.271 |
| Mean | 0.993 | 1.13 | 0.271 |

#### Limits

A mass's error bar is its largest change when a tenth of the k-points is left out of the fit. That covers the sampling alone, and not the functional or the model. Along [−1 1 0] and [1 1 0] the holes' mass is over 3, so their motion that way would be by hopping, and band transport's values along it aren't to be believed. Spin–orbit coupling is left out of F2-1 and F2-4, though heavy elements make up much of a band edge in the run that relaxed the cell, so that side's mass is uncertain. No Boltzmann mobility of F2-1 is given. It would need the static permittivity and the elastic constants of this cell from DFT. Whether the crystal can be doped is a question for its defects.

## Thermoelectric transport

The bands are VASP's, in r²SCAN, with a Hubbard U where the polymorph has one.

### Thermoelectric transport in LiLaYGe3Se9Cl (F2)

The values are means over the orderings F2-1 (36%) and F2-4 (63%), by the shares that they stand for at 300 K. The other 1% of the polymorph is left out, and may differ. Each is treated as a perfect crystal, so the scattering by disorder among them is left out. The bands, and any rates of scattering, are those of the calculation of the carriers.

### Ordering F2-1

#### From the bands alone

The Seebeck coefficient S is the mean entropy that a carrier takes with it, over its charge. It depends on how the time between collisions changes with energy, and not on its size, so with few carriers, all of one kind, the bands nearly settle it. Rigid bands are filled to each doping. Two simple models show how much it hangs on the scattering: one time for all carriers, and a rate in proportion to the density of states, as sound waves give. σ/τ is the conductivity for each second of that one time. A mean S is tr(σS)/tr σ, in which each direction counts by its conductivity, so off-diagonal terms can put it outside the three entries shown. The second model's rate can turn the sign of S, which is that model's doing and no prediction. Where heat excites about as many carriers as the doping gives, electrons and holes cancel in S, which then hangs on the gap and on the ratio of their times.

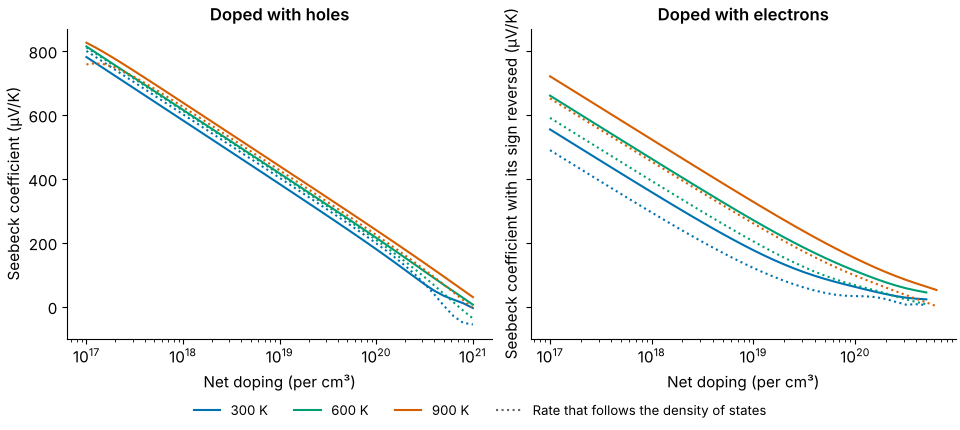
The Seebeck coefficient of ordering F2-1 of LiLaYGe3Se9Cl (F2) from its bands alone, for grains side by side. Solid lines give every carrier the same time between collisions, and dotted ones a rate of scattering in proportion to the density of states.

With holes, BoltzTraP2's sums give the following, with S in μV/K:

| T (K) | Net doping per cm³ | Fermi level into the band (eV) | S xx | S yy | S zz | Mean S | Mean S in the second model | σ/τ (S/(m s)) |
| --- | --- | --- | --- | --- | --- | --- | --- | --- |
| 300 | 10¹⁷ | −0.187 | +763 | +729 | +782 | +781 | +800 | 2.51×10¹⁵ |
| 300 | 3×10¹⁷ | −0.159 | +669 | +634 | +687 | +686 | +706 | 7.53×10¹⁵ |
| 300 | 10¹⁸ | −0.128 | +565 | +530 | +583 | +583 | +602 | 2.51×10¹⁶ |
| 300 | 3×10¹⁸ | −0.099 | +471 | +436 | +488 | +488 | +507 | 7.53×10¹⁶ |
| 300 | 10¹⁹ | −0.067 | +369 | +332 | +384 | +384 | +403 | 2.51×10¹⁷ |
| 300 | 3×10¹⁹ | −0.037 | +279 | +239 | +288 | +288 | +307 | 7.48×10¹⁷ |
| 300 | 10²⁰ | +0.001 | +200 | +144 | +180 | +180 | +198 | 2.45×10¹⁸ |
| 300 | 3×10²⁰ | +0.056 | +215 | +130 | +75 | +75 | +78 | 6.72×10¹⁸ |
| 300 | 10²¹ | +0.177 | +24 | +56 | −6 | −4 | −56 | 1.13×10¹⁹ |
| 600 | 10¹⁷ | −0.410 | +904 | +862 | +813 | +814 | +811 | 2.02×10¹⁵ |
| 600 | 3×10¹⁷ | −0.353 | +809 | +768 | +719 | +719 | +716 | 6.06×10¹⁵ |
| 600 | 10¹⁸ | −0.291 | +706 | +664 | +615 | +616 | +612 | 2.02×10¹⁶ |
| 600 | 3×10¹⁸ | −0.234 | +611 | +570 | +520 | +521 | +518 | 6.06×10¹⁶ |
| 600 | 10¹⁹ | −0.171 | +508 | +467 | +416 | +417 | +413 | 2.01×10¹⁷ |
| 600 | 3×10¹⁹ | −0.112 | +414 | +375 | +321 | +321 | +317 | 5.98×10¹⁷ |
| 600 | 10²⁰ | −0.043 | +314 | +280 | +214 | +215 | +208 | 1.93×10¹⁸ |
| 600 | 3×10²⁰ | +0.035 | +218 | +204 | +114 | +115 | +98 | 5.10×10¹⁸ |
| 600 | 10²¹ | +0.161 | +73 | +103 | +3 | +6 | −37 | 9.14×10¹⁸ |
| 900 | 10¹⁷ | −0.651 | +812 | +757 | +827 | +826 | +758 | 1.50×10¹⁵ |
| 900 | 3×10¹⁷ | −0.566 | +825 | +814 | +739 | +741 | +722 | 4.49×10¹⁵ |
| 900 | 10¹⁸ | −0.473 | +734 | +729 | +636 | +638 | +625 | 1.49×10¹⁶ |
| 900 | 3×10¹⁸ | −0.387 | +641 | +636 | +542 | +543 | +531 | 4.48×10¹⁶ |
| 900 | 10¹⁹ | −0.293 | +537 | +532 | +438 | +440 | +427 | 1.49×10¹⁷ |
| 900 | 3×10¹⁹ | −0.206 | +442 | +439 | +343 | +344 | +331 | 4.41×10¹⁷ |
| 900 | 10²⁰ | −0.107 | +338 | +338 | +237 | +239 | +224 | 1.41×10¹⁸ |
| 900 | 3×10²⁰ | −0.006 | +240 | +249 | +138 | +141 | +121 | 3.72×10¹⁸ |
| 900 | 10²¹ | +0.139 | +131 | +156 | +25 | +30 | −4 | 7.34×10¹⁸ |

With four different tenths of the k-points left out of the fit, the mean S at 300 K and 10¹⁹ holes per cm³ is +382.9, +382.7, +383.4 and +381.9.

With electrons, BoltzTraP2's sums give the following, with S in μV/K:

| T (K) | Net doping per cm³ | Fermi level into the band (eV) | S xx | S yy | S zz | Mean S | Mean S in the second model | σ/τ (S/(m s)) |
| --- | --- | --- | --- | --- | --- | --- | --- | --- |
| 300 | 10¹⁷ | −0.101 | −547 | −548 | −558 | −555 | −490 | 1.04×10¹⁶ |
| 300 | 3×10¹⁷ | −0.072 | −453 | −453 | −464 | −460 | −396 | 3.12×10¹⁶ |
| 300 | 10¹⁸ | −0.040 | −350 | −351 | −361 | −358 | −294 | 1.04×10¹⁷ |
| 300 | 3×10¹⁸ | −0.008 | −259 | −260 | −271 | −267 | −206 | 3.08×10¹⁷ |
| 300 | 10¹⁹ | +0.034 | −165 | −168 | −181 | −176 | −121 | 9.95×10¹⁷ |
| 300 | 3×10¹⁹ | +0.089 | −92 | −98 | −115 | −110 | −62 | 2.81×10¹⁸ |
| 300 | 10²⁰ | +0.186 | −25 | −40 | −69 | −62 | −33 | 8.42×10¹⁸ |
| 300 | 3×10²⁰ | +0.350 | +8 | +3 | −37 | −29 | −8 | 2.18×10¹⁹ |
| 600 | 10¹⁷ | −0.263 | −628 | −637 | −670 | −660 | −591 | 9.31×10¹⁵ |
| 600 | 3×10¹⁷ | −0.206 | −533 | −543 | −576 | −566 | −496 | 2.79×10¹⁶ |
| 600 | 10¹⁸ | −0.143 | −430 | −439 | −473 | −463 | −393 | 9.29×10¹⁶ |
| 600 | 3×10¹⁸ | −0.085 | −336 | −346 | −380 | −369 | −301 | 2.77×10¹⁷ |
| 600 | 10¹⁹ | −0.016 | −235 | −246 | −281 | −270 | −204 | 9.12×10¹⁷ |
| 600 | 3×10¹⁹ | +0.058 | −146 | −159 | −199 | −188 | −127 | 2.64×10¹⁸ |
| 600 | 10²⁰ | +0.171 | −56 | −74 | −124 | −112 | −67 | 8.14×10¹⁸ |
| 600 | 3×10²⁰ | +0.341 | −24 | −17 | −70 | −59 | −24 | 2.13×10¹⁹ |
| 900 | 10¹⁷ | −0.451 | −671 | −683 | −735 | −721 | −652 | 8.54×10¹⁵ |
| 900 | 3×10¹⁷ | −0.365 | −576 | −588 | −641 | −626 | −557 | 2.56×10¹⁶ |
| 900 | 10¹⁸ | −0.272 | −473 | −485 | −537 | −523 | −454 | 8.53×10¹⁶ |
| 900 | 3×10¹⁸ | −0.185 | −378 | −391 | −444 | −429 | −360 | 2.55×10¹⁷ |
| 900 | 10¹⁹ | −0.087 | −276 | −288 | −342 | −328 | −260 | 8.43×10¹⁷ |
| 900 | 3×10¹⁹ | +0.011 | −184 | −197 | −254 | −239 | −175 | 2.47×10¹⁸ |
| 900 | 10²⁰ | +0.144 | −91 | −104 | −166 | −151 | −97 | 7.75×10¹⁸ |
| 900 | 3×10²⁰ | +0.324 | −49 | −39 | −97 | −86 | −39 | 2.04×10¹⁹ |

With four different tenths of the k-points left out of the fit, the mean S at 300 K and 10¹⁹ electrons per cm³ is −177.8, −178.5, −177.8 and −180.0.

### Ordering F2-4

#### From the bands alone

The Seebeck coefficient S is the mean entropy that a carrier takes with it, over its charge. It depends on how the time between collisions changes with energy, and not on its size, so with few carriers, all of one kind, the bands nearly settle it. Rigid bands are filled to each doping. Two simple models show how much it hangs on the scattering: one time for all carriers, and a rate in proportion to the density of states, as sound waves give. σ/τ is the conductivity for each second of that one time. A mean S is tr(σS)/tr σ, in which each direction counts by its conductivity, so off-diagonal terms can put it outside the three entries shown. The second model's rate can turn the sign of S, which is that model's doing and no prediction. Where heat excites about as many carriers as the doping gives, electrons and holes cancel in S, which then hangs on the gap and on the ratio of their times.

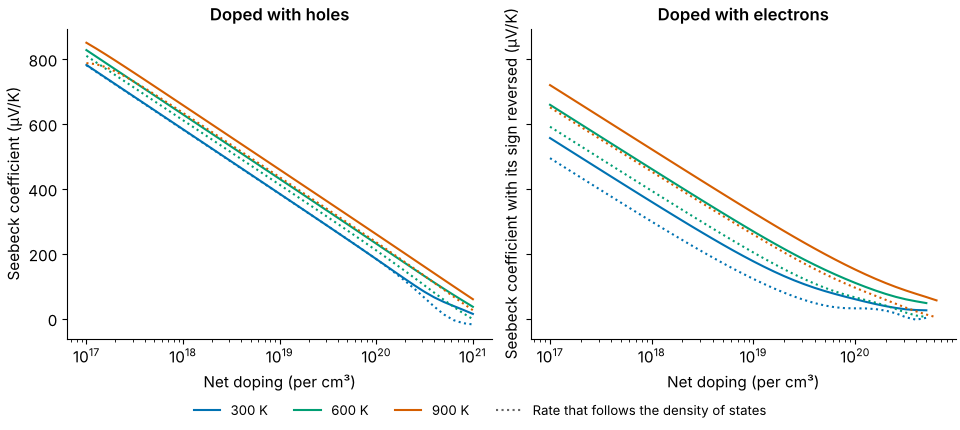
The Seebeck coefficient of ordering F2-4 of LiLaYGe3Se9Cl (F2) from its bands alone, for grains side by side. Solid lines give every carrier the same time between collisions, and dotted ones a rate of scattering in proportion to the density of states.

With holes, BoltzTraP2's sums give the following, with S in μV/K:

| T (K) | Net doping per cm³ | Fermi level into the band (eV) | S xx | S yy | S zz | Mean S | Mean S in the second model | σ/τ (S/(m s)) |
| --- | --- | --- | --- | --- | --- | --- | --- | --- |
| 300 | 10¹⁷ | −0.183 | +742 | +782 | +783 | +782 | +781 | 2.48×10¹⁵ |
| 300 | 3×10¹⁷ | −0.155 | +647 | +687 | +688 | +687 | +686 | 7.44×10¹⁵ |
| 300 | 10¹⁸ | −0.123 | +544 | +584 | +584 | +584 | +582 | 2.48×10¹⁶ |
| 300 | 3×10¹⁸ | −0.095 | +449 | +489 | +489 | +489 | +488 | 7.44×10¹⁶ |
| 300 | 10¹⁹ | −0.063 | +347 | +387 | +385 | +385 | +384 | 2.47×10¹⁷ |
| 300 | 3×10¹⁹ | −0.033 | +257 | +297 | +290 | +290 | +290 | 7.37×10¹⁷ |
| 300 | 10²⁰ | +0.005 | +175 | +211 | +184 | +184 | +183 | 2.40×10¹⁸ |
| 300 | 3×10²⁰ | +0.057 | +172 | +163 | +85 | +87 | +70 | 6.54×10¹⁸ |
| 300 | 10²¹ | +0.165 | +39 | +48 | +13 | +15 | −18 | 1.31×10¹⁹ |
| 600 | 10¹⁷ | −0.409 | +874 | +892 | +826 | +828 | +810 | 1.96×10¹⁵ |
| 600 | 3×10¹⁷ | −0.352 | +779 | +797 | +731 | +733 | +715 | 5.88×10¹⁵ |
| 600 | 10¹⁸ | −0.289 | +676 | +693 | +628 | +629 | +611 | 1.96×10¹⁶ |
| 600 | 3×10¹⁸ | −0.233 | +581 | +599 | +533 | +535 | +517 | 5.87×10¹⁶ |
| 600 | 10¹⁹ | −0.170 | +478 | +496 | +429 | +431 | +413 | 1.95×10¹⁷ |
| 600 | 3×10¹⁹ | −0.111 | +385 | +402 | +334 | +336 | +317 | 5.80×10¹⁷ |
| 600 | 10²⁰ | −0.043 | +287 | +301 | +229 | +231 | +210 | 1.87×10¹⁸ |
| 600 | 3×10²⁰ | +0.031 | +200 | +209 | +133 | +135 | +107 | 5.05×10¹⁸ |
| 600 | 10²¹ | +0.149 | +81 | +103 | +33 | +37 | −2 | 1.08×10¹⁹ |
| 900 | 10¹⁷ | −0.654 | +887 | +880 | +849 | +850 | +788 | 1.47×10¹⁵ |
| 900 | 3×10¹⁷ | −0.569 | +815 | +837 | +758 | +761 | +733 | 4.40×10¹⁵ |
| 900 | 10¹⁸ | −0.476 | +714 | +739 | +655 | +658 | +634 | 1.47×10¹⁶ |
| 900 | 3×10¹⁸ | −0.390 | +619 | +645 | +560 | +563 | +540 | 4.40×10¹⁶ |
| 900 | 10¹⁹ | −0.296 | +516 | +541 | +456 | +459 | +436 | 1.46×10¹⁷ |
| 900 | 3×10¹⁹ | −0.210 | +421 | +447 | +362 | +364 | +341 | 4.34×10¹⁷ |
| 900 | 10²⁰ | −0.112 | +318 | +343 | +257 | +260 | +235 | 1.40×10¹⁸ |
| 900 | 3×10²⁰ | −0.013 | +223 | +250 | +161 | +164 | +136 | 3.79×10¹⁸ |
| 900 | 10²¹ | +0.125 | +115 | +153 | +54 | +60 | +26 | 8.66×10¹⁸ |

With four different tenths of the k-points left out of the fit, the mean S at 300 K and 10¹⁹ holes per cm³ is +384.9, +384.7, +384.7 and +384.7.

With electrons, BoltzTraP2's sums give the following, with S in μV/K:

| T (K) | Net doping per cm³ | Fermi level into the band (eV) | S xx | S yy | S zz | Mean S | Mean S in the second model | σ/τ (S/(m s)) |
| --- | --- | --- | --- | --- | --- | --- | --- | --- |
| 300 | 10¹⁷ | −0.102 | −546 | −550 | −560 | −557 | −495 | 1.04×10¹⁶ |
| 300 | 3×10¹⁷ | −0.073 | −451 | −456 | −466 | −462 | −401 | 3.12×10¹⁶ |
| 300 | 10¹⁸ | −0.041 | −349 | −353 | −363 | −360 | −299 | 1.04×10¹⁷ |
| 300 | 3×10¹⁸ | −0.009 | −257 | −262 | −272 | −269 | −210 | 3.08×10¹⁷ |
| 300 | 10¹⁹ | +0.033 | −163 | −169 | −180 | −177 | −122 | 1.00×10¹⁸ |
| 300 | 3×10¹⁹ | +0.087 | −90 | −99 | −113 | −109 | −60 | 2.82×10¹⁸ |
| 300 | 10²⁰ | +0.183 | −24 | −43 | −65 | −60 | −32 | 8.16×10¹⁸ |
| 300 | 3×10²⁰ | +0.348 | −17 | −4 | −36 | −30 | −7 | 2.07×10¹⁹ |
| 600 | 10¹⁷ | −0.265 | −627 | −641 | −667 | −659 | −592 | 9.22×10¹⁵ |
| 600 | 3×10¹⁷ | −0.208 | −532 | −546 | −573 | −565 | −497 | 2.76×10¹⁶ |
| 600 | 10¹⁸ | −0.145 | −429 | −443 | −470 | −461 | −394 | 9.20×10¹⁶ |
| 600 | 3×10¹⁸ | −0.086 | −335 | −349 | −376 | −368 | −301 | 2.75×10¹⁷ |
| 600 | 10¹⁹ | −0.017 | −234 | −249 | −277 | −269 | −204 | 9.02×10¹⁷ |
| 600 | 3×10¹⁹ | +0.056 | −146 | −163 | −195 | −186 | −125 | 2.60×10¹⁸ |
| 600 | 10²⁰ | +0.168 | −62 | −80 | −120 | −110 | −65 | 7.86×10¹⁸ |
| 600 | 3×10²⁰ | +0.337 | −51 | −21 | −72 | −61 | −21 | 2.03×10¹⁹ |
| 900 | 10¹⁷ | −0.453 | −675 | −688 | −732 | −720 | −651 | 8.35×10¹⁵ |
| 900 | 3×10¹⁷ | −0.367 | −580 | −594 | −638 | −625 | −557 | 2.50×10¹⁶ |
| 900 | 10¹⁸ | −0.274 | −477 | −490 | −534 | −522 | −453 | 8.33×10¹⁶ |
| 900 | 3×10¹⁸ | −0.187 | −383 | −396 | −440 | −428 | −360 | 2.49×10¹⁷ |
| 900 | 10¹⁹ | −0.089 | −281 | −294 | −339 | −327 | −259 | 8.23×10¹⁷ |
| 900 | 3×10¹⁹ | +0.009 | −191 | −203 | −251 | −238 | −174 | 2.40×10¹⁸ |
| 900 | 10²⁰ | +0.142 | −104 | −111 | −164 | −151 | −95 | 7.45×10¹⁸ |
| 900 | 3×10²⁰ | +0.319 | −71 | −42 | −101 | −89 | −36 | 1.95×10¹⁹ |

With four different tenths of the k-points left out of the fit, the mean S at 300 K and 10¹⁹ electrons per cm³ is −175.8, −176.6, −176.8 and −177.8.

#### Limits

The error bar on a Seebeck coefficient from the bands alone is its largest change when a tenth of the k-points is left out of the fit. That covers the sampling alone, and not the functional or the model. Along [−1 1 0] and [1 1 0] the holes' mass is over 3, so their motion that way would be by hopping, and band transport's values along it aren't to be believed. Spin–orbit coupling is left out of F2-1 and F2-4, though heavy elements make up much of a band edge in the run that relaxed the cell, so that side's mass is uncertain. No power factor of F2-1 is given. It would need the static permittivity and the elastic constants of this cell from DFT. The bands are taken as rigid, and as they are at 0 K. Whether the crystal can be doped so far, or survives these temperatures, isn't decided here.
